# Simulated properties of AlAsXeO5, polymorph S16 (part 1 of 2)

The nominal charges in AlAsXeO5 are Al +3, As +5, Xe +2 and O -2. A structure search gave the polymorphs and their orderings their names. “The learned potential” is the interatomic potential of that search. PET-MAD and PET-OMat are open learned potentials, and are named wherever they're used. Our DFT code, like VASP, is a plane-wave DFT code. These logs supplement a report on the compound, whose other calculations supply the inputs that aren't derived here.

S16, an ordered state, as relaxed in r²SCAN+rVV10 with no U, in fractional coordinates:
P1; a 5.535, b 9.586, c 25.042, α 90.3, β 90.0, γ 90.0
Al 0.815 0.842 0.518
Al 0.322 0.657 0.999
Al 0.822 0.825 0.134
Al 0.315 0.674 0.383
Al 0.316 0.342 0.518
Al 0.821 0.157 0.998
Al 0.323 0.325 0.133
Al 0.815 0.174 0.383
As 0.315 0.676 0.519
As 0.821 0.823 0.998
As 0.323 0.659 0.135
As 0.815 0.840 0.382
As 0.815 0.176 0.519
As 0.322 0.323 0.997
As 0.822 0.159 0.134
As 0.316 0.340 0.382
Xe 0.312 0.321 0.762
Xe 0.324 0.982 0.874
Xe 0.812 0.500 0.645
Xe 0.824 0.843 0.755
Xe 0.817 0.501 0.872
Xe 0.319 0.011 0.641
Xe 0.319 0.000 0.258
Xe 0.819 0.500 0.258
O 0.316 0.675 0.452
O 0.321 0.991 0.042
O 0.821 0.823 0.064
O 0.577 0.742 0.974
O 0.066 0.742 0.975
O 0.822 0.986 0.975
O 0.560 0.757 0.542
O 0.071 0.757 0.542
O 0.315 0.513 0.542
O 0.815 0.509 0.474
O 0.323 0.658 0.068
O 0.315 0.008 0.426
O 0.815 0.841 0.448
O 0.571 0.759 0.359
O 0.060 0.758 0.359
O 0.816 0.003 0.359
O 0.567 0.740 0.158
O 0.078 0.740 0.158
O 0.322 0.496 0.157
O 0.823 0.491 0.090
O 0.815 0.175 0.452
O 0.823 0.491 0.042
O 0.325 0.323 0.064
O 0.077 0.242 0.974
O 0.566 0.242 0.973
O 0.320 0.486 0.975
O 0.060 0.258 0.542
O 0.571 0.257 0.542
O 0.816 0.013 0.542
O 0.315 0.008 0.474
O 0.820 0.159 0.068
O 0.816 0.508 0.426
O 0.316 0.342 0.448
O 0.071 0.258 0.359
O 0.560 0.258 0.359
O 0.315 0.503 0.359
O 0.067 0.240 0.157
O 0.578 0.240 0.158
O 0.823 0.996 0.157
O 0.321 0.991 0.090
Al has 4 O at 1.73–1.74 Å; As has 4 O at 1.67 Å; O–O contacts of 1.21 Å.
By those neighbours, no two Al share an anion; no two As share an anion; no two Xe share an anion. All the bonds between cations and anions together form isolated groups and sheets.

A calculation below may use another cell or other axes, or relax the structure again.

## Charges and bonding of AlAsXeO5 in polymorph S16

It is one ordered structure, in space group P1.

Bader's analysis divides space at the surfaces across which the electron density has no gradient, so that each nucleus has a basin. The basins were found in the density of all electrons, rebuilt from the projector-augmented waves, with the weights of Yu and Trinkle in critic2. The smooth valence density was then added up in them, since a grid can't resolve the cusps at the nuclei.

The cell has 64 atoms, and these vectors in Å, which fix the axes x, y and z and all fractional coordinates: a₁ = (5.5351, -0.0004, 0.0086); a₂ = (-0.0010, 9.5863, -0.0082); a₃ = (-0.0474, -0.1013, 25.0416). The density is that of r²SCAN+rVV10 in VASP at 600 eV, on a 3×2×1 mesh of k-points, and is tabulated on a grid of 96×160×432 points. No Hubbard U is added. The spins are parallel, as in the relaxation, which need not be the lowest order.

```
       N       E                     dE             d eps       ncg     rms          rms(c)
DAV:   1     0.119014088946E+05    0.11901E+05   -0.12997E+05  8176   0.460E+03
DAV:   2     0.301714456875E+04   -0.88843E+04   -0.82870E+04  4752   0.139E+03
DAV:   3    -0.265585968500E+03   -0.32827E+04   -0.30370E+04  6792   0.466E+02
DAV:   4    -0.830702540364E+03   -0.56512E+03   -0.55550E+03  6904   0.212E+02
DAV:   5    -0.856590101542E+03   -0.25888E+02   -0.25543E+02  6504   0.542E+01
DAV:   6    -0.857630703843E+03   -0.10406E+01   -0.10353E+01  7128   0.987E+00    0.502E+01
DAV:   7    -0.703363775729E+03    0.15427E+03   -0.29631E+01  7784   0.311E+01    0.344E+01
DAV:   8    -0.689195313393E+03    0.14168E+02   -0.13061E+02  8000   0.472E+01    0.172E+01
DAV:   9    -0.689090808276E+03    0.10451E+00   -0.10437E+01  7168   0.129E+01    0.122E+01
DAV:  10    -0.689146455193E+03   -0.55647E-01   -0.14082E+00  7536   0.659E+00    0.701E+00
DAV:  11    -0.689411376370E+03   -0.26492E+00   -0.93553E-01  6096   0.415E+00    0.128E+00
DAV:  12    -0.689431756415E+03   -0.20380E-01   -0.13710E-01  6200   0.149E+00    0.750E-01
DAV:  13    -0.689433337717E+03   -0.15813E-02   -0.31190E-02  7352   0.751E-01    0.359E-01
DAV:  14    -0.689434596341E+03   -0.12586E-02   -0.81093E-03  7320   0.333E-01    0.220E-01
DAV:  15    -0.689435824188E+03   -0.12278E-02   -0.31591E-03  6296   0.230E-01    0.828E-02
DAV:  16    -0.689435907889E+03   -0.83701E-04   -0.66732E-04  6320   0.101E-01    0.579E-02
DAV:  17    -0.689435885474E+03    0.22414E-04   -0.33191E-04  6056   0.743E-02    0.249E-02
DAV:  18    -0.689435859434E+03    0.26040E-04   -0.12085E-04  4768   0.393E-02    0.181E-02
DAV:  19    -0.689435800884E+03    0.58550E-04   -0.87350E-05  4632   0.367E-02    0.141E-02
DAV:  20    -0.689435755453E+03    0.45431E-04   -0.10545E-04  4240   0.424E-02    0.111E-02
DAV:  21    -0.689435749657E+03    0.57956E-05   -0.10213E-04  4600   0.284E-02
   1 F= -.68943575E+03 E0= -.68943575E+03  d E =-.107871E-10  mag=     8.0000
```

This is critic2's table, with the atoms in order of atomic number. Volumes are in bohr³, each of 0.14818 Å³. The last column has the valence electrons in each basin, and the columns cp, ncp and mult, which label the sites, aren't used. Nor are Pop and Lap, the sums of the whole density and its Laplacian, which the cusps spoil.

```
* Integrated atomic properties
# Integrable properties 1 to 4
# Id   cp   ncp   Name  Z   mult     Volume            Pop             Lap          electrons
  1    1    1      O    8   --   1.08176954E+02  9.42306049E+00 -1.09146436E+00  7.41341040E+00
  2    2    2      O    8   --   9.55123609E+01  8.01265907E+00  6.84846449E-02  6.02126889E+00
  3    3    3      O    8   --   1.08116683E+02  9.42622492E+00 -1.07166630E+00  7.41428701E+00
  4    4    4      O    8   --   1.24744819E+02  9.36719919E+00 -4.58591766E-02  7.36615525E+00
  5    5    5      O    8   --   1.25154953E+02  9.37061707E+00  9.46044103E-02  7.36680480E+00
  6    6    6      O    8   --   1.27107886E+02  9.43612512E+00 -1.66171750E-01  7.36784662E+00
  7    7    7      O    8   --   1.28600622E+02  9.40186817E+00 -1.26481958E-01  7.36519225E+00
  8    8    8      O    8   --   1.29005698E+02  9.41117881E+00  1.50006505E-01  7.36549152E+00
  9    9    9      O    8   --   1.28620245E+02  9.41877098E+00  7.99732390E-02  7.36602737E+00
  10   10   10     O    8   --   9.57451462E+01  8.01490080E+00 -5.46922084E-01  6.02139817E+00
  11   11   11     O    8   --   1.08133573E+02  9.42652062E+00 -6.92851306E-01  7.41422302E+00
  12   12   12     O    8   --   9.54219120E+01  8.02699259E+00  4.01838048E-02  6.02102180E+00
  13   13   13     O    8   --   1.08190848E+02  9.40311074E+00 -3.46255106E-01  7.41401450E+00
  14   14   14     O    8   --   1.26947416E+02  9.37038060E+00  6.32685691E-02  7.36587684E+00
  15   15   15     O    8   --   1.26919379E+02  9.37284985E+00 -2.37592564E-02  7.36595140E+00
  16   16   16     O    8   --   1.27028146E+02  9.35877704E+00 -3.67992827E-02  7.36710929E+00
  17   17   17     O    8   --   1.27030277E+02  9.34531374E+00  6.82239963E-02  7.36506476E+00
  18   18   18     O    8   --   1.26880001E+02  9.35111698E+00  1.81172824E-02  7.36609497E+00
  19   19   19     O    8   --   1.26966848E+02  9.40197532E+00 -1.21538148E-01  7.36742940E+00
  20   20   20     O    8   --   9.52487427E+01  8.02694895E+00 -7.16701582E-02  6.02139469E+00
  21   21   21     O    8   --   1.08154903E+02  9.44067241E+00 -1.06865775E+00  7.41387466E+00
  22   22   22     O    8   --   9.56932260E+01  8.01587321E+00  2.02476381E-01  6.02095907E+00
  23   23   23     O    8   --   1.08193726E+02  9.41188050E+00 -1.20116715E+00  7.41386668E+00
  24   24   24     O    8   --   1.30002084E+02  9.36543525E+00  2.19993111E-03  7.36554382E+00
  25   25   25     O    8   --   1.29779045E+02  9.34820024E+00  1.13133057E-01  7.36364428E+00
  26   26   26     O    8   --   1.27819011E+02  9.41180809E+00 -7.02181992E-02  7.36737590E+00
  27   27   27     O    8   --   1.26256281E+02  9.39935453E+00 -1.34485337E-01  7.36640730E+00
  28   28   28     O    8   --   1.25783721E+02  9.40992121E+00  2.25017056E-01  7.36634525E+00
  29   29   29     O    8   --   1.26555256E+02  9.40393902E+00 -9.02124588E-02  7.36757052E+00
  30   30   30     O    8   --   9.54521569E+01  8.01800215E+00 -9.89513431E-02  6.02164692E+00
  31   31   31     O    8   --   1.08172793E+02  9.40477008E+00 -4.55621981E-01  7.41371021E+00
  32   32   32     O    8   --   9.53625964E+01  8.02165748E+00  1.65412745E-01  6.02100229E+00
  33   33   33     O    8   --   1.08145877E+02  9.40546583E+00 -3.43999449E-01  7.41366754E+00
  34   34   34     O    8   --   1.26732740E+02  9.38603920E+00  7.05998477E-02  7.36627116E+00
  35   35   35     O    8   --   1.26797809E+02  9.36767104E+00 -1.35837376E-02  7.36580027E+00
  36   36   36     O    8   --   1.27029531E+02  9.36191635E+00 -6.22300474E-02  7.36663915E+00
  37   37   37     O    8   --   1.26662512E+02  9.35245178E+00  3.84751383E-02  7.36658864E+00
  38   38   38     O    8   --   1.26912288E+02  9.34324991E+00  3.18959922E-02  7.36437812E+00
  39   39   39     O    8   --   1.27030725E+02  9.39201482E+00 -2.71423754E-02  7.36752892E+00
  40   40   40     O    8   --   9.53540004E+01  8.01725305E+00 -9.27665583E-03  6.02113071E+00
  41   41   41     Al   13  --   2.44920682E+01  1.03334361E+01 -2.61542204E-02  4.83667803E-01
  42   42   42     Al   13  --   2.44654845E+01  1.04469452E+01 -1.87470805E-01  4.83680009E-01
  43   43   43     Al   13  --   2.44840842E+01  1.05714882E+01 -1.87703236E-01  4.83620243E-01
  44   44   44     Al   13  --   2.44969366E+01  1.03442044E+01  3.19601926E-02  4.83684658E-01
  45   45   45     Al   13  --   2.44857376E+01  1.03549176E+01 -4.91709934E-02  4.83745093E-01
  46   46   46     Al   13  --   2.45092835E+01  1.04857831E+01 -1.22075044E-01  4.83584190E-01
  47   47   47     Al   13  --   2.44954361E+01  1.04720283E+01 -2.31861801E-01  4.83753066E-01
  48   48   48     Al   13  --   2.44827604E+01  1.03649075E+01  2.90977892E-02  4.83631116E-01
  49   49   49     As   33  --   4.95697927E+01  3.11782585E+01  1.07341938E+00  1.20003988E+01
  50   50   50     As   33  --   4.93679059E+01  3.19219478E+01  1.38102326E+00  1.19975588E+01
  51   51   51     As   33  --   4.94608629E+01  2.99163363E+01  8.65235247E-01  1.19989587E+01
  52   52   52     As   33  --   4.94643009E+01  2.90594052E+01  2.40629205E-01  1.19989418E+01
  53   53   53     As   33  --   4.94253917E+01  3.14303761E+01  1.12999542E+00  1.19982681E+01
  54   54   54     As   33  --   4.95701901E+01  3.10224587E+01  1.57830792E+00  1.19997357E+01
  55   55   55     As   33  --   4.94664345E+01  2.96759367E+01  5.60410314E-01  1.19995658E+01
  56   56   56     As   33  --   4.94598807E+01  2.89720018E+01  2.70997420E-01  1.19994995E+01
  57   57   57     Xe   54  --   5.14175376E+02  5.38873562E+01 -2.83082088E-01  8.00036352E+00
  58   58   58     Xe   54  --   4.57840784E+02  5.27257561E+01 -7.04615532E-02  7.98361525E+00
  59   59   59     Xe   54  --   4.74407195E+02  6.21400821E+01  2.95753788E-01  7.98447097E+00
  60   60   60     Xe   54  --   5.16198323E+02  5.53306234E+01  3.70465978E-02  8.00044027E+00
  61   61   61     Xe   54  --   4.65498627E+02  5.23380359E+01 -2.11991591E-01  7.98425348E+00
  62   62   62     Xe   54  --   4.52936480E+02  5.24637605E+01  4.10238089E-01  7.98276029E+00
  63   63   63     Xe   54  --   4.06425109E+02  5.23285639E+01 -1.01170821E-02  7.96591079E+00
  64   64   64     Xe   54  --   4.06229066E+02  5.22914640E+01 -3.91134371E-02  7.96587624E+00
------------------------------------------------------------------------------------------------
  Sum                            8.96685030E+03  1.12470024E+03 -2.00182912E-10  4.47999999E+02
```

critic2 took 29.8 s, reading the grids included, with 16 threads (Intel(R) Xeon(R) Processor).

The basins hold 448.000 of the cell's 448 valence electrons, and fill 1328.75 of its 1328.75 Å³. An atom's charge is the valence count that the calculation gives it, less the electrons N in its basin. Its radius is that of a sphere of the basin's volume.

The moments are sums of VASP's spin density in soft-edged spheres round the atoms, as large as can be without overlapping (radii O 0.55 Å). They miss the spin between the spheres, so they can lie below VASP's projected moments.

| Site | Atoms | Fractional position | Valence | N | Charge (e) | Volume (Å³) | Radius (Å) | Moment in a sphere (μB) |
| --- | --- | --- | --- | --- | --- | --- | --- | --- |
| Al1 | 1 | 0.815 0.842 0.518 | 3 | 0.484 | +2.516 | 3.63 | 0.95 | 0.00 |
| Al2 | 1 | 0.322 0.657 0.999 | 3 | 0.484 | +2.516 | 3.63 | 0.95 | 0.00 |
| Al3 | 1 | 0.822 0.825 0.134 | 3 | 0.484 | +2.516 | 3.63 | 0.95 | 0.00 |
| Al4 | 1 | 0.315 0.674 0.383 | 3 | 0.484 | +2.516 | 3.63 | 0.95 | 0.00 |
| Al5 | 1 | 0.316 0.342 0.518 | 3 | 0.484 | +2.516 | 3.63 | 0.95 | 0.00 |
| Al6 | 1 | 0.821 0.157 0.998 | 3 | 0.484 | +2.516 | 3.63 | 0.95 | 0.00 |
| Al7 | 1 | 0.323 0.325 0.133 | 3 | 0.484 | +2.516 | 3.63 | 0.95 | 0.00 |
| Al8 | 1 | 0.815 0.174 0.383 | 3 | 0.484 | +2.516 | 3.63 | 0.95 | 0.00 |
| As1 | 1 | 0.315 0.676 0.519 | 15 | 12.000 | +3.000 | 7.35 | 1.21 | 0.00 |
| As2 | 1 | 0.821 0.823 0.998 | 15 | 11.998 | +3.002 | 7.32 | 1.20 | 0.00 |
| As3 | 1 | 0.323 0.659 0.135 | 15 | 11.999 | +3.001 | 7.33 | 1.21 | 0.00 |
| As4 | 1 | 0.815 0.840 0.382 | 15 | 11.999 | +3.001 | 7.33 | 1.21 | 0.00 |
| As5 | 1 | 0.815 0.176 0.519 | 15 | 11.998 | +3.002 | 7.32 | 1.20 | 0.00 |
| As6 | 1 | 0.322 0.323 0.997 | 15 | 12.000 | +3.000 | 7.35 | 1.21 | 0.00 |
| As7 | 1 | 0.822 0.159 0.134 | 15 | 12.000 | +3.000 | 7.33 | 1.21 | 0.00 |
| As8 | 1 | 0.316 0.340 0.382 | 15 | 11.999 | +3.001 | 7.33 | 1.21 | 0.00 |
| Xe1 | 1 | 0.312 0.321 0.762 | 8 | 8.000 | 0.000 | 76.19 | 2.63 | 0.00 |
| Xe2 | 1 | 0.324 0.982 0.874 | 8 | 7.984 | +0.016 | 67.85 | 2.53 | 0.00 |
| Xe3 | 1 | 0.812 0.500 0.645 | 8 | 7.984 | +0.016 | 70.30 | 2.56 | 0.00 |
| Xe4 | 1 | 0.824 0.843 0.755 | 8 | 8.000 | 0.000 | 76.49 | 2.63 | 0.00 |
| Xe5 | 1 | 0.817 0.501 0.872 | 8 | 7.984 | +0.016 | 68.98 | 2.54 | 0.00 |
| Xe6 | 1 | 0.319 0.011 0.641 | 8 | 7.983 | +0.017 | 67.12 | 2.52 | 0.00 |
| Xe7 | 1 | 0.319 0.000 0.258 | 8 | 7.966 | +0.034 | 60.23 | 2.43 | 0.00 |
| Xe8 | 1 | 0.819 0.500 0.258 | 8 | 7.966 | +0.034 | 60.20 | 2.43 | 0.00 |
| O1 | 1 | 0.316 0.675 0.452 | 6 | 7.413 | -1.413 | 16.03 | 1.56 | 0.00 |
| O2 | 1 | 0.321 0.991 0.042 | 6 | 6.021 | -0.021 | 14.15 | 1.50 | +0.58 |
| O3 | 1 | 0.821 0.823 0.064 | 6 | 7.414 | -1.414 | 16.02 | 1.56 | 0.00 |
| O4 | 1 | 0.577 0.742 0.974 | 6 | 7.366 | -1.366 | 18.49 | 1.64 | 0.00 |
| O5 | 1 | 0.066 0.742 0.975 | 6 | 7.367 | -1.367 | 18.55 | 1.64 | 0.00 |
| O6 | 1 | 0.822 0.986 0.975 | 6 | 7.368 | -1.368 | 18.84 | 1.65 | 0.00 |
| O7 | 1 | 0.560 0.757 0.542 | 6 | 7.365 | -1.365 | 19.06 | 1.66 | 0.00 |
| O8 | 1 | 0.071 0.757 0.542 | 6 | 7.365 | -1.365 | 19.12 | 1.66 | 0.00 |
| O9 | 1 | 0.315 0.513 0.542 | 6 | 7.366 | -1.366 | 19.06 | 1.66 | 0.00 |
| O10 | 1 | 0.815 0.509 0.474 | 6 | 6.021 | -0.021 | 14.19 | 1.50 | +0.58 |
| O11 | 1 | 0.323 0.658 0.068 | 6 | 7.414 | -1.414 | 16.02 | 1.56 | 0.00 |
| O12 | 1 | 0.315 0.008 0.426 | 6 | 6.021 | -0.021 | 14.14 | 1.50 | +0.58 |
| O13 | 1 | 0.815 0.841 0.448 | 6 | 7.414 | -1.414 | 16.03 | 1.56 | 0.00 |
| O14 | 1 | 0.571 0.759 0.359 | 6 | 7.366 | -1.366 | 18.81 | 1.65 | 0.00 |
| O15 | 1 | 0.060 0.758 0.359 | 6 | 7.366 | -1.366 | 18.81 | 1.65 | 0.00 |
| O16 | 1 | 0.816 0.003 0.359 | 6 | 7.367 | -1.367 | 18.82 | 1.65 | 0.00 |
| O17 | 1 | 0.567 0.740 0.158 | 6 | 7.365 | -1.365 | 18.82 | 1.65 | 0.00 |
| O18 | 1 | 0.078 0.740 0.158 | 6 | 7.366 | -1.366 | 18.80 | 1.65 | 0.00 |
| O19 | 1 | 0.322 0.496 0.157 | 6 | 7.367 | -1.367 | 18.81 | 1.65 | 0.00 |
| O20 | 1 | 0.823 0.491 0.090 | 6 | 6.021 | -0.021 | 14.11 | 1.50 | +0.58 |
| O21 | 1 | 0.815 0.175 0.452 | 6 | 7.414 | -1.414 | 16.03 | 1.56 | 0.00 |
| O22 | 1 | 0.823 0.491 0.042 | 6 | 6.021 | -0.021 | 14.18 | 1.50 | +0.58 |
| O23 | 1 | 0.325 0.323 0.064 | 6 | 7.414 | -1.414 | 16.03 | 1.56 | 0.00 |
| O24 | 1 | 0.077 0.242 0.974 | 6 | 7.365 | -1.365 | 19.26 | 1.66 | 0.00 |
| O25 | 1 | 0.566 0.242 0.974 | 6 | 7.364 | -1.364 | 19.23 | 1.66 | 0.00 |
| O26 | 1 | 0.320 0.486 0.975 | 6 | 7.367 | -1.367 | 18.94 | 1.65 | 0.00 |
| O27 | 1 | 0.060 0.258 0.542 | 6 | 7.366 | -1.366 | 18.71 | 1.65 | 0.00 |
| O28 | 1 | 0.571 0.257 0.542 | 6 | 7.366 | -1.366 | 18.64 | 1.64 | 0.00 |
| O29 | 1 | 0.816 0.013 0.542 | 6 | 7.368 | -1.368 | 18.75 | 1.65 | 0.00 |
| O30 | 1 | 0.315 0.009 0.474 | 6 | 6.022 | -0.022 | 14.14 | 1.50 | +0.58 |
| O31 | 1 | 0.820 0.159 0.068 | 6 | 7.414 | -1.414 | 16.03 | 1.56 | 0.00 |
| O32 | 1 | 0.816 0.508 0.426 | 6 | 6.021 | -0.021 | 14.13 | 1.50 | +0.58 |
| O33 | 1 | 0.316 0.342 0.449 | 6 | 7.414 | -1.414 | 16.03 | 1.56 | 0.00 |
| O34 | 1 | 0.071 0.258 0.359 | 6 | 7.366 | -1.366 | 18.78 | 1.65 | 0.00 |
| O35 | 1 | 0.560 0.258 0.359 | 6 | 7.366 | -1.366 | 18.79 | 1.65 | 0.00 |
| O36 | 1 | 0.315 0.503 0.359 | 6 | 7.367 | -1.367 | 18.82 | 1.65 | 0.00 |
| O37 | 1 | 0.067 0.240 0.157 | 6 | 7.367 | -1.367 | 18.77 | 1.65 | 0.00 |
| O38 | 1 | 0.578 0.240 0.158 | 6 | 7.364 | -1.364 | 18.81 | 1.65 | 0.00 |
| O39 | 1 | 0.823 0.996 0.157 | 6 | 7.367 | -1.367 | 18.82 | 1.65 | 0.00 |
| O40 | 1 | 0.321 0.991 0.090 | 6 | 6.021 | -0.021 | 14.13 | 1.50 | +0.58 |

For an error bar the charges were found again in r²SCAN with lighter settings: 500 eV, a 2×1×1 mesh, a grid of 80×144×360 points and no rVV10.

```
* Integrated atomic properties
# Integrable properties 1 to 4
# Id   cp   ncp   Name  Z   mult     Volume            Pop             Lap          electrons
  1    1    1      O    8   --   1.07825727E+02  9.42225081E+00 -5.09348692E-02  7.41087897E+00
  2    2    2      O    8   --   9.64020830E+01  8.01447906E+00 -3.02657396E-01  6.02339122E+00
  3    3    3      O    8   --   1.07776101E+02  9.39265679E+00 -1.26966378E-01  7.41141215E+00
  4    4    4      O    8   --   1.24376620E+02  9.40575860E+00 -3.61729796E-02  7.36372153E+00
  5    5    5      O    8   --   1.24763472E+02  9.39333652E+00  1.03859764E-01  7.36473795E+00
  6    6    6      O    8   --   1.26950195E+02  9.46029982E+00  1.04567941E-01  7.36701553E+00
  7    7    7      O    8   --   1.27833790E+02  9.46591026E+00 -7.20495599E-02  7.36256650E+00
  8    8    8      O    8   --   1.28128725E+02  9.40749698E+00  1.19088720E-01  7.36280285E+00
  9    9    9      O    8   --   1.28099674E+02  9.45673123E+00  1.84470074E-01  7.36486912E+00
  10   10   10     O    8   --   9.64311413E+01  8.02908290E+00 -1.02720462E-01  6.02207494E+00
  11   11   11     O    8   --   1.07730277E+02  9.39931270E+00 -7.89867311E-03  7.40920249E+00
  12   12   12     O    8   --   9.61723742E+01  8.01279220E+00  2.32686772E-01  6.02300249E+00
  13   13   13     O    8   --   1.07785927E+02  9.40542823E+00  1.09392793E-01  7.40957939E+00
  14   14   14     O    8   --   1.26367951E+02  9.37565210E+00  1.52872799E-01  7.36362026E+00
  15   15   15     O    8   --   1.26328272E+02  9.41737303E+00 -4.88677318E-02  7.36396600E+00
  16   16   16     O    8   --   1.26850180E+02  9.35490213E+00 -1.66288199E-01  7.36654823E+00
  17   17   17     O    8   --   1.26612319E+02  9.34786942E+00  1.55824049E-01  7.36310359E+00
  18   18   18     O    8   --   1.26449653E+02  9.34764028E+00 -3.37028909E-02  7.36407814E+00
  19   19   19     O    8   --   1.26803660E+02  9.33639191E+00 -3.35684452E-01  7.36691233E+00
  20   20   20     O    8   --   9.59869970E+01  7.99638463E+00  2.49562500E-01  6.02217465E+00
  21   21   21     O    8   --   1.07792206E+02  9.41892767E+00  1.51728923E-01  7.41120652E+00
  22   22   22     O    8   --   9.65660800E+01  8.02884944E+00  7.66712949E-02  6.02310607E+00
  23   23   23     O    8   --   1.07795721E+02  9.43932444E+00 -4.94650545E-01  7.41018468E+00
  24   24   24     O    8   --   1.29393065E+02  9.40635664E+00 -4.44721115E-02  7.36303467E+00
  25   25   25     O    8   --   1.29118784E+02  9.33866118E+00  1.10850554E-01  7.36121935E+00
  26   26   26     O    8   --   1.27687876E+02  9.38467479E+00  6.45895206E-02  7.36637506E+00
  27   27   27     O    8   --   1.25519319E+02  9.47524093E+00 -7.99871941E-02  7.36392164E+00
  28   28   28     O    8   --   1.25117203E+02  9.40861027E+00  9.08910469E-02  7.36385548E+00
  29   29   29     O    8   --   1.26188695E+02  9.42998340E+00  8.91538224E-02  7.36656272E+00
  30   30   30     O    8   --   9.61300630E+01  8.03384993E+00  5.26876052E-02  6.02236330E+00
  31   31   31     O    8   --   1.07808252E+02  9.38411937E+00 -2.16001057E-01  7.40892318E+00
  32   32   32     O    8   --   9.61259264E+01  8.00574270E+00  1.65043403E-01  6.02304126E+00
  33   33   33     O    8   --   1.07757267E+02  9.38583144E+00  7.39576736E-02  7.40937067E+00
  34   34   34     O    8   --   1.26172189E+02  9.38822835E+00  1.72737408E-01  7.36399712E+00
  35   35   35     O    8   --   1.26207866E+02  9.41707465E+00 -3.52502746E-02  7.36377977E+00
  36   36   36     O    8   --   1.26824445E+02  9.36752056E+00 -1.84232202E-01  7.36614260E+00
  37   37   37     O    8   --   1.26150621E+02  9.31945684E+00  1.56409006E-01  7.36469243E+00
  38   38   38     O    8   --   1.26456941E+02  9.36407049E+00  2.99034174E-03  7.36240937E+00
  39   39   39     O    8   --   1.26887747E+02  9.33847612E+00 -2.47253450E-01  7.36715811E+00
  40   40   40     O    8   --   9.61214923E+01  7.97149669E+00  3.67249364E-01  6.02208860E+00
  41   41   41     Al   13  --   2.46982891E+01  1.02775197E+01 -1.40605142E-01  4.86006856E-01
  42   42   42     Al   13  --   2.46863236E+01  1.01719582E+01 -5.67997648E-02  4.86054253E-01
  43   43   43     Al   13  --   2.46795319E+01  1.06453424E+01  6.20447132E-03  4.85523555E-01
  44   44   44     Al   13  --   2.47027781E+01  1.06911703E+01 -6.59103825E-02  4.85844529E-01
  45   45   45     Al   13  --   2.46912988E+01  1.02337768E+01 -1.26483579E-01  4.86090459E-01
  46   46   46     Al   13  --   2.47333590E+01  1.01828417E+01  3.52177978E-02  4.85983717E-01
  47   47   47     Al   13  --   2.46886026E+01  1.08354841E+01  1.00354416E-01  4.85711353E-01
  48   48   48     Al   13  --   2.46899016E+01  1.06909469E+01 -8.56718299E-02  4.85809117E-01
  49   49   49     As   33  --   4.97751003E+01  2.93441402E+01  2.30246041E-01  1.20034072E+01
  50   50   50     As   33  --   4.94582078E+01  2.88358439E+01  4.01883146E-01  1.20010024E+01
  51   51   51     As   33  --   4.96162399E+01  2.88862891E+01 -8.41406749E-02  1.20040077E+01
  52   52   52     As   33  --   4.96073900E+01  2.90161763E+01 -1.92950237E-01  1.20034637E+01
  53   53   53     As   33  --   4.96077995E+01  2.90472262E+01  1.35924163E-01  1.20012953E+01
  54   54   54     As   33  --   4.96792591E+01  2.91524614E+01  6.39874163E-01  1.20037971E+01
  55   55   55     As   33  --   4.96209596E+01  2.90872428E+01  2.97611328E-02  1.20041520E+01
  56   56   56     As   33  --   4.96021435E+01  2.89275644E+01 -1.79880865E-01  1.20039292E+01
  57   57   57     Xe   54  --   5.14090912E+02  5.37638472E+01 -6.58004178E-02  8.00265685E+00
  58   58   58     Xe   54  --   4.57999115E+02  5.19525850E+01  1.95678373E-01  7.98426570E+00
  59   59   59     Xe   54  --   4.75350087E+02  5.40856222E+01 -9.90792078E-02  7.98619011E+00
  60   60   60     Xe   54  --   5.15595528E+02  5.29605844E+01  1.02874285E-01  8.00247811E+00
  61   61   61     Xe   54  --   4.66138143E+02  5.31270582E+01 -1.61468249E-01  7.98523161E+00
  62   62   62     Xe   54  --   4.54283581E+02  5.17968660E+01 -3.38364512E-01  7.98414617E+00
  63   63   63     Xe   54  --   4.07447928E+02  5.27575399E+01 -4.57769441E-01  7.96683087E+00
  64   64   64     Xe   54  --   4.07116304E+02  5.26843599E+01 -3.47729837E-01  7.96665284E+00
  65    --   --    ??   --  --   7.94620526E-01  3.71379363E-04  1.23141203E-01  3.75595216E-04
------------------------------------------------------------------------------------------------
  Sum                            8.96685030E+03  1.10390306E+03 -2.17515034E-11  4.47999997E+02
```

critic2 took 24.7 s, reading the grids included, with 16 threads (AMD EPYC).

Then they were found with those settings in the hybrid HSE06.

```
       N       E                     dE             d eps       ncg     rms          rms(c)
DAV:   1    -0.460458763020E+03   -0.46046E+03   -0.14155E+01  2816   0.197E+01    0.159E+01
DAV:   2    -0.460569428918E+03   -0.11067E+00   -0.83361E-01  2576   0.314E+00    0.159E+01
DAV:   3    -0.460558490514E+03    0.10938E-01   -0.57418E-02  2976   0.828E-01    0.127E+01
DAV:   4    -0.460547622995E+03    0.10868E-01   -0.45625E-03  1672   0.247E-01    0.961E+00
DAV:   5    -0.460541344440E+03    0.62786E-02   -0.26980E-03  1296   0.194E-01    0.721E+00
DAV:   6    -0.460537966866E+03    0.33776E-02   -0.18220E-03  1208   0.163E-01    0.539E+00
DAV:   7    -0.460536146868E+03    0.18200E-02   -0.10990E-03  1104   0.166E-01    0.402E+00
DAV:   8    -0.460535155117E+03    0.99175E-03   -0.95657E-04  1064   0.139E-01    0.299E+00
DAV:   9    -0.460534624723E+03    0.53039E-03   -0.63583E-04  1056   0.129E-01    0.222E+00
DAV:  10    -0.460534324078E+03    0.30064E-03   -0.45609E-04  1056   0.986E-02    0.165E+00
DAV:  11    -0.460534154062E+03    0.17002E-03   -0.27445E-04  1056   0.848E-02    0.122E+00
DAV:  12    -0.460534049771E+03    0.10429E-03   -0.17670E-04  1056   0.620E-02    0.897E-01
DAV:  13    -0.460533983395E+03    0.66376E-04   -0.10551E-04  1056   0.518E-02    0.659E-01
DAV:  14    -0.460533936854E+03    0.46541E-04   -0.70036E-05  1056   0.385E-02
   1 F= -.46053394E+03 E0= -.46053394E+03  d E =-.907784E-13  mag=     8.0000
```

```
* Integrated atomic properties
# Integrable properties 1 to 4
# Id   cp   ncp   Name  Z   mult     Volume            Pop             Lap          electrons
  1    1    1      O    8   --   1.08007658E+02  9.43188382E+00 -7.50028785E-02  7.42161107E+00
  2    2    2      O    8   --   9.67943191E+01  8.01164258E+00 -3.07437021E-01  6.02177751E+00
  3    3    3      O    8   --   1.07952835E+02  9.40211303E+00 -1.45391202E-01  7.42195652E+00
  4    4    4      O    8   --   1.24555252E+02  9.41531010E+00 -3.51106377E-02  7.37416232E+00
  5    5    5      O    8   --   1.24938390E+02  9.40295205E+00  1.02955033E-01  7.37523245E+00
  6    6    6      O    8   --   1.27134042E+02  9.47007146E+00  9.59900788E-02  7.37768362E+00
  7    7    7      O    8   --   1.27961979E+02  9.47547020E+00 -9.56407297E-02  7.37306255E+00
  8    8    8      O    8   --   1.28313053E+02  9.41711440E+00  1.15513894E-01  7.37332572E+00
  9    9    9      O    8   --   1.28291107E+02  9.46652561E+00  1.72450533E-01  7.37556459E+00
  10   10   10     O    8   --   9.68122611E+01  8.02618640E+00 -9.48105375E-02  6.02041613E+00
  11   11   11     O    8   --   1.07930601E+02  9.40934598E+00  5.46752109E-03  7.42031860E+00
  12   12   12     O    8   --   9.65150679E+01  8.00884907E+00  2.19097448E-01  6.02017499E+00
  13   13   13     O    8   --   1.07988710E+02  9.41564105E+00  1.04731830E-01  7.42088561E+00
  14   14   14     O    8   --   1.26521965E+02  9.38487912E+00  1.50730335E-01  7.37351046E+00
  15   15   15     O    8   --   1.26482099E+02  9.42657204E+00 -4.54881152E-02  7.37385232E+00
  16   16   16     O    8   --   1.27020800E+02  9.36430954E+00 -1.68093559E-01  7.37658040E+00
  17   17   17     O    8   --   1.26776970E+02  9.35711519E+00  1.51060233E-01  7.37300029E+00
  18   18   18     O    8   --   1.26606985E+02  9.35688790E+00 -3.29761847E-02  7.37398043E+00
  19   19   19     O    8   --   1.26970463E+02  9.34579716E+00 -3.20068496E-01  7.37694634E+00
  20   20   20     O    8   --   9.63270356E+01  7.99242322E+00  2.39632984E-01  6.01932803E+00
  21   21   21     O    8   --   1.07973508E+02  9.42856515E+00  1.34158928E-01  7.42193601E+00
  22   22   22     O    8   --   9.69589515E+01  8.02600692E+00  6.20394289E-02  6.02148917E+00
  23   23   23     O    8   --   1.07976305E+02  9.44863067E+00 -4.73136061E-01  7.42060738E+00
  24   24   24     O    8   --   1.29590051E+02  9.41597537E+00 -4.99318349E-02  7.37355252E+00
  25   25   25     O    8   --   1.29320261E+02  9.34833542E+00  1.10240669E-01  7.37175496E+00
  26   26   26     O    8   --   1.27903625E+02  9.39451049E+00  6.93786593E-02  7.37707180E+00
  27   27   27     O    8   --   1.25689147E+02  9.48479306E+00 -6.61565900E-02  7.37440915E+00
  28   28   28     O    8   --   1.25283370E+02  9.41818471E+00  9.52285391E-02  7.37433003E+00
  29   29   29     O    8   --   1.26364248E+02  9.43976768E+00  7.91185687E-02  7.37723571E+00
  30   30   30     O    8   --   9.65124824E+01  8.03099394E+00  4.18811062E-02  6.02073379E+00
  31   31   31     O    8   --   1.08003377E+02  9.39411508E+00 -1.96367643E-01  7.41999838E+00
  32   32   32     O    8   --   9.64694368E+01  8.00185643E+00  1.54937352E-01  6.02026059E+00
  33   33   33     O    8   --   1.07960354E+02  9.39605832E+00  7.21366159E-02  7.42067606E+00
  34   34   34     O    8   --   1.26323226E+02  9.39744202E+00  1.69918706E-01  7.37388271E+00
  35   35   35     O    8   --   1.26360653E+02  9.42626924E+00 -3.16174304E-02  7.37366053E+00
  36   36   36     O    8   --   1.26996070E+02  9.37692891E+00 -1.82727795E-01  7.37618264E+00
  37   37   37     O    8   --   1.26303825E+02  9.32873681E+00  1.49611734E-01  7.37461581E+00
  38   38   38     O    8   --   1.26621463E+02  9.37331380E+00 -2.53274895E-03  7.37231403E+00
  39   39   39     O    8   --   1.27056310E+02  9.34789824E+00 -2.41297351E-01  7.37720316E+00
  40   40   40     O    8   --   9.64654405E+01  7.96755565E+00  3.67159066E-01  6.01924802E+00
  41   41   41     Al   13  --   2.47937952E+01  1.02868405E+01 -1.40704793E-01  4.95030422E-01
  42   42   42     Al   13  --   2.47811638E+01  1.01812998E+01 -5.51848542E-02  4.95097213E-01
  43   43   43     Al   13  --   2.47768381E+01  1.06546713E+01  9.10687108E-03  4.94493811E-01
  44   44   44     Al   13  --   2.47999395E+01  1.07005102E+01 -6.35108268E-02  4.94824474E-01
  45   45   45     Al   13  --   2.47876039E+01  1.02430965E+01 -1.25433063E-01  4.95113600E-01
  46   46   46     Al   13  --   2.48266265E+01  1.01921813E+01  3.47787027E-02  4.95027662E-01
  47   47   47     Al   13  --   2.47863999E+01  1.08448227E+01  1.06404044E-01  4.94685549E-01
  48   48   48     Al   13  --   2.47867507E+01  1.07002836E+01 -8.32443631E-02  4.94785454E-01
  49   49   49     As   33  --   4.86057619E+01  2.92995738E+01  2.64946481E-01  1.19570926E+01
  50   50   50     As   33  --   4.83184354E+01  2.87915105E+01  4.25200876E-01  1.19548915E+01
  51   51   51     As   33  --   4.84637050E+01  2.88419755E+01 -1.02035655E-01  1.19578795E+01
  52   52   52     As   33  --   4.84531674E+01  2.89717410E+01 -1.88915677E-01  1.19572137E+01
  53   53   53     As   33  --   4.84511091E+01  2.90026748E+01  1.74235123E-01  1.19549896E+01
  54   54   54     As   33  --   4.85271444E+01  2.91082263E+01  6.23745119E-01  1.19577799E+01
  55   55   55     As   33  --   4.84679725E+01  2.90429673E+01  3.75864645E-03  1.19580558E+01
  56   56   56     As   33  --   4.84488998E+01  2.88831238E+01 -1.78570156E-01  1.19576762E+01
  57   57   57     Xe   54  --   5.13407646E+02  5.37642562E+01  1.54620680E-01  7.99715393E+00
  58   58   58     Xe   54  --   4.58063451E+02  5.19534152E+01  2.02790032E-01  7.98232204E+00
  59   59   59     Xe   54  --   4.75567407E+02  5.40866020E+01 -1.12262748E-01  7.98417286E+00
  60   60   60     Xe   54  --   5.15116992E+02  5.29610748E+01  1.15443116E-01  7.99709833E+00
  61   61   61     Xe   54  --   4.66264699E+02  5.31279815E+01 -1.40757533E-01  7.98320856E+00
  62   62   62     Xe   54  --   4.54410537E+02  5.17976789E+01 -3.64016252E-01  7.98234649E+00
  63   63   63     Xe   54  --   4.07551506E+02  5.27585488E+01 -4.42464174E-01  7.96710652E+00
  64   64   64     Xe   54  --   4.07237306E+02  5.26853855E+01 -3.43521230E-01  7.96695810E+00
  65    --   --    ??   --  --   8.18328675E-01  3.55386316E-04  1.10644827E-01  3.52056743E-04
  66    --   --    ??   --  --   1.99993375E-01  8.36518569E-05 -2.23415296E-01  8.29481741E-05
  67    --   --    ??   --  --   1.03422093E-01  2.60058324E-05  3.87096536E-02  2.59335022E-05
------------------------------------------------------------------------------------------------
  Sum                            8.96685030E+03  1.10390793E+03 -3.92893079E-11  4.47999997E+02
```

The error bar is the root of the sum of the squares of the two changes in each element's mean. It covers the settings and the choice between these two functionals, and not the choice of how to divide space.

| Element | First run (e) | Lighter settings (e) | HSE06 (e) | ± |
| --- | --- | --- | --- | --- |
| Al | +2.516 | +2.514 | +2.505 | 0.009 |
| As | +3.001 | +2.997 | +3.043 | 0.046 |
| Xe | +0.017 | +0.015 | +0.017 | 0.003 |
| O | -1.107 | -1.105 | -1.113 | 0.008 |

Hirshfeld's rule divides space otherwise. It shares the density at each point among the atoms in proportion to their free, neutral densities, and usually gives smaller charges. Here it was applied to the smooth valence density of the first run.

```
* Integrated atomic properties
# Integrable properties 1 to 4
# Id   cp   ncp   Name  Z   mult     Volume            Pop             Lap          electrons
  1    1    1      O    8   --   6.14883354E+01  8.33531304E+00 -2.46583044E+00  6.33690246E+00
  2    2    2      O    8   --   8.26306867E+01  7.91412892E+00 -4.87080898E-01  5.92290307E+00
  3    3    3      O    8   --   6.14477472E+01  8.33772903E+00 -2.46327166E+00  6.33699184E+00
  4    4    4      O    8   --   7.21269666E+01  8.31253935E+00 -2.34457418E+00  6.32316821E+00
  5    5    5      O    8   --   7.22604897E+01  8.31556971E+00 -2.34495274E+00  6.32338793E+00
  6    6    6      O    8   --   7.29467073E+01  8.37966010E+00 -2.35159602E+00  6.32336644E+00
  7    7    7      O    8   --   7.37996193E+01  8.34764133E+00 -2.34875018E+00  6.32263142E+00
  8    8    8      O    8   --   7.39360725E+01  8.35670313E+00 -2.34928327E+00  6.32266990E+00
  9    9    9      O    8   --   7.37914934E+01  8.36335301E+00 -2.34947938E+00  6.32264367E+00
  10   10   10     O    8   --   8.27537170E+01  7.91584189E+00 -4.87835351E-01  5.92250249E+00
  11   11   11     O    8   --   6.14513374E+01  8.33792194E+00 -2.46999015E+00  6.33685935E+00
  12   12   12     O    8   --   8.25593222E+01  7.92862336E+00 -4.89458720E-01  5.92280778E+00
  13   13   13     O    8   --   6.14850437E+01  8.31490340E+00 -2.46986258E+00  6.33703803E+00
  14   14   14     O    8   --   7.28144026E+01  8.31545171E+00 -2.35308264E+00  6.32264267E+00
  15   15   15     O    8   --   7.27867620E+01  8.31799363E+00 -2.35369172E+00  6.32275520E+00
  16   16   16     O    8   --   7.27222078E+01  8.30254718E+00 -2.35341251E+00  6.32290858E+00
  17   17   17     O    8   --   7.28987731E+01  8.29102216E+00 -2.34877161E+00  6.32247912E+00
  18   18   18     O    8   --   7.27704237E+01  8.29623126E+00 -2.35038845E+00  6.32287052E+00
  19   19   19     O    8   --   7.27068035E+01  8.34551118E+00 -2.35460358E+00  6.32298049E+00
  20   20   20     O    8   --   8.24622113E+01  7.92806958E+00 -4.91044738E-01  5.92267073E+00
  21   21   21     O    8   --   6.14688840E+01  8.35262273E+00 -2.46620348E+00  6.33705607E+00
  22   22   22     O    8   --   8.27389532E+01  7.91738514E+00 -4.86535405E-01  5.92263253E+00
  23   23   23     O    8   --   6.14852046E+01  8.32378313E+00 -2.46577793E+00  6.33695407E+00
  24   24   24     O    8   --   7.43432442E+01  8.31090147E+00 -2.34654687E+00  6.32264165E+00
  25   25   25     O    8   --   7.44442039E+01  8.29476401E+00 -2.34205511E+00  6.32197144E+00
  26   26   26     O    8   --   7.33429289E+01  8.35547877E+00 -2.35112383E+00  6.32305124E+00
  27   27   27     O    8   --   7.27357982E+01  8.34447764E+00 -2.34892934E+00  6.32317295E+00
  28   28   28     O    8   --   7.25466557E+01  8.35501703E+00 -2.34969674E+00  6.32311818E+00
  29   29   29     O    8   --   7.27441693E+01  8.34771979E+00 -2.34952508E+00  6.32335765E+00
  30   30   30     O    8   --   8.25404166E+01  7.91912765E+00 -4.86841283E-01  5.92293402E+00
  31   31   31     O    8   --   6.14810489E+01  8.31679772E+00 -2.46863570E+00  6.33697929E+00
  32   32   32     O    8   --   8.25125331E+01  7.92327210E+00 -4.89543672E-01  5.92277213E+00
  33   33   33     O    8   --   6.14708724E+01  8.31742711E+00 -2.47059273E+00  6.33687113E+00
  34   34   34     O    8   --   7.26904900E+01  8.33095999E+00 -2.35544722E+00  6.32284868E+00
  35   35   35     O    8   --   7.27522497E+01  8.31291100E+00 -2.35357437E+00  6.32270733E+00
  36   36   36     O    8   --   7.27691460E+01  8.30603051E+00 -2.35302387E+00  6.32279115E+00
  37   37   37     O    8   --   7.26527259E+01  8.29728698E+00 -2.35115667E+00  6.32305417E+00
  38   38   38     O    8   --   7.29373443E+01  8.28942907E+00 -2.34763307E+00  6.32231359E+00
  39   39   39     O    8   --   7.26836741E+01  8.33558081E+00 -2.35556989E+00  6.32308025E+00
  40   40   40     O    8   --   8.25464272E+01  7.91872377E+00 -4.89107860E-01  5.92275505E+00
  41   41   41     Al   13  --   1.69393460E+02  1.24351192E+01  5.39500284E+00  2.63737123E+00
  42   42   42     Al   13  --   1.68015987E+02  1.25498152E+01  5.39668280E+00  2.63863167E+00
  43   43   43     Al   13  --   1.66040904E+02  1.26727452E+01  5.39169650E+00  2.63688317E+00
  44   44   44     Al   13  --   1.65937200E+02  1.24452729E+01  5.38757478E+00  2.63668076E+00
  45   45   45     Al   13  --   1.67895597E+02  1.24571283E+01  5.39617238E+00  2.63797547E+00
  46   46   46     Al   13  --   1.73259476E+02  1.25862852E+01  5.39341100E+00  2.63608164E+00
  47   47   47     Al   13  --   1.65759731E+02  1.25732924E+01  5.39092515E+00  2.63694586E+00
  48   48   48     Al   13  --   1.65880205E+02  1.24662956E+01  5.38900746E+00  2.63702567E+00
  49   49   49     As   33  --   1.55516148E+02  3.34713588E+01  4.67824161E+00  1.41939629E+01
  50   50   50     As   33  --   1.51533306E+02  3.42187229E+01  4.66473002E+00  1.41946552E+01
  51   51   51     As   33  --   1.51845522E+02  3.22110099E+01  4.68686176E+00  1.41940134E+01
  52   52   52     As   33  --   1.51909323E+02  3.13540685E+01  4.69780837E+00  1.41939857E+01
  53   53   53     As   33  --   1.52906980E+02  3.37263013E+01  4.67601350E+00  1.41945194E+01
  54   54   54     As   33  --   1.54675679E+02  3.33159437E+01  4.67234835E+00  1.41937102E+01
  55   55   55     As   33  --   1.51801683E+02  3.19701514E+01  4.68913648E+00  1.41941886E+01
  56   56   56     As   33  --   1.51743762E+02  3.12662205E+01  4.69995091E+00  1.41941019E+01
  57   57   57     Xe   54  --   5.10362942E+02  5.38845310E+01 -8.10599842E-03  7.99754475E+00
  58   58   58     Xe   54  --   4.31876106E+02  5.26814025E+01 -6.90538607E-02  7.94012582E+00
  59   59   59     Xe   54  --   4.49198412E+02  6.20973076E+01 -7.04778012E-02  7.94246811E+00
  60   60   60     Xe   54  --   5.12095125E+02  5.53276872E+01 -8.18472501E-03  7.99751185E+00
  61   61   61     Xe   54  --   4.40104573E+02  5.22945736E+01 -6.97238272E-02  7.94160037E+00
  62   62   62     Xe   54  --   4.28841595E+02  5.24194450E+01 -6.71887303E-02  7.93934970E+00
  63   63   63     Xe   54  --   3.62830049E+02  5.22430662E+01 -1.29414848E-01  7.88218847E+00
  64   64   64     Xe   54  --   3.62700441E+02  5.22060456E+01 -1.28933178E-01  7.88223421E+00
------------------------------------------------------------------------------------------------
  Sum                            8.96685030E+03  1.12470024E+03 -5.32039560E-09  4.47999999E+02
```

critic2 took 36.7 s, reading the grids included, with 16 threads (Intel(R) Xeon(R) Processor).

| Element | Valence | Mean N | Hirshfeld charge (e) | Bader charge (e) |
| --- | --- | --- | --- | --- |
| Al | 3 | 2.637 | +0.363 | +2.516 |
| As | 15 | 14.194 | +0.806 | +3.001 |
| Xe | 8 | 7.940 | +0.060 | +0.017 |
| O | 6 | 6.246 | -0.246 | -1.107 |

The nominal charges are oxidation states that were assumed with the composition, and not calculated, so they need not be this structure's. Against them the mean Bader charges are Al +2.52 for +3 (84%), As +3.00 for +5 (60%), Xe +0.02 for +2 (1%) and O -1.11 for -2 (55%).

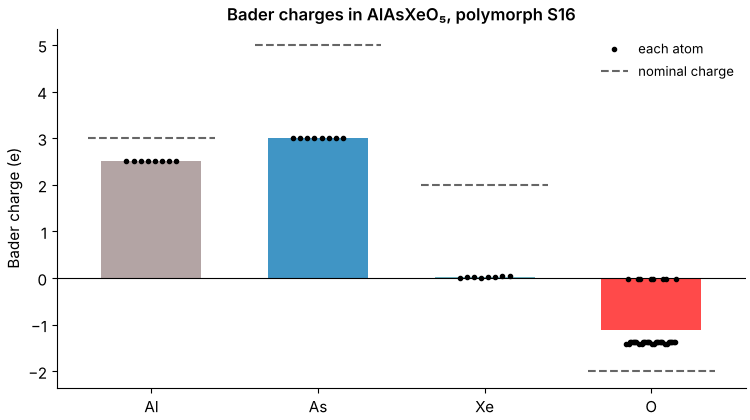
The Bader charge of each atom (dots) and each element's mean (bars), with the assumed nominal charges (dashed).

Neighbours are pairs with no third atom in the sphere that they span, and within 1.2 times either atom's nearest distance, with each distance scaled by the two covalent radii. A contact with under a fifth of the density of the densest one between the same elements is left out, as is one whose line dips twice. Along each pair's straight line the density of all electrons was interpolated, and its least value found. That lies close to the bond critical point of an unbent bond. It is low where closed shells touch, and higher where electrons are shared. Its place divides the distance into two radii.

| Pair | Distance (Å) | In the cell | Least density (e/Å³) | First radius (Å) | Second radius (Å) |
| --- | --- | --- | --- | --- | --- |
| O2–O40 | 1.210 | 1 | 3.721 | 0.60 | 0.60 |
| O10–O32 | 1.210 | 1 | 3.721 | 0.60 | 0.60 |
| O12–O30 | 1.210 | 1 | 3.721 | 0.60 | 0.60 |
| O20–O22 | 1.210 | 1 | 3.721 | 0.60 | 0.60 |
| As1–O9 | 1.666 | 1 | 1.431 | 0.80 | 0.87 |
| As2–O5 | 1.666 | 1 | 1.433 | 0.80 | 0.87 |
| As2–O4 | 1.666 | 1 | 1.432 | 0.80 | 0.87 |
| As2–O6 | 1.666 | 1 | 1.432 | 0.80 | 0.87 |
| As3–O19 | 1.666 | 1 | 1.432 | 0.80 | 0.87 |
| As3–O18 | 1.666 | 1 | 1.431 | 0.80 | 0.87 |
| As4–O16 | 1.666 | 1 | 1.431 | 0.80 | 0.87 |
| As4–O14 | 1.666 | 1 | 1.431 | 0.80 | 0.87 |
| As4–O15 | 1.666 | 1 | 1.432 | 0.80 | 0.87 |
| As5–O27 | 1.666 | 1 | 1.432 | 0.80 | 0.87 |
| As5–O28 | 1.666 | 1 | 1.432 | 0.80 | 0.87 |
| As5–O29 | 1.666 | 1 | 1.432 | 0.80 | 0.87 |
| As6–O24 | 1.666 | 1 | 1.431 | 0.80 | 0.87 |
| As6–O26 | 1.666 | 1 | 1.432 | 0.80 | 0.87 |
| As7–O39 | 1.666 | 1 | 1.431 | 0.80 | 0.87 |
| As7–O37 | 1.666 | 1 | 1.432 | 0.80 | 0.87 |
| As8–O34 | 1.666 | 1 | 1.431 | 0.80 | 0.87 |
| As8–O36 | 1.666 | 1 | 1.431 | 0.80 | 0.87 |
| As1–O8 | 1.667 | 1 | 1.431 | 0.80 | 0.87 |
| As1–O7 | 1.667 | 1 | 1.430 | 0.80 | 0.87 |
| As3–O17 | 1.667 | 1 | 1.430 | 0.80 | 0.87 |
| As6–O25 | 1.667 | 1 | 1.429 | 0.80 | 0.87 |
| As7–O38 | 1.667 | 1 | 1.430 | 0.80 | 0.87 |
| As8–O35 | 1.667 | 1 | 1.431 | 0.80 | 0.87 |
| As2–O3 | 1.671 | 1 | 1.394 | 0.80 | 0.87 |
| As3–O11 | 1.671 | 1 | 1.393 | 0.80 | 0.87 |
| As4–O13 | 1.671 | 1 | 1.392 | 0.80 | 0.87 |
| As5–O21 | 1.671 | 1 | 1.393 | 0.80 | 0.87 |
| As7–O31 | 1.671 | 1 | 1.392 | 0.80 | 0.87 |
| As8–O33 | 1.671 | 1 | 1.392 | 0.80 | 0.87 |
| As1–O1 | 1.672 | 1 | 1.391 | 0.80 | 0.87 |
| As6–O23 | 1.672 | 1 | 1.390 | 0.80 | 0.87 |
| Al3–O3 | 1.733 | 1 | 0.648 | 0.75 | 0.99 |
| Al1–O13 | 1.734 | 1 | 0.646 | 0.75 | 0.99 |
| Al2–O11 | 1.734 | 1 | 0.647 | 0.75 | 0.99 |
| Al5–O33 | 1.734 | 1 | 0.646 | 0.75 | 0.99 |
| Al8–O21 | 1.734 | 1 | 0.647 | 0.75 | 0.99 |
| Al4–O1 | 1.735 | 1 | 0.646 | 0.75 | 0.99 |
| Al6–O31 | 1.735 | 1 | 0.646 | 0.75 | 0.99 |
| Al7–O23 | 1.735 | 1 | 0.646 | 0.75 | 0.99 |
| Al2–O26 | 1.740 | 1 | 0.668 | 0.75 | 0.99 |
| Al3–O39 | 1.740 | 1 | 0.667 | 0.75 | 0.99 |
| Al6–O6 | 1.740 | 1 | 0.667 | 0.75 | 0.99 |
| Al1–O8 | 1.741 | 1 | 0.667 | 0.75 | 0.99 |
| Al1–O29 | 1.741 | 1 | 0.667 | 0.75 | 0.99 |
| Al2–O5 | 1.741 | 1 | 0.667 | 0.75 | 0.99 |
| Al3–O18 | 1.741 | 1 | 0.666 | 0.75 | 0.99 |
| Al4–O36 | 1.741 | 1 | 0.666 | 0.75 | 0.99 |
| Al4–O15 | 1.741 | 1 | 0.666 | 0.75 | 0.99 |
| Al5–O9 | 1.741 | 1 | 0.667 | 0.75 | 0.99 |
| Al5–O27 | 1.741 | 1 | 0.667 | 0.75 | 0.99 |
| Al6–O24 | 1.741 | 1 | 0.667 | 0.75 | 0.99 |
| Al7–O19 | 1.741 | 1 | 0.667 | 0.75 | 0.99 |
| Al7–O37 | 1.741 | 1 | 0.667 | 0.75 | 0.99 |
| Al8–O34 | 1.741 | 1 | 0.667 | 0.75 | 0.99 |
| Al8–O16 | 1.741 | 1 | 0.666 | 0.75 | 0.99 |
| Al1–O7 | 1.742 | 1 | 0.666 | 0.75 | 0.99 |
| Al2–O4 | 1.742 | 1 | 0.666 | 0.75 | 0.99 |
| Al3–O17 | 1.742 | 1 | 0.665 | 0.75 | 0.99 |
| Al4–O14 | 1.742 | 1 | 0.666 | 0.75 | 0.99 |
| Al5–O28 | 1.742 | 1 | 0.666 | 0.75 | 0.99 |
| Al8–O35 | 1.742 | 1 | 0.666 | 0.75 | 0.99 |
| Al7–O38 | 1.743 | 1 | 0.664 | 0.75 | 0.99 |
| Al6–O25 | 1.744 | 1 | 0.664 | 0.75 | 0.99 |
| Xe5–O4 | 3.688 | 1 | 0.033 | 2.07 | 1.62 |
| Xe8–O17 | 3.691 | 1 | 0.033 | 2.07 | 1.62 |
| Xe2–O4 | 3.693 | 1 | 0.033 | 2.07 | 1.62 |
| Xe7–O14 | 3.698 | 1 | 0.033 | 2.07 | 1.63 |
| Xe8–O34 | 3.700 | 1 | 0.033 | 2.07 | 1.63 |
| Xe7–O38 | 3.701 | 1 | 0.033 | 2.07 | 1.63 |
| Xe7–O37 | 3.703 | 1 | 0.033 | 2.07 | 1.63 |
| Xe2–O5 | 3.709 | 1 | 0.032 | 2.08 | 1.63 |
| Xe5–O5 | 3.711 | 1 | 0.032 | 2.08 | 1.63 |
| Xe8–O18 | 3.711 | 1 | 0.032 | 2.08 | 1.63 |
| Xe8–O35 | 3.712 | 1 | 0.032 | 2.08 | 1.63 |
| Xe6–O28 | 3.714 | 1 | 0.032 | 2.08 | 1.63 |
| Xe6–O29 | 3.716 | 1 | 0.032 | 2.08 | 1.64 |
| Xe6–O7 | 3.718 | 1 | 0.032 | 2.08 | 1.64 |
| Xe3–O28 | 3.719 | 1 | 0.032 | 2.08 | 1.64 |
| Xe7–O15 | 3.719 | 1 | 0.032 | 2.08 | 1.64 |
| Xe8–O36 | 3.725 | 1 | 0.031 | 2.09 | 1.64 |
| Xe7–O16 | 3.728 | 1 | 0.031 | 2.09 | 1.64 |
| Xe6–O27 | 3.729 | 1 | 0.031 | 2.09 | 1.64 |
| Xe7–O39 | 3.733 | 1 | 0.031 | 2.09 | 1.64 |
| Xe3–O27 | 3.734 | 1 | 0.031 | 2.09 | 1.64 |
| Xe8–O19 | 3.734 | 1 | 0.031 | 2.09 | 1.64 |
| Xe2–O6 | 3.743 | 1 | 0.030 | 2.10 | 1.65 |
| Xe7–O16 | 3.756 | 1 | 0.029 | 2.10 | 1.65 |
| Xe8–O36 | 3.756 | 1 | 0.029 | 2.10 | 1.65 |
| Xe2–O6 | 3.757 | 1 | 0.029 | 2.10 | 1.65 |
| Xe8–O19 | 3.758 | 1 | 0.029 | 2.10 | 1.65 |
| Xe7–O35 | 3.763 | 1 | 0.029 | 2.11 | 1.66 |
| Xe7–O39 | 3.765 | 1 | 0.029 | 2.11 | 1.66 |
| Xe8–O38 | 3.766 | 1 | 0.029 | 2.11 | 1.66 |
| Xe8–O15 | 3.768 | 1 | 0.029 | 2.11 | 1.66 |
| Xe7–O18 | 3.777 | 1 | 0.028 | 2.12 | 1.66 |
| Xe7–O34 | 3.780 | 1 | 0.028 | 2.12 | 1.66 |
| Xe7–O17 | 3.784 | 1 | 0.028 | 2.12 | 1.66 |
| Xe8–O14 | 3.784 | 1 | 0.028 | 2.12 | 1.66 |
| Xe8–O37 | 3.792 | 1 | 0.028 | 2.12 | 1.67 |
| Xe8–O20 | 4.201 | 1 | 0.010 | 2.48 | 1.72 |
| Xe7–O12 | 4.204 | 1 | 0.010 | 2.44 | 1.77 |
| Xe7–O40 | 4.205 | 1 | 0.009 | 2.48 | 1.72 |
| Xe8–O32 | 4.205 | 1 | 0.010 | 2.44 | 1.77 |
| Xe1–Xe6 | 4.225 | 1 | 0.030 | 2.11 | 2.11 |
| Xe1–Xe5 | 4.250 | 1 | 0.029 | 2.12 | 2.12 |
| Xe2–Xe4 | 4.262 | 1 | 0.028 | 2.13 | 2.13 |
| Xe2–Xe4 | 4.265 | 1 | 0.028 | 2.13 | 2.13 |
| Xe4–Xe6 | 4.274 | 1 | 0.028 | 2.14 | 2.14 |
| Xe3–Xe4 | 4.282 | 1 | 0.027 | 2.14 | 2.14 |
| Xe1–Xe5 | 4.283 | 1 | 0.027 | 2.14 | 2.14 |
| Xe1–Xe2 | 4.299 | 1 | 0.026 | 2.15 | 2.15 |
| Xe4–Xe6 | 4.311 | 1 | 0.026 | 2.16 | 2.16 |
| Xe1–Xe3 | 4.378 | 1 | 0.023 | 2.19 | 2.19 |
| Xe1–Xe3 | 4.382 | 1 | 0.023 | 2.19 | 2.19 |
| Xe4–Xe5 | 4.405 | 1 | 0.022 | 2.20 | 2.20 |

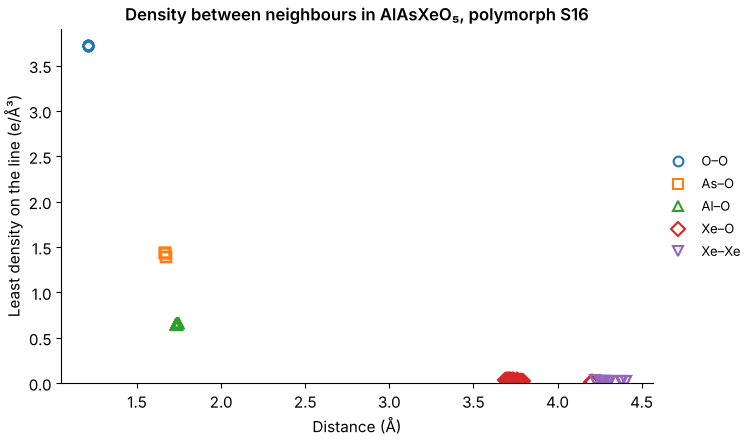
The least electron density on the straight line between each pair of neighbours, against their distance.

This is the density in e/Å³ along the densest contact of each pair of elements, against the share of the way from the first atom to the second.

| Share | O–O, 1.21 Å | As–O, 1.67 Å | Al–O, 1.74 Å | Xe–O, 3.69 Å | Xe–Xe, 4.23 Å |
| --- | --- | --- | --- | --- | --- |
| 0.15 | 15.2 | 75 | 27.6 | 7.16 | 3.71 |
| 0.20 | 7.17 | 36 | 11.9 | 1.96 | 1.26 |
| 0.25 | 5.59 | 14.9 | 4.86 | 0.978 | 0.646 |
| 0.30 | 4.91 | 6.18 | 2.05 | 0.552 | 0.323 |
| 0.35 | 4.4 | 2.94 | 1.02 | 0.298 | 0.155 |
| 0.40 | 4.03 | 1.8 | 0.702 | 0.157 | 0.0743 |
| 0.45 | 3.8 | 1.47 | 0.683 | 0.082 | 0.0397 |
| 0.50 | 3.72 | 1.46 | 0.82 | 0.0462 | 0.0302 |
| 0.55 | 3.8 | 1.63 | 1.08 | 0.0337 | 0.0397 |
| 0.60 | 4.03 | 1.98 | 1.49 | 0.0398 | 0.0744 |
| 0.65 | 4.4 | 2.46 | 2.08 | 0.0721 | 0.155 |
| 0.70 | 4.91 | 3.17 | 2.94 | 0.161 | 0.323 |
| 0.75 | 5.59 | 4.12 | 4.1 | 0.382 | 0.646 |
| 0.80 | 7.16 | 5.29 | 5.55 | 0.957 | 1.26 |
| 0.85 | 15.2 | 7.22 | 7.52 | 2.39 | 3.71 |

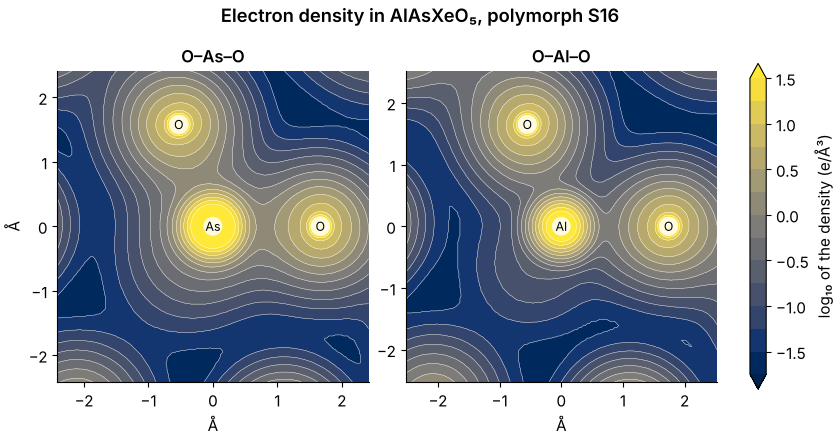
The density of all electrons in planes through O–As–O and O–Al–O, with contours a quarter of a decade apart. Atoms within 0.35 Å of a plane are labelled.

The electron localisation function, ELF, is near 1 where electrons pair, 0.5 in a uniform gas, and near 0 between closed shells. It was found from the smooth valence orbitals, as the mean of the two spins', on a grid of 36×60×150 points, so it is only qualitative near a nucleus, and means nothing inside the cores. These are its values along the same lines.

| Share | O–O | As–O | Al–O | Xe–O | Xe–Xe |
| --- | --- | --- | --- | --- | --- |
| 0.25 | 0.48 | 0.42 | 0.17 | 0.90 | 0.89 |
| 0.30 | 0.59 | 0.53 | 0.37 | 0.89 | 0.85 |
| 0.35 | 0.69 | 0.63 | 0.56 | 0.84 | 0.74 |
| 0.40 | 0.76 | 0.71 | 0.68 | 0.74 | 0.41 |
| 0.45 | 0.81 | 0.75 | 0.76 | 0.43 | 0.06 |
| 0.50 | 0.82 | 0.77 | 0.81 | 0.08 | 0.02 |
| 0.55 | 0.80 | 0.78 | 0.84 | 0.02 | 0.06 |
| 0.60 | 0.76 | 0.80 | 0.86 | 0.03 | 0.41 |
| 0.65 | 0.69 | 0.79 | 0.86 | 0.19 | 0.74 |
| 0.70 | 0.59 | 0.76 | 0.84 | 0.57 | 0.85 |
| 0.75 | 0.48 | 0.68 | 0.80 | 0.76 | 0.89 |

| Pair | Mean ELF where the density is least |
| --- | --- |
| O–O | 0.82 |
| As–O | 0.75 |
| Al–O | 0.72 |
| Xe–O | 0.01 |
| Xe–Xe | 0.02 |

Only the outer shell of Al counts in this ELF, which raises it beside that element even where a bond is ionic. A high value there doesn't show covalent bonding.

Its maxima above 0.6 that lie over 0.45 Å from every nucleus mark bonding pairs, lone pairs, or the closed outer shell of an anion or a cation. One this close to a heavy atom can lie inside its core. In a void with almost no density the function is unreliable. Those over 0.5 Å beyond the nearest atom's covalent radius aren't listed. This is the highest beside each site.

| Nearest site | ELF | Fractional position | Distance (Å) | Next nearest | Its distance (Å) |
| --- | --- | --- | --- | --- | --- |
| Xe3 | 0.90 | 0.806 0.500 0.607 | 0.97 | O28 | 3.11 |
| Xe5 | 0.90 | 0.833 0.467 0.907 | 0.94 | O24 | 3.06 |
| Xe2 | 0.90 | 0.333 0.883 0.867 | 0.96 | O4 | 3.31 |
| Xe1 | 0.90 | 0.167 0.267 0.760 | 0.96 | Xe6 | 3.94 |
| Xe6 | 0.90 | 0.361 0.983 0.607 | 0.94 | O7 | 2.92 |
| Xe4 | 0.90 | 0.972 0.800 0.747 | 0.94 | Xe6 | 3.84 |
| Xe8 | 0.90 | 0.944 0.567 0.260 | 0.95 | O15 | 3.14 |
| Xe7 | 0.90 | 0.306 0.100 0.260 | 0.96 | O34 | 3.17 |
| O12 | 0.90 | 0.361 0.050 0.413 | 0.57 | O30 | 1.60 |
| O32 | 0.90 | 0.861 0.550 0.413 | 0.57 | O10 | 1.60 |
| O30 | 0.90 | 0.361 0.967 0.487 | 0.57 | O12 | 1.59 |
| O10 | 0.90 | 0.861 0.467 0.487 | 0.57 | O32 | 1.59 |
| O2 | 0.90 | 0.278 0.950 0.027 | 0.60 | O40 | 1.65 |
| O22 | 0.90 | 0.861 0.533 0.027 | 0.60 | O20 | 1.66 |
| O20 | 0.90 | 0.778 0.450 0.107 | 0.62 | O22 | 1.68 |
| O40 | 0.90 | 0.361 0.033 0.107 | 0.62 | O2 | 1.68 |
| O7 | 0.88 | 0.556 0.750 0.567 | 0.62 | As1 | 1.92 |
| O9 | 0.88 | 0.306 0.517 0.567 | 0.62 | As1 | 1.94 |
| O27 | 0.88 | 0.056 0.250 0.567 | 0.63 | As5 | 1.92 |
| O29 | 0.88 | 0.806 0.017 0.567 | 0.63 | As5 | 1.95 |
| O28 | 0.88 | 0.583 0.250 0.567 | 0.63 | As5 | 1.89 |
| O8 | 0.88 | 0.083 0.750 0.567 | 0.63 | As1 | 1.89 |
| O36 | 0.88 | 0.306 0.500 0.333 | 0.64 | As8 | 1.96 |
| O35 | 0.88 | 0.556 0.267 0.333 | 0.64 | As8 | 1.93 |
| O39 | 0.88 | 0.806 0.000 0.180 | 0.58 | As7 | 1.91 |
| O19 | 0.88 | 0.306 0.500 0.180 | 0.58 | As3 | 1.91 |
| O16 | 0.88 | 0.806 0.000 0.333 | 0.64 | As4 | 1.96 |
| O15 | 0.88 | 0.056 0.767 0.333 | 0.64 | As4 | 1.93 |
| O37 | 0.88 | 0.056 0.250 0.180 | 0.58 | As7 | 1.93 |
| O14 | 0.88 | 0.583 0.750 0.333 | 0.64 | As4 | 1.96 |
| O17 | 0.88 | 0.583 0.717 0.180 | 0.60 | As3 | 1.92 |
| O34 | 0.88 | 0.083 0.250 0.333 | 0.64 | As8 | 1.96 |
| O38 | 0.88 | 0.556 0.217 0.180 | 0.61 | As7 | 1.94 |
| O18 | 0.88 | 0.083 0.733 0.180 | 0.57 | As3 | 1.89 |
| O4 | 0.88 | 0.556 0.767 0.953 | 0.59 | As2 | 1.92 |
| O5 | 0.88 | 0.083 0.767 0.953 | 0.59 | As2 | 1.90 |
| O26 | 0.88 | 0.278 0.483 0.953 | 0.58 | As6 | 1.91 |
| O6 | 0.88 | 0.778 0.983 0.953 | 0.59 | As2 | 1.91 |
| O24 | 0.88 | 0.056 0.267 0.953 | 0.59 | As6 | 1.92 |
| O25 | 0.88 | 0.528 0.217 0.953 | 0.60 | As6 | 1.88 |
| O31 | 0.86 | 0.722 0.133 0.060 | 0.62 | Al6 | 1.66 |
| O11 | 0.86 | 0.417 0.633 0.060 | 0.60 | Al2 | 1.64 |
| O1 | 0.86 | 0.417 0.650 0.447 | 0.62 | Al4 | 1.71 |
| O33 | 0.86 | 0.417 0.367 0.453 | 0.62 | Al5 | 1.72 |
| O23 | 0.86 | 0.417 0.350 0.073 | 0.62 | Al7 | 1.61 |
| O21 | 0.86 | 0.722 0.150 0.447 | 0.58 | Al8 | 1.70 |
| O13 | 0.86 | 0.917 0.867 0.453 | 0.63 | Al1 | 1.72 |
| O3 | 0.86 | 0.917 0.850 0.073 | 0.63 | Al3 | 1.61 |

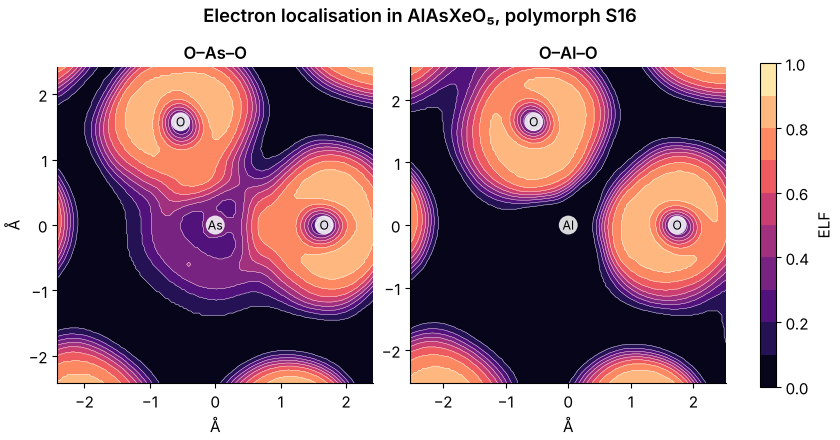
The electron localisation function of the valence electrons in planes through O–As–O and O–Al–O. Atoms within 0.35 Å of a plane are labelled, and values inside their cores mean nothing. Any specks or ragged edges where the density is low are numerical noise.

VASP averages an electron's electrostatic energy in the smooth density over a small sphere round each nucleus. Between atoms of one element, a lower energy tends to bind the core electrons more tightly. It isn't a core level, which also feels exchange and correlation, and the true shape of the atom's own shells inside its sphere. So calculated core levels can split by more or less. These are VASP's values in eV, with the atoms in order of atomic number.

```
 average (electrostatic) potential at core
       1-124.5755       2-128.0581       3-124.5718       4-124.4738       5-124.4701
       6-124.4720       7-124.4717       8-124.4695       9-124.4713      10-128.0595
      11-124.5740      12-128.0579      13-124.5709      14-124.4756      15-124.4745
      16-124.4725      17-124.4757      18-124.4719      19-124.4715      20-128.0595
      21-124.5700      22-128.0596      23-124.5744      24-124.4714      25-124.4793
      26-124.4710      27-124.4708      28-124.4747      29-124.4711      30-128.0583
      31-124.5731      32-128.0592      33-124.5742      34-124.4706      35-124.4733
      36-124.4727      37-124.4682      38-124.4740      39-124.4713      40-128.0583
      41 -82.3740      42 -82.3713      43 -82.3741      44 -82.3792      45 -82.3751
      46 -82.3794      47 -82.3766      48 -82.3725      49 -43.8071      50 -43.8068
      51 -43.8077      52 -43.8081      53 -43.8070      54 -43.8088      55 -43.8062
      56 -43.8071      57 -60.2628      58 -60.2496      59 -60.2572      60 -60.2628
      61 -60.2536      62 -60.2461      63 -60.2428      64 -60.2416
```

| Site | Energy at the core (eV) | Below the element's mean (eV) | Madelung potential of the Bader charges (V) | Of the nominal charges (V) |
| --- | --- | --- | --- | --- |
| Al1 | -82.374 | 0.00 | -26.75 | -46.78 |
| Al2 | -82.371 | 0.00 | -26.76 | -46.65 |
| Al3 | -82.374 | 0.00 | -26.75 | -69.84 |
| Al4 | -82.379 | 0.00 | -26.73 | -69.87 |
| Al5 | -82.375 | 0.00 | -26.75 | -46.73 |
| Al6 | -82.379 | 0.00 | -26.73 | -46.69 |
| Al7 | -82.377 | 0.00 | -26.73 | -69.85 |
| Al8 | -82.373 | 0.00 | -26.75 | -69.85 |
| As1 | -43.807 | 0.00 | -31.84 | -63.23 |
| As2 | -43.807 | 0.00 | -31.89 | -62.99 |
| As3 | -43.808 | 0.00 | -31.86 | -86.58 |
| As4 | -43.808 | 0.00 | -31.86 | -86.60 |
| As5 | -43.807 | 0.00 | -31.88 | -63.06 |
| As6 | -43.809 | 0.00 | -31.84 | -63.05 |
| As7 | -43.806 | 0.00 | -31.85 | -86.58 |
| As8 | -43.807 | 0.00 | -31.86 | -86.59 |
| Xe1 | -60.263 | +0.01 | – | +40.66 |
| Xe2 | -60.250 | 0.00 | -2.88 | +21.38 |
| Xe3 | -60.257 | +0.01 | -2.90 | +21.84 |
| Xe4 | -60.263 | +0.01 | – | +40.70 |
| Xe5 | -60.254 | 0.00 | -2.89 | +21.73 |
| Xe6 | -60.246 | -0.01 | -2.88 | +20.96 |
| Xe7 | -60.243 | -0.01 | -2.94 | -44.39 |
| Xe8 | -60.242 | -0.01 | -2.95 | -44.40 |
| O1 | -124.576 | -0.63 | +24.38 | +2.52 |
| O2 | -128.058 | +2.85 | +2.46 | -21.07 |
| O3 | -124.572 | -0.64 | +24.40 | +2.65 |
| O4 | -124.474 | -0.74 | +21.33 | +28.89 |
| O5 | -124.470 | -0.74 | +21.35 | +28.72 |
| O6 | -124.472 | -0.74 | +21.39 | +28.57 |
| O7 | -124.472 | -0.74 | +21.31 | +28.51 |
| O8 | -124.469 | -0.74 | +21.32 | +28.43 |
| O9 | -124.471 | -0.74 | +21.32 | +28.45 |
| O10 | -128.060 | +2.85 | +2.46 | -21.23 |
| O11 | -124.574 | -0.64 | +24.39 | +2.02 |
| O12 | -128.058 | +2.85 | +2.46 | -29.38 |
| O13 | -124.571 | -0.64 | +24.39 | +1.94 |
| O14 | -124.476 | -0.73 | +21.33 | -2.81 |
| O15 | -124.475 | -0.74 | +21.34 | -2.82 |
| O16 | -124.472 | -0.74 | +21.35 | -2.80 |
| O17 | -124.476 | -0.73 | +21.30 | -2.78 |
| O18 | -124.472 | -0.74 | +21.33 | -2.81 |
| O19 | -124.472 | -0.74 | +21.36 | -2.81 |
| O20 | -128.060 | +2.85 | +2.46 | -29.40 |
| O21 | -124.570 | -0.64 | +24.39 | +2.60 |
| O22 | -128.060 | +2.85 | +2.46 | -21.17 |
| O23 | -124.574 | -0.64 | +24.39 | +2.61 |
| O24 | -124.471 | -0.74 | +21.34 | +28.50 |
| O25 | -124.479 | -0.73 | +21.27 | +28.81 |
| O26 | -124.471 | -0.74 | +21.36 | +28.55 |
| O27 | -124.471 | -0.74 | +21.34 | +28.63 |
| O28 | -124.475 | -0.74 | +21.34 | +28.70 |
| O29 | -124.471 | -0.74 | +21.36 | +28.60 |
| O30 | -128.058 | +2.85 | +2.46 | -21.09 |
| O31 | -124.573 | -0.64 | +24.39 | +2.01 |
| O32 | -128.059 | +2.85 | +2.46 | -29.44 |
| O33 | -124.574 | -0.64 | +24.38 | +1.97 |
| O34 | -124.471 | -0.74 | +21.34 | -2.80 |
| O35 | -124.473 | -0.74 | +21.32 | -2.79 |
| O36 | -124.473 | -0.74 | +21.34 | -2.82 |
| O37 | -124.468 | -0.74 | +21.35 | -2.83 |
| O38 | -124.474 | -0.74 | +21.28 | -2.81 |
| O39 | -124.471 | -0.74 | +21.37 | -2.80 |
| O40 | -128.058 | +2.85 | +2.46 | -29.36 |

The Madelung potentials are Ewald sums over point charges at the other nuclei. A higher one binds electrons more tightly, but it leaves out the atom's own charge and the shapes of its neighbours, so it need not follow small shifts. Their energy, E = ½ Σ qV, is -17.81 eV per atom with the Bader charges and -35.05 with the nominal ones.

## Elastic constants of AlAsXeO5, polymorph S16

The elastic tensor says how hard the crystal is to deform in each way, and so whether it is mechanically stable, how stiff a polycrystal or a film of it would be, and how fast sound travels in it. It is found here by straining the cell a little, relaxing the atoms and reading the stress.

### The set-up

The calculations are in VASP, with the projector augmented-wave method, plane waves up to 600 eV and r²SCAN+rVV10. The cell has 64 atoms, and its k-mesh is 3×2×1, centred on Γ. There is no spin–orbit coupling. Every distorted cell keeps that mesh and the same Fourier grids, of which the finer is 120×192×512, so that the errors of the grids cancel between cells. VASP calculates one fixed geometry at a time, which is called a point, and a quasi-Newton optimiser outside it moves the atoms between points, with a first guess at the curvatures that it corrects as it goes. The spins are in the lowest collinear order that was found for this structure. The cell's moment is 0.00 μB, and the moments within the atoms' spheres are 0.00, 0.58, 0.00, 0.00, 0.00, 0.00, 0.00, 0.00, 0.00, 0.58, 0.00, -0.58, 0.00, 0.00, 0.00, 0.00, 0.00, 0.00, 0.00, -0.58, 0.00, -0.58, 0.00, 0.00, 0.00, 0.00, 0.00, 0.00, 0.00, -0.58, 0.00, 0.58, 0.00, 0.00, 0.00, 0.00, 0.00, 0.00, 0.00, 0.58 μB on O.

These settings move the minimum a little, so the cell was relaxed again, from where an earlier relaxation had ended, and then the atoms alone. The points' volumes were 1333.00, 1318.04, 1331.56, 1331.56, 1331.56, 1331.56, 1331.56, 1331.56 and 1331.56 Å³. A soft crystal's stress depends strongly on where its atoms sit, so the limit on forces is 3 meV/Å, or 6 after eight points. VASP's input for the last of these points was:

```
ENCUT = 600
PREC = Normal
LASPH = True
GGA_COMPAT = False
LMAXMIX = 6
LREAL = False
ISIF = 2
ALGO = Normal
EDIFF = 3.2e-06
NELM = 55
NELMIN = 14
NBANDS = 282
ISMEAR = 0
SIGMA = 0.03
NGXF = 120
NGYF = 192
NGZF = 512
NGX = 36
NGY = 60
NGZ = 160
AMIX = 0.2
AMIX_MAG = 0.6
BMIX_MAG = 0.3
AMIN = 0.03
ISPIN = 2
MAGMOM = 0.0 0.861 0.0 0.0 0.0 0.0 0.0 0.0 0.0 0.861 0.0 -0.861 0.0 0.0 0.0 0.0 0.0 0.0 0.0 -0.861 0.0 -0.861 0.0 0.0 0.0 0.0 0.0 0.0 0.0 -0.861 0.0 0.86 0.0 0.0 0.0 0.0 0.0 0.0 0.0 0.861 0.0 0.0 0.0 0.0 0.0 0.0 0.0 0.0 0.0 0.0 0.0 0.0 0.0 0.0 0.0 0.0 0.0 0.0 0.0 0.0 0.0 0.0 0.0 0.0
METAGGA = R2SCAN
LUSE_VDW = True
IVDW_NL = 2
BPARAM = 11.95
CPARAM = 0.0093
```

At the first point the electrons settled in these cycles, whose columns are the step, the energy in eV, its change, the change of the band energy, the number of evaluations, and the residuals of the orbitals and of the density:

```
DAV:   1     0.120083455581E+05    0.12008E+05   -0.12996E+05  7984   0.465E+03
DAV:   2     0.305781873110E+04   -0.89505E+04   -0.83947E+04  4664   0.138E+03
DAV:   3    -0.259202818295E+03   -0.33170E+04   -0.30757E+04  6776   0.470E+02
DAV:   4    -0.830478012481E+03   -0.57128E+03   -0.56268E+03  6752   0.215E+02
DAV:   5    -0.856364192515E+03   -0.25886E+02   -0.25484E+02  6400   0.549E+01
DAV:   6    -0.857475755268E+03   -0.11116E+01   -0.11051E+01  6968   0.101E+01    0.503E+01
DAV:   7    -0.703336063697E+03    0.15414E+03   -0.30616E+01  7680   0.314E+01    0.345E+01
DAV:   8    -0.689224509048E+03    0.14112E+02   -0.13438E+02  7928   0.482E+01    0.173E+01
DAV:   9    -0.689086504230E+03    0.13800E+00   -0.10815E+01  7024   0.133E+01    0.121E+01
DAV:  10    -0.689156861571E+03   -0.70357E-01   -0.14364E+00  7488   0.669E+00    0.694E+00
DAV:  11    -0.689423174632E+03   -0.26631E+00   -0.96215E-01  6032   0.409E+00    0.129E+00
DAV:  12    -0.689442195808E+03   -0.19021E-01   -0.12792E-01  6232   0.143E+00    0.728E-01
DAV:  13    -0.689444085498E+03   -0.18897E-02   -0.30249E-02  7264   0.710E-01    0.338E-01
DAV:  14    -0.689445433497E+03   -0.13480E-02   -0.81379E-03  7200   0.341E-01    0.207E-01
DAV:  15    -0.689446579065E+03   -0.11456E-02   -0.32503E-03  6272   0.238E-01    0.846E-02
DAV:  16    -0.689446588036E+03   -0.89712E-05   -0.60275E-04  7080   0.113E-01    0.553E-02
DAV:  17    -0.689446554373E+03    0.33663E-04   -0.31802E-04  6312   0.738E-02    0.239E-02
DAV:  18    -0.689446520698E+03    0.33675E-04   -0.12206E-04  6032   0.373E-02    0.184E-02
DAV:  19    -0.689446443658E+03    0.77040E-04   -0.81669E-05  5744   0.334E-02    0.152E-02
DAV:  20    -0.689446376549E+03    0.67109E-04   -0.12585E-04  6560   0.464E-02    0.116E-02
DAV:  21    -0.689446371428E+03    0.51209E-05   -0.85193E-05  6184   0.231E-02    0.984E-03
DAV:  22    -0.689446365633E+03    0.57949E-05   -0.99845E-06  4104   0.205E-02    0.560E-03
DAV:  23    -0.689446366284E+03   -0.65107E-06   -0.19492E-05  5008   0.136E-02
```

For each point the next listing has VASP's last cycle, its energy in eV and its stress, and then the largest force. The stress is in kbar, in the order xx, yy, zz, xy, yz, zx, and is positive in compression. Below, stresses are multiplied by −0.1, to be in GPa and positive in tension, and are put in the order xx, yy, zz, yz, xz, xy.

```
point 1
DAV:  23    -0.689446366284E+03   -0.65107E-06   -0.19492E-05  5008   0.136E-02
   1 F= -.68944637E+03 E0= -.68944637E+03  d E =-.491544E-20  mag=    -0.0000
  in kB      -1.27700    -1.35890    -1.35216     0.00250     0.03320    -0.01977
  largest force 3.9 meV/Å
point 2
DAV:  17    -0.689441738549E+03    0.14307E-05   -0.24122E-05  5008   0.197E-02
   1 F= -.68944174E+03 E0= -.68944174E+03  d E =-.620518E-40  mag=     0.0000
  in kB       1.14421     1.07537     0.45952    -0.00097     0.03487    -0.01893
  largest force 24.7 meV/Å
point 3
DAV:  15    -0.689446403365E+03    0.17888E-05   -0.51681E-06  3704   0.964E-03
   1 F= -.68944640E+03 E0= -.68944640E+03  d E =-.132000E-37  mag=    -0.0000
  in kB      -1.16511    -1.16548    -1.19085     0.00076     0.03017    -0.00700
  largest force 2.4 meV/Å
point 4
DAV:   5    -0.689446402204E+03   -0.10333E-06   -0.73280E-07  2800   0.425E-03
   1 F= -.68944640E+03 E0= -.68944640E+03  d E =-.687916E-36  mag=    -0.0000
  in kB      -1.20769    -1.20807    -1.22222     0.00084     0.03047    -0.00729
  largest force 3.6 meV/Å
point 5
DAV:   7    -0.689446423009E+03   -0.10795E-05   -0.66879E-06  3904   0.944E-03
   1 F= -.68944642E+03 E0= -.68944642E+03  d E =-.220794E-33  mag=     0.0000
  in kB      -1.18663    -1.19686    -1.17994    -0.00390     0.03460    -0.00950
  largest force 2.5 meV/Å
point 6
DAV:  10    -0.689445969473E+03   -0.16490E-06   -0.37312E-06  3576   0.112E-02
   1 F= -.68944597E+03 E0= -.68944597E+03  d E =-.840847E-11  mag=     0.0000
  in kB      -1.13291    -1.13195    -1.04770    -0.01531     0.07758    -0.02058
  largest force 15.8 meV/Å
point 7
DAV:   8    -0.689446428879E+03   -0.21267E-05   -0.16716E-05  5296   0.251E-02
   1 F= -.68944643E+03 E0= -.68944643E+03  d E =-.296210E-34  mag=     0.0000
  in kB      -1.16135    -1.13967    -1.11901    -0.00202     0.06648    -0.01526
  largest force 4.9 meV/Å
point 8
DAV:  14    -0.689446445442E+03    0.47774E-07   -0.11243E-07  2656   0.217E-03
   1 F= -.68944645E+03 E0= -.68944645E+03  d E =-.306812E-32  mag=     0.0000
  in kB      -1.21210    -1.19496    -1.18356    -0.00094     0.06756    -0.01714
  largest force 2.4 meV/Å
point 9
DAV:  14    -0.689446445458E+03    0.99317E-08   -0.15279E-08  2368   0.533E-04
   1 F= -.68944645E+03 E0= -.68944645E+03  d E =-.163592E-31  mag=     0.0000
  in kB      -1.21086    -1.19381    -1.18199    -0.00098     0.06759    -0.01716
  largest force 2.2 meV/Å
```

The last point's cell, and its atoms' positions in Å and forces in eV/Å, follow. The atoms are in the order 40 O, 8 Al, 8 As and 8 Xe.

```
  volume of cell :     1331.56
      direct lattice vectors                 reciprocal lattice vectors
     5.536954751  0.000512502  0.002169865     0.180604693  0.000014337 -0.000010100
    -0.000760539  9.588574605  0.011508418    -0.000009804  0.104290325  0.000385149
     0.001409888 -0.092623019 25.080410240    -0.000015621 -0.000047856  0.039871580

 POSITION                                       TOTAL-FORCE (eV/Angst)
 -----------------------------------------------------------------------------------
      1.76166      6.36282     11.34551         0.000177     -0.000276     -0.000664
      1.76646      9.55989      1.06395         0.000014      0.000165      0.001239
      4.53469      7.96133      1.61932        -0.000075      0.000328      0.000462
      3.18350      7.09096     24.44888         0.000148      0.000235      0.000622
      0.35273      7.08995     24.44762        -0.000308      0.000629      0.000784
      4.53692      9.43396     24.45237        -0.000074      0.000498      0.000265
      3.11367      7.14110     13.59671        -0.000279     -0.000557     -0.000327
      0.40742      7.14030     13.59555         0.000471     -0.000778     -0.000164
      1.76153      4.79762     13.59366         0.000248     -0.000157     -0.000173
      4.53013      4.76486     11.90756         0.000075     -0.000507     -0.000312
      1.76612      6.36369      1.70383         0.000012      0.000164      0.000857
      1.76250     -0.02833     10.69097        -0.000017     -0.000181      0.000384
      4.52965      7.96167     11.26134        -0.000029      0.000328     -0.000881
      3.17738      7.18318      9.01019         0.000118     -0.000291      0.000143
      0.34634      7.18225      9.00939         0.000276     -0.000219     -0.000857
      4.53067      9.52633      9.01317         0.000189     -0.000579      0.001110
      3.11795      7.14304      3.95492        -0.000565      0.000123      0.000589
      0.41206      7.14247      3.95392        -0.000318      0.000294      0.001190
      1.76561      4.79919      3.95174        -0.000138      0.001122     -0.000173
      4.53477      4.76475      2.26969         0.000045      0.000160     -0.000669
      4.53040      1.56909     11.34091         0.000260     -0.000775     -0.000562
      4.53533      4.76566      1.05966        -0.000013      0.000300      0.000348
      1.76655      3.16678      1.61237        -0.000350      0.000502     -0.000020
      0.41588      2.29601     24.44179        -0.000374      0.000806      0.000999
      3.12211      2.29638     24.44299        -0.000443      0.000718      0.000308
      1.76880      4.63943     24.44528        -0.000192      0.000087      0.000765
      0.34535      2.34686     13.58997         0.000239     -0.000733     -0.000590
      3.17617      2.34625     13.59111         0.000226     -0.000846     -0.000453
      4.53046      0.00363     13.58897         0.000096     -0.000523     -0.000802
      1.76194     -0.02956     11.90100         0.000106     -0.000595     -0.000377
      4.53508      1.56971      1.69920         0.000210      0.000215      0.000407
      4.53068      4.76628     10.69753        -0.000026     -0.000229      0.000483
      1.76180      3.16708     11.25452        -0.000162      0.000159     -0.000859
      0.40963      2.38836      9.00343        -0.000144     -0.000181      0.000182
      3.11549      2.38840      9.00462         0.000132     -0.000156     -0.000474
      1.76257      4.73175      9.00630         0.000114     -0.000924      0.000996
      0.34945      2.34890      3.94820        -0.000094     -0.000050      0.000308
      3.18047      2.34807      3.94913         0.000147      0.000463      0.001375
      4.53449      0.00519      3.94717         0.000145      0.000819     -0.000446
      1.76599      9.55886      2.27399         0.000002      0.000127     -0.001294
      4.52932      7.95875     12.99573        -0.000074     -0.000043      0.001133
      1.76814      6.27288     25.04980         0.000072      0.000078     -0.001139
      4.53374      7.96035      3.35369        -0.000004      0.000036     -0.000818
      1.76194      6.36516      9.61104         0.000102     -0.000039      0.000481
      1.76118      3.16417     12.98893        -0.000066      0.000156      0.001190
      4.53728      1.47891     25.04516        -0.000041     -0.000040     -0.001161
      1.76542      3.16579      3.34675         0.000015      0.000062     -0.000707
      4.53095      1.57116      9.60642         0.000061     -0.000286      0.000413
      1.76101      6.36046     13.01635         0.000033     -0.000347      0.002089
      4.53653      7.87091     25.02892        -0.000210      0.000224     -0.001752
      1.76535      6.36222      3.37474         0.000234      0.000413     -0.000829
      4.53017      7.96348      9.59051         0.000168     -0.000061     -0.000443
      4.52977      1.56653     13.01176         0.000022      0.000045      0.001712
      1.76863      3.07639     25.02194         0.000429      0.000298     -0.001610
      4.53406      1.56820      3.37011        -0.000582      0.000472     -0.000799
      1.76229      3.16892      9.58369         0.000209     -0.000293     -0.000500
      1.76961      3.11682     19.02482        -0.000279      0.000326      0.000447
      1.76644      9.48495     21.91347         0.000523     -0.000367     -0.002104
      4.53392      4.74593     16.14424        -0.000354      0.000497      0.001048
      4.53657      7.92149     19.03156        -0.000177     -0.000062      0.000013
      4.53611      4.69407     21.90517         0.000365     -0.000704     -0.001628
      1.76540     -0.04934     16.13388        -0.000384      0.000193      0.001408
      1.76339      9.56000      6.48606         0.000022     -0.000124      0.000084
      4.53216      4.76597      6.48176         0.000064     -0.000122     -0.000246
 -----------------------------------------------------------------------------------
    total drift:                               -0.005963     -0.001237     -0.055101
```

This is the unstrained structure of polymorph S16. Reduced by its symmetry, with the conventional cell in Å and degrees and one atom of each site, it is:

```
P1; a 5.537, b 9.589, c 25.081, α 90.1, β 90.0, γ 90.0
Al 0.818 0.165 0.482
Al 0.319 0.336 0.002
Al 0.819 0.169 0.867
Al 0.318 0.332 0.617
Al 0.318 0.665 0.482
Al 0.819 0.836 0.002
Al 0.319 0.669 0.867
Al 0.818 0.832 0.617
As 0.318 0.332 0.481
As 0.819 0.170 0.003
As 0.319 0.335 0.866
As 0.818 0.166 0.618
As 0.818 0.832 0.481
As 0.319 0.670 0.003
As 0.819 0.835 0.866
As 0.318 0.666 0.618
Xe 0.319 0.668 0.242
Xe 0.319 0.002 0.127
Xe 0.819 0.499 0.357
Xe 0.819 0.167 0.242
Xe 0.819 0.502 0.127
Xe 0.319 0.999 0.357
Xe 0.319 0.001 0.742
Xe 0.819 0.501 0.742
O 0.318 0.332 0.548
O 0.319 0.003 0.958
O 0.819 0.169 0.936
O 0.575 0.251 0.026
O 0.064 0.251 0.026
O 0.819 0.007 0.026
O 0.562 0.250 0.458
O 0.074 0.250 0.458
O 0.318 0.494 0.458
O 0.818 0.499 0.526
O 0.319 0.336 0.932
O 0.318 0.999 0.574
O 0.818 0.165 0.551
O 0.574 0.247 0.641
O 0.063 0.247 0.641
O 0.818 0.003 0.641
O 0.563 0.254 0.843
O 0.074 0.254 0.843
O 0.319 0.498 0.843
O 0.819 0.502 0.910
O 0.818 0.832 0.548
O 0.819 0.503 0.958
O 0.319 0.669 0.936
O 0.075 0.751 0.026
O 0.564 0.751 0.026
O 0.319 0.507 0.026
O 0.062 0.750 0.458
O 0.574 0.750 0.458
O 0.818 0.994 0.458
O 0.318 0.999 0.526
O 0.819 0.836 0.932
O 0.818 0.499 0.574
O 0.318 0.665 0.551
O 0.074 0.747 0.641
O 0.563 0.747 0.641
O 0.318 0.503 0.641
O 0.063 0.754 0.843
O 0.574 0.754 0.843
O 0.819 0.998 0.843
O 0.319 0.002 0.910
Al has 4 O at 1.73–1.74 Å; As has 4 O at 1.67 Å; O–O contacts of 1.21 Å.
```

Tensors and directions refer to the frame that has x along a, y along b and z along c. In it the conventional cell's vectors, in Å, are:

```
a = 5.5370 0.0005 0.0022
b = 0.0008 -9.5886 -0.0115
c = -0.0014 0.0926 -25.0804
```

### The strained cells

Hooke's law in Voigt's notation is σ = C ε, where the indices 1 to 6 stand for xx, yy, zz, yz, xz and xy, and a shear is the engineering strain, twice the tensor's entry. The symmetry of this cell leaves 21 independent constants. Each strain gives six stresses, and 6 strains fix them all. Each is taken with both signs, and half the difference of the two stresses is used, which cancels the stress at rest and the term of second order. In each run the first point has the atoms carried along by the strain, and the later ones relax them at a fixed cell. The last geometry is calculated again, from its own orbitals, since the stress settles later than the energy. The forces' change between such repeats is their noise, and can take them a little over the limit.

Strain 1 is ε₁ = 1%.

```
point 1
DAV:  23    -0.689372777675E+03   -0.17480E-05   -0.23195E-05  5096   0.146E-02
   1 F= -.68937278E+03 E0= -.68937278E+03  d E =-.120786E-36  mag=    -0.0000
  in kB     -18.61572    -6.29061    -3.42162     0.00006    -0.58204    -0.01775
  largest force 376.4 meV/Å
point 2
DAV:  13    -0.689399782735E+03    0.14688E-05   -0.55222E-06  3904   0.831E-03
   1 F= -.68939978E+03 E0= -.68939978E+03  d E =-.111654E-13  mag=     0.0000
  in kB     -12.37906    -6.89860    -1.64774    -0.00184    -0.08168    -0.01578
  largest force 35.4 meV/Å
point 3
DAV:   7    -0.689400194480E+03   -0.16846E-05   -0.52127E-06  4040   0.901E-03
   1 F= -.68940019E+03 E0= -.68940019E+03  d E =-.232047E-13  mag=    -0.0000
  in kB     -12.19249    -7.05802    -1.50236    -0.00327     0.16274    -0.01744
  largest force 5.9 meV/Å
point 4
DAV:   7    -0.689399813130E+03   -0.19939E-05   -0.11202E-05  4504   0.126E-02
   1 F= -.68939981E+03 E0= -.68939981E+03  d E =-.228990E-12  mag=     0.0000
  in kB     -12.20789    -7.14676    -1.61412    -0.00440     0.34195    -0.01635
  largest force 10.6 meV/Å
point 5
DAV:  14    -0.689400171346E+03   -0.13169E-07   -0.34173E-08  2440   0.102E-03
   1 F= -.68940017E+03 E0= -.68940017E+03  d E =-.236890E-41  mag=     0.0000
  in kB     -12.22935    -7.11048    -1.58762    -0.00381     0.20867    -0.01637
  largest force 3.6 meV/Å
point 6
DAV:  14    -0.689400208578E+03    0.18168E-07   -0.17276E-08  2356   0.532E-04
   1 F= -.68940021E+03 E0= -.68940021E+03  d E =-.515613E-37  mag=     0.0000
  in kB     -12.24492    -7.13343    -1.62746    -0.00344     0.18145    -0.01792
  largest force 3.1 meV/Å
point 7
DAV:  14    -0.689400220918E+03    0.44965E-08   -0.21809E-08  2488   0.755E-04
   1 F= -.68940022E+03 E0= -.68940022E+03  d E =-.574712E-34  mag=     0.0000
  in kB     -12.22814    -7.11892    -1.61783    -0.00244     0.11540    -0.02036
  largest force 1.9 meV/Å
point 8
DAV:  14    -0.689400220915E+03   -0.50932E-10   -0.38796E-09  2344   0.276E-04
   1 F= -.68940022E+03 E0= -.68940022E+03  d E =-.465842E-32  mag=     0.0000
  in kB     -12.22794    -7.11869    -1.61781    -0.00244     0.11536    -0.02035
  largest force 1.9 meV/Å
```

The last point's cell, positions and forces are:

```
  volume of cell :     1344.88
      direct lattice vectors                 reciprocal lattice vectors
     5.592324300  0.000512500  0.002169900     0.178816528  0.000014336 -0.000010100
    -0.000768100  9.588574600  0.011508400    -0.000009707  0.104290325  0.000385149
     0.001424000 -0.092623000 25.080410200    -0.000015466 -0.000047856  0.039871580

 POSITION                                       TOTAL-FORCE (eV/Angst)
 -----------------------------------------------------------------------------------
      1.78091      6.36799     11.34229         0.000212      0.000581      0.000555
      1.78222      9.55663      1.06468         0.000019     -0.000344      0.000251
      4.57823      7.95563      1.62240        -0.000312     -0.000699     -0.000397
      3.21763      7.08735     24.45917         0.000657     -0.000339     -0.000355
      0.34872      7.08495     24.45780         0.000055      0.001576      0.000163
      4.58078      9.43110     24.45765        -0.001183     -0.000063      0.000190
      3.14222      7.14413     13.58623        -0.000387     -0.000219      0.000196
      0.41859      7.14452     13.58533         0.000383     -0.000832      0.000099
      1.78030      4.79984     13.58792         0.000400      0.000143     -0.000011
      4.57724      4.76679     11.90765        -0.000041      0.000361     -0.000147
      1.78206      6.36983      1.70110         0.000459      0.000424      0.000171
      1.78200     -0.03319     10.69093        -0.000014     -0.000290      0.000031
      4.57708      7.95482     11.26362        -0.000080     -0.000525     -0.000073
      3.21596      7.17786      9.01980         0.000821      0.000462      0.000031
      0.34685      7.17729      9.01858        -0.000321      0.000914      0.000046
      4.57753      9.52264      9.01789        -0.000240      0.000007      0.000308
      3.14425      7.14558      3.94515        -0.001144      0.000260      0.000092
      0.42108      7.14835      3.94445        -0.000213     -0.001840     -0.000184
      1.78064      4.80211      3.94674         0.001142      0.000009     -0.000268
      4.57829      4.76853      2.27002        -0.000017      0.000287     -0.000170
      4.57741      1.57398     11.33758        -0.000011      0.000635      0.000649
      4.57870      4.76257      1.05999        -0.000057     -0.000315      0.000140
      1.78252      3.16106      1.61550         0.000344     -0.000667     -0.000408
      0.42441      2.29047     24.45207        -0.000265      0.001470      0.000063
      3.14790      2.29337     24.45327        -0.000992     -0.000352     -0.000163
      1.78394      4.63657     24.45076         0.001054     -0.000063      0.000197
      0.34564      2.35035     13.57942        -0.000096     -0.000838      0.000178
      3.21440      2.34986     13.58061         0.000648     -0.000382      0.000161
      4.57714      0.00584     13.58321        -0.000237      0.000110     -0.000032
      1.78146     -0.02781     11.90097        -0.000013      0.000401     -0.000328
      4.57863      1.57580      1.69643        -0.000519      0.000408      0.000173
      4.57778      4.76139     10.69761        -0.000043     -0.000320     -0.000070
      1.78131      3.16021     11.25677         0.000107     -0.000478      0.000073
      0.42087      2.38267      9.01287         0.000546      0.000968      0.000185
      3.14409      2.38391      9.01393        -0.000590      0.000391     -0.000052
      1.78143      4.72810      9.01108         0.000421     -0.000023      0.000227
      0.34568      2.35363      3.93850        -0.000201     -0.001792     -0.000090
      3.21480      2.35171      3.93952         0.000947      0.000342      0.000230
      4.57834      0.00809      3.94211        -0.001280      0.000021     -0.000271
      1.78185      9.56260      2.27472         0.000052      0.000229     -0.000310
      4.57657      7.95295     12.99863         0.000092      0.000256     -0.000726
      1.78358      6.27805     25.04648        -0.000427     -0.000421      0.000502
      4.57818      7.95515      3.35741         0.000430      0.000307     -0.000446
      1.78132      6.36953      9.60726        -0.000152     -0.000348      0.000348
      1.78040      3.15841     12.99178        -0.000137      0.000325     -0.000675
      4.58143      1.48403     25.04181         0.000454     -0.000283      0.000429
      1.78099      3.16061      3.35052        -0.000366      0.000347     -0.000386
      4.57821      1.57550      9.60256         0.000079     -0.000349      0.000322
      1.78047      6.36602     13.01263        -0.000417      0.000159     -0.000889
      4.57970      7.86484     25.03246         0.000974     -0.000041      0.000737
      1.78200      6.36833      3.37145        -0.000666      0.000158     -0.000320
      4.57738      7.95656      9.59331         0.000054      0.000011      0.000311
      4.57666      1.57203     13.00792         0.000116      0.000106     -0.000728
      1.78506      3.07030     25.02556        -0.000705      0.000046      0.000463
      4.57732      1.57430      3.36679         0.001020      0.000007     -0.000644
      1.78190      3.16200      9.58646        -0.000391      0.000048      0.000290
      1.78496      3.13411     19.02731        -0.000061      0.000319     -0.000037
      1.78467      9.48041     21.91793         0.000167     -0.000322      0.000726
      4.57830      4.74841     16.13816        -0.000103      0.000169     -0.000528
      4.58039      7.93464     19.03375         0.000007      0.000027     -0.000074
      4.58127      4.68792     21.91149         0.000039     -0.000376      0.000809
      1.78245     -0.04683     16.12948        -0.000085      0.000164     -0.000465
      1.78143      9.55896      6.48607         0.000117      0.000043     -0.000040
      4.57790      4.76500      6.48141        -0.000048      0.000033     -0.000058
 -----------------------------------------------------------------------------------
    total drift:                               -0.010031      0.005423     -0.059167
```

Strain 1 reversed is ε₁ = −1%.

```
point 1
DAV:  23    -0.689370246578E+03    0.20684E-05   -0.17236E-05  5072   0.147E-02
   1 F= -.68937025E+03 E0= -.68937025E+03  d E =-.913733E-37  mag=    -0.0000
  in kB      17.22043     4.32333     1.20930    -0.00186     0.77717    -0.01473
  largest force 404.7 meV/Å
point 2
DAV:  10    -0.689398820668E+03    0.30245E-05   -0.20745E-05  5008   0.181E-02
   1 F= -.68939882E+03 E0= -.68939882E+03  d E =-.144533E-15  mag=    -0.0000
  in kB      10.22073     4.71888    -0.90541    -0.00022     0.33262    -0.01432
  largest force 47.1 meV/Å
point 3
DAV:   9    -0.689399084384E+03   -0.15496E-06   -0.79674E-06  3840   0.941E-03
   1 F= -.68939908E+03 E0= -.68939908E+03  d E =-.817969E-33  mag=     0.0000
  in kB       9.97527     4.88647    -0.77698    -0.00465    -0.16512    -0.01167
  largest force 12.8 meV/Å
point 4
DAV:   7    -0.689399508858E+03   -0.16067E-05   -0.12424E-05  4464   0.118E-02
   1 F= -.68939951E+03 E0= -.68939951E+03  d E =-.258912E-32  mag=     0.0000
  in kB      10.01175     4.98193    -0.77850    -0.00389    -0.04778    -0.01078
  largest force 7.3 meV/Å
point 5
DAV:  14    -0.689397649551E+03   -0.78864E-07   -0.45454E-07  2752   0.371E-03
   1 F= -.68939765E+03 E0= -.68939765E+03  d E =-.121465E-31  mag=    -0.0000
  in kB      10.01028     5.24626    -0.85311    -0.00245     0.58414    -0.00923
  largest force 27.6 meV/Å
point 6
DAV:  14    -0.689399681643E+03   -0.14028E-07   -0.22618E-07  2736   0.285E-03
   1 F= -.68939968E+03 E0= -.68939968E+03  d E =-.349022E-31  mag=    -0.0000
  in kB      10.00265     5.01707    -0.80773    -0.00488     0.10693    -0.01025
  largest force 4.6 meV/Å
point 7
DAV:  14    -0.689399725788E+03    0.23014E-07   -0.34980E-08  2416   0.908E-04
   1 F= -.68939973E+03 E0= -.68939973E+03  d E =-.311758E-31  mag=    -0.0000
  in kB      10.00234     5.02371    -0.81148    -0.00517     0.09432    -0.00908
  largest force 3.7 meV/Å
point 8
DAV:  14    -0.689399756710E+03    0.58681E-07   -0.88778E-08  2512   0.132E-03
   1 F= -.68939976E+03 E0= -.68939976E+03  d E =-.155130E-31  mag=     0.0000
  in kB       9.99237     5.02479    -0.78708    -0.00647     0.09446    -0.00939
  largest force 2.7 meV/Å
point 9
DAV:  14    -0.689399756677E+03    0.64028E-09   -0.97993E-10  2356   0.204E-04
   1 F= -.68939976E+03 E0= -.68939976E+03  d E =-.152768E-31  mag=     0.0000
  in kB       9.99781     5.02998    -0.78209    -0.00647     0.09438    -0.00939
  largest force 2.7 meV/Å
```

The last point's cell, positions and forces are:

```
  volume of cell :     1318.25
      direct lattice vectors                 reciprocal lattice vectors
     5.481585300  0.000512500  0.002169900     0.182428980  0.000014337 -0.000010100
    -0.000752900  9.588574600  0.011508400    -0.000009903  0.104290325  0.000385149
     0.001395800 -0.092623000 25.080410200    -0.000015779 -0.000047856  0.039871580

 POSITION                                       TOTAL-FORCE (eV/Angst)
 -----------------------------------------------------------------------------------
      1.74491      6.33827     11.34886         0.000058      0.001268      0.000977
      1.74834      9.58417      1.06233        -0.000012     -0.000642      0.000752
      4.48883      7.98819      1.61625        -0.000026     -0.001034     -0.001243
      3.14596      7.11518     24.43943         0.000392      0.001202     -0.000571
      0.35345      7.11295     24.43827        -0.000675      0.001068     -0.000754
      4.49191      9.45636     24.44564         0.000070      0.001673     -0.000767
      3.08741      7.12116     13.60667        -0.000612     -0.000594      0.000159
      0.39821      7.11712     13.60564         0.000358     -0.000926      0.000139
      1.74639      4.77748     13.60030         0.000222     -0.001242      0.000768
      4.48570      4.74162     11.90752         0.000077      0.000999     -0.000687
      1.74809      6.37382      1.70707        -0.000091      0.001410      0.000029
      1.74510      9.54792     10.70239        -0.000009     -0.000210      0.000567
      4.48570      7.95269     11.25874         0.000013     -0.001523     -0.000148
      3.14112      7.17307      9.00110        -0.000171      0.000368      0.000214
      0.34856      7.17001      8.99987         0.000044      0.000107      0.000229
      4.48781      9.51360      9.00743         0.000184     -0.000237      0.000234
      3.09065      7.15671      3.96462        -0.000034     -0.000371      0.000007
      0.40143      7.15344      3.96355        -0.000115     -0.000675     -0.000015
      1.74888      4.81305      3.95825         0.000129      0.000367     -0.000548
      4.48893      4.77880      2.26834        -0.000014     -0.000167     -0.000555
      4.48610      1.54430     11.34420         0.000157      0.001142      0.001029
      4.48948      4.79012      1.05838         0.000004     -0.000645      0.000472
      1.74842      3.19367      1.60935        -0.000058     -0.001148     -0.001125
      0.40552      2.32074     24.43247         0.000492      0.000909     -0.000445
      3.09468      2.31905     24.43349        -0.000721      0.000732     -0.000680
      1.75149      4.66185     24.43878         0.000088      0.001631     -0.000910
      0.34700      2.32664     13.59988        -0.000632     -0.000593      0.000210
      3.13943      2.32315     13.60097         0.000436     -0.000950      0.000346
      4.48756     -0.01655     13.59556         0.000251     -0.001315      0.000760
      1.74459      9.53570     11.91234         0.000034      0.000962     -0.000862
      4.48927      1.57990      1.70230        -0.000098      0.001279     -0.000098
      4.48626      4.75373     10.69757        -0.000012     -0.000079      0.000502
      1.74525      3.15811     11.25194        -0.000069     -0.001411     -0.000188
      0.40068      2.37853      8.99425        -0.000173      0.000450      0.000240
      3.08968      2.37593      8.99526        -0.000001      0.000244      0.000033
      1.74740      4.71904      9.00063         0.000159     -0.000160      0.000207
      0.35022      2.36216      3.95770        -0.000137     -0.000177     -0.000006
      3.14253      2.35934      3.95878        -0.000034     -0.000459      0.000058
      4.49006      0.01905      3.95346         0.000099      0.000362     -0.000363
      1.74779      9.57282      2.27229        -0.000048     -0.000149     -0.000371
      4.48489      7.94703     12.99251         0.000006      0.000684     -0.000855
      1.75011      6.28671     25.05368        -0.000046     -0.000788      0.001104
      4.48789      7.98274      3.34987        -0.000040      0.000936     -0.000542
      1.74548      6.34403      9.61509         0.000018     -0.000585      0.000639
      1.74449      3.15249     12.98571         0.000018      0.000702     -0.000817
      4.49129      1.49271     25.04890        -0.000033     -0.000401      0.001110
      1.74745      3.18822      3.34299        -0.000022      0.000623     -0.000650
      4.48664      1.54999      9.61042         0.000029     -0.000620      0.000638
      1.74421      6.33681     13.02037         0.000335      0.001349     -0.000292
      4.49079      7.89701     25.02519        -0.000027     -0.002564      0.000855
      1.74721      6.37256      3.37863        -0.000043     -0.000710      0.000108
      4.48617      7.95426      9.58729         0.000117      0.000415      0.000378
      4.48540      1.54280     13.01570         0.000149      0.001568     -0.000237
      1.75038      3.10249     25.01827        -0.000124     -0.002114      0.000914
      4.48837      1.57855      3.37385         0.000036     -0.001109      0.000163
      1.74572      3.15970      9.58049         0.000224      0.000361      0.000249
      1.74700      3.09791     19.02452        -0.000011      0.000260      0.000057
      1.74890      9.50302     21.90154        -0.000049     -0.000301     -0.000617
      4.48556      4.72741     16.15303         0.000036      0.000487      0.000294
      4.48735      7.89757     19.03112        -0.000004     -0.000028      0.000074
      4.49011      4.71014     21.89532        -0.000048     -0.000289     -0.000586
      1.74438      9.52061     16.15602         0.000034      0.000506      0.000388
      1.74606      9.56029      6.48588        -0.000046      0.000062      0.000009
      4.48718      4.76616      6.48121        -0.000031      0.000088      0.000021
 -----------------------------------------------------------------------------------
    total drift:                                0.000979      0.011383     -0.038555
```

Strain 2 is ε₂ = 1%.

```
point 1
DAV:  23    -0.689372890553E+03   -0.15738E-05   -0.22009E-05  5264   0.156E-02
   1 F= -.68937289E+03 E0= -.68937289E+03  d E =-.251223E-40  mag=     0.0000
  in kB      -6.40368   -18.49917    -3.41493    -0.00184     0.68856    -0.01875
  largest force 373.4 meV/Å
point 2
DAV:  13    -0.689399863590E+03    0.11254E-05   -0.66085E-06  3968   0.788E-03
   1 F= -.68939986E+03 E0= -.68939986E+03  d E =-.149421E-40  mag=    -0.0000
  in kB      -6.99179   -12.28960    -1.66576     0.00121     0.22357    -0.00971
  largest force 36.6 meV/Å
point 3
DAV:   8    -0.689400345184E+03    0.98934E-06   -0.28706E-06  3464   0.138E-02
   1 F= -.68940035E+03 E0= -.68940035E+03  d E =-.109263E-37  mag=     0.0000
  in kB      -7.05513   -12.10757    -1.46567    -0.00504     0.00124    -0.00825
  largest force 6.4 meV/Å
point 4
DAV:   7    -0.689400351758E+03   -0.72294E-06   -0.40608E-06  3640   0.817E-03
   1 F= -.68940035E+03 E0= -.68940035E+03  d E =-.496875E-35  mag=     0.0000
  in kB      -7.13337   -12.18990    -1.58171    -0.00511     0.01481    -0.01183
  largest force 4.5 meV/Å
point 5
DAV:  14    -0.689400331985E+03    0.58586E-07   -0.48260E-08  2552   0.103E-03
   1 F= -.68940033E+03 E0= -.68940033E+03  d E =-.441567E-32  mag=    -0.0000
  in kB      -7.19949   -12.25682    -1.70702    -0.00533     0.03818    -0.01367
  largest force 5.4 meV/Å
point 6
DAV:  14    -0.689400373062E+03    0.72847E-07   -0.64194E-08  2512   0.131E-03
   1 F= -.68940037E+03 E0= -.68940037E+03  d E =-.495408E-11  mag=     0.0000
  in kB      -7.24081   -12.32165    -1.83762    -0.00631     0.06926    -0.01461
  largest force 7.8 meV/Å
point 7
DAV:  14    -0.689400455331E+03   -0.17339E-07   -0.43800E-08  2464   0.839E-04
   1 F= -.68940046E+03 E0= -.68940046E+03  d E =-.338013E-11  mag=     0.0000
  in kB      -7.16136   -12.23346    -1.67790    -0.00685     0.04785    -0.01210
  largest force 4.9 meV/Å
point 8
DAV:  14    -0.689400495001E+03    0.46770E-07   -0.39979E-08  2464   0.963E-04
   1 F= -.68940050E+03 E0= -.68940050E+03  d E =-.526493E-32  mag=    -0.0000
  in kB      -7.11672   -12.17240    -1.54274    -0.00786     0.02864    -0.01172
  largest force 1.3 meV/Å
point 9
DAV:  14    -0.689400495013E+03   -0.26048E-08   -0.30574E-09  2344   0.271E-04
   1 F= -.68940050E+03 E0= -.68940050E+03  d E =-.641783E-32  mag=    -0.0000
  in kB      -7.11334   -12.16898    -1.54050    -0.00783     0.02863    -0.01172
  largest force 1.4 meV/Å
```

The last point's cell, positions and forces are:

```
  volume of cell :     1344.88
      direct lattice vectors                 reciprocal lattice vectors
     5.536954800  0.000517600  0.002169900     0.180604692  0.000014195 -0.000010100
    -0.000760500  9.684460300  0.011508400    -0.000009804  0.103257748  0.000385149
     0.001409900 -0.093549200 25.080410200    -0.000015621 -0.000047382  0.039871580

 POSITION                                       TOTAL-FORCE (eV/Angst)
 -----------------------------------------------------------------------------------
      1.76384      6.40649     11.34209        -0.000021     -0.000331      0.000866
      1.76493      9.67610      1.06443         0.000001     -0.000826     -0.000558
      4.53295      8.06283      1.62264        -0.000308      0.000472     -0.000920
      3.18058      7.18375     24.45664         0.000153      0.000191     -0.000787
      0.35130      7.18222     24.45525         0.000707      0.000401     -0.000778
      4.53527      9.54144     24.46360        -0.000361      0.000000     -0.001024
      3.11659      7.19275     13.58900         0.000182     -0.000434      0.000920
      0.40889      7.19234     13.58794        -0.000398     -0.000245      0.000991
      1.76313      4.83437     13.58181         0.000078      0.000143      0.001221
      4.53243      4.79349     11.90794        -0.000046      0.000662      0.000239
      1.76411      6.43481      1.70110         0.000366     -0.000366      0.001013
      1.76483     -0.03665     10.69109         0.000024     -0.001055     -0.000776
      4.53215      8.03427     11.26362        -0.000006      0.000293     -0.001000
      3.17897      7.24809      9.01677        -0.000333      0.000171     -0.000660
      0.34962      7.24764      9.01561         0.000484     -0.000051     -0.000481
      4.53269      9.60636      9.02402        -0.000071     -0.000195     -0.001078
      3.11773      7.22019      3.94797        -0.000159      0.000256      0.000697
      0.41000      7.22118      3.94725        -0.000909     -0.000225      0.000881
      1.76328      4.86260      3.94101         0.000266      0.000285      0.001147
      4.53311      4.82168      2.26958        -0.000108      0.000990      0.000671
      4.53266      1.56468     11.33741        -0.000093     -0.000590      0.000931
      4.53387      4.83420      1.05960        -0.000111     -0.000866     -0.000495
      1.76473      3.22041      1.61585         0.000254      0.000313     -0.000952
      0.41383      2.34016     24.44968        -0.000750      0.000426     -0.000916
      3.12153      2.34138     24.45080        -0.000277      0.000053     -0.000788
      1.76688      4.69894     24.45677         0.000202     -0.000119     -0.001153
      0.34829      2.35042     13.58219         0.000375     -0.000376      0.001001
      3.17756      2.35028     13.58330        -0.000055     -0.000504      0.000869
      4.53202     -0.00758     13.57707        -0.000061     -0.000025      0.001210
      1.76352      9.63548     11.91257        -0.000009      0.000668      0.000382
      4.53314      1.59288      1.69647        -0.000301     -0.000426      0.000807
      4.53295      4.80577     10.69796         0.000018     -0.001027     -0.000675
      1.76404      3.19177     11.25679         0.000121      0.000300     -0.000909
      0.41106      2.40549      9.00992        -0.000513      0.000087     -0.000671
      3.11865      2.40576      9.01095         0.000321      0.000123     -0.000535
      1.76460      4.76385      9.01718        -0.000055     -0.000069     -0.001166
      0.34820      2.37892      3.94135         0.000756     -0.000140      0.000763
      3.17740      2.37797      3.94246         0.000164      0.000225      0.000685
      4.53248      0.02061      3.93631        -0.000340      0.000223      0.001254
      1.76416      9.66372      2.27441         0.000014      0.000928      0.000648
      4.53141      8.03040     12.99855         0.000005     -0.000751     -0.000027
      1.76611      6.34538     25.04656         0.000070      0.000855      0.000180
      4.53219      8.05861      3.35758        -0.000056     -0.000492     -0.000359
      1.76419      6.41034      9.60712         0.000093      0.000419      0.000518
      1.76320      3.18791     12.99172         0.000086     -0.000697     -0.000014
      4.53572      1.50341     25.04193        -0.000128      0.000924      0.000207
      1.76331      3.21613      3.35078         0.000063     -0.000660     -0.000336
      4.53317      1.56839      9.60245        -0.000030      0.000425      0.000484
      1.76307      6.40478     13.01239        -0.000003      0.000611     -0.000778
      4.53456      7.97107     25.03277         0.000221     -0.000649      0.000273
      1.76370      6.43297      3.37141         0.000006      0.001297     -0.000403
      4.53253      8.03594      9.59334         0.000327     -0.000718      0.000492
      4.53181      1.56285     13.00771         0.000038      0.000738     -0.000648
      1.76708      3.12858     25.02597        -0.000004     -0.000350      0.000011
      4.53191      1.59102      3.36678         0.000142      0.001124     -0.000394
      1.76455      3.19345      9.58651         0.000086     -0.000855      0.000443
      1.76537      3.13488     19.02601        -0.000018      0.000205      0.000138
      1.76690      9.59464     21.91922        -0.000072     -0.000115     -0.000515
      4.53162      4.78210     16.13637         0.000040     -0.000310      0.000021
      4.53323      7.97945     19.03265        -0.000005      0.000080      0.000124
      4.53592      4.75332     21.91397        -0.000156     -0.000154     -0.000507
      1.76261      9.62388     16.14032         0.000063     -0.000336      0.000083
      1.76360      9.65530      6.48608         0.000057     -0.000010      0.000050
      4.53250      4.81311      6.48138        -0.000029      0.000079      0.000084
 -----------------------------------------------------------------------------------
    total drift:                               -0.004083      0.004835     -0.057527
```

Strain 2 reversed is ε₂ = −1%.

```
point 1
DAV:  23    -0.689369827511E+03    0.22489E-05   -0.18136E-05  5072   0.158E-02
   1 F= -.68936983E+03 E0= -.68936983E+03  d E =-.358515E-31  mag=    -0.0000
  in kB       4.20901    17.33811     1.20713    -0.00086    -0.63164    -0.01479
  largest force 412.0 meV/Å
point 2
DAV:  10    -0.689398437495E+03   -0.16860E-05   -0.25220E-05  5352   0.158E-02
   1 F= -.68939844E+03 E0= -.68939844E+03  d E =-.203409E-18  mag=    -0.0000
  in kB       4.77933    10.44074    -0.72799    -0.00657    -0.17412    -0.01161
  largest force 53.3 meV/Å
point 3
DAV:   9    -0.689398428985E+03   -0.21412E-05   -0.17774E-05  4608   0.123E-02
   1 F= -.68939843E+03 E0= -.68939843E+03  d E =-.948348E-12  mag=     0.0000
  in kB       4.84229     9.92267    -0.84785    -0.00391     0.36471    -0.01310
  largest force 16.2 meV/Å
point 4
DAV:   7    -0.689399184893E+03   -0.68692E-06   -0.14772E-05  4728   0.123E-02
   1 F= -.68939918E+03 E0= -.68939918E+03  d E =-.103783E-37  mag=     0.0000
  in kB       4.92388     9.95666    -0.83314    -0.00212     0.18638    -0.01502
  largest force 6.1 meV/Å
point 5
DAV:  14    -0.689396711099E+03   -0.45904E-07   -0.17904E-07  2680   0.213E-03
   1 F= -.68939671E+03 E0= -.68939671E+03  d E =-.348928E-29  mag=    -0.0000
  in kB       5.08964    10.03020    -0.80317    -0.00206    -0.25745    -0.01900
  largest force 16.2 meV/Å
point 6
DAV:  14    -0.689399035448E+03    0.15942E-07   -0.73870E-08  2608   0.141E-03
   1 F= -.68939904E+03 E0= -.68939904E+03  d E =-.444727E-26  mag=    -0.0000
  in kB       4.98163    10.03186    -0.76836    -0.00229     0.06465    -0.01593
  largest force 4.1 meV/Å
point 7
DAV:  14    -0.689399153678E+03    0.86729E-08   -0.27864E-08  2432   0.758E-04
   1 F= -.68939915E+03 E0= -.68939915E+03  d E =-.106401E-25  mag=    -0.0000
  in kB       4.97139    10.03085    -0.78109    -0.00231     0.10466    -0.01629
  largest force 2.4 meV/Å
point 8
DAV:  14    -0.689399229019E+03    0.25248E-08   -0.31793E-08  2480   0.833E-04
   1 F= -.68939923E+03 E0= -.68939923E+03  d E =-.122593E-25  mag=    -0.0000
  in kB       4.96271    10.03632    -0.78212    -0.00181     0.16377    -0.01777
  largest force 0.7 meV/Å
point 9
DAV:  14    -0.689399228995E+03    0.26921E-09   -0.43654E-09  2368   0.336E-04
   1 F= -.68939923E+03 E0= -.68939923E+03  d E =-.124879E-25  mag=    -0.0000
  in kB       4.96286    10.03662    -0.78179    -0.00184     0.16369    -0.01777
  largest force 0.6 meV/Å
```

The last point's cell, positions and forces are:

```
  volume of cell :     1318.25
      direct lattice vectors                 reciprocal lattice vectors
     5.536954800  0.000507400  0.002169900     0.180604692  0.000014481 -0.000010100
    -0.000760500  9.492688900  0.011508400    -0.000009805  0.105343762  0.000385149
     0.001409900 -0.091696800 25.080410200    -0.000015621 -0.000048339  0.039871580

 POSITION                                       TOTAL-FORCE (eV/Angst)
 -----------------------------------------------------------------------------------
      1.76315      6.30674     11.35031         0.000020      0.000235      0.000288
      1.76539      9.45858      1.06153        -0.000037     -0.000186      0.000499
      4.53342      7.87414      1.61509        -0.000061     -0.000203     -0.000353
      3.18290      7.01171     24.44090         0.000011      0.000226     -0.000060
      0.35060      7.01023     24.43975        -0.000147      0.000084     -0.000096
      4.53611      9.33974     24.43898        -0.000006     -0.000128      0.000199
      3.11414      7.07849     13.60535        -0.000180      0.000064      0.000020
      0.40926      7.07649     13.60435         0.000071     -0.000181     -0.000016
      1.76364      4.74924     13.60697         0.000112      0.000164      0.000000
      4.53180      4.72156     11.90929         0.000056      0.000293     -0.000267
      1.76492      6.30335      1.70588        -0.000008      0.000067      0.000459
      1.76416     -0.03051     10.69179        -0.000005     -0.000215      0.000224
      4.53144      7.87774     11.25994         0.000053      0.000033     -0.000352
      3.17970      7.10658      9.00509         0.000021      0.000158     -0.000032
      0.34705      7.10522      9.00401        -0.000038      0.000067      0.000022
      4.53262      9.43481      9.00306         0.000063      0.000041      0.000385
      3.11576      7.07585      3.96068        -0.000269      0.000143     -0.000029
      0.41121      7.07422      3.95974         0.000172     -0.000023     -0.000016
      1.76504      4.74626      3.96233         0.000072      0.000337      0.000402
      4.53372      4.71828      2.26710         0.000011      0.000146     -0.000042
      4.53200      1.56059     11.34555         0.000025      0.000217      0.000307
      4.53426      4.71248      1.05711        -0.000053     -0.000208      0.000073
      1.76533      3.12730      1.60799        -0.000027     -0.000190     -0.000175
      0.41471      2.26523     24.43376         0.000145      0.000011      0.000029
      3.11950      2.26425     24.43474        -0.000236     -0.000183      0.000055
      1.76799      4.59322     24.43223         0.000104     -0.000389     -0.000402
      0.34602      2.33194     13.59842        -0.000171      0.000079      0.000120
      3.17814      2.33045     13.59960         0.000066     -0.000174      0.000085
      4.53249      0.00319     13.60232         0.000135      0.000069     -0.000313
      1.76371     -0.02505     11.90178         0.000049      0.000289     -0.000204
      4.53375      1.55703      1.70101        -0.000038      0.000075      0.000363
      4.53225      4.71611     10.69930         0.000008     -0.000223     -0.000124
      1.76335      3.13102     11.25302         0.000028      0.000019     -0.000148
      0.41158      2.36001      8.99814         0.000110      0.000020      0.000041
      3.11594      2.35917      8.99923        -0.000126     -0.000101      0.000065
      1.76451      4.68824      8.99632         0.000060     -0.000139      0.000021
      0.34762      2.32933      3.95354        -0.000200     -0.000108      0.000209
      3.18007      2.32815      3.95480         0.000080     -0.000225      0.000156
      4.53393      0.00024      3.95785        -0.000019      0.000120     -0.000178
      1.76488      9.46439      2.27153        -0.000006      0.000105     -0.000295
      4.53084      7.87543     12.99369         0.000004      0.000097     -0.000056
      1.76691      6.21358     25.05251        -0.000044     -0.000200      0.000038
      4.53254      7.87257      3.34874        -0.000009      0.000047     -0.000054
      1.76352      6.30864      9.61651         0.000014     -0.000131     -0.000009
      1.76274      3.12882     12.98677         0.000016      0.000026      0.000017
      4.53575      1.46748     25.04762         0.000008     -0.000015     -0.000091
      1.76443      3.12594      3.34163        -0.000043      0.000087     -0.000021
      4.53238      1.56254      9.61175         0.000027      0.000011     -0.000009
      1.76248      6.30465     13.02184         0.000117      0.000043     -0.000497
      4.53528      7.78440     25.02404        -0.000030     -0.000293     -0.000096
      1.76414      6.30173      3.37743        -0.000044     -0.000234     -0.000127
      4.53185      7.87959      9.58849         0.000047     -0.000225     -0.000264
      4.53133      1.55856     13.01709         0.000114      0.000090     -0.000311
      1.76717      3.03777     25.01693        -0.000085      0.000202      0.000564
      4.53298      1.55558      3.37257        -0.000001      0.000144      0.000102
      1.76375      3.13296      9.58157         0.000059      0.000162      0.000153
      1.76540      3.10422     19.02409         0.000003      0.000134     -0.000180
      1.76625      9.38262     21.90063         0.000014      0.000006     -0.000075
      4.53255      4.70264     16.15401        -0.000011     -0.000045     -0.000145
      4.53319      7.85728     19.03034         0.000022     -0.000148     -0.000182
      4.53532      4.63847     21.89402        -0.000010     -0.000007      0.000038
      1.76432     -0.04489     16.14508        -0.000009      0.000035     -0.000036
      1.76387      9.46313      6.48598        -0.000002      0.000022      0.000139
      4.53272      4.71697      6.48126        -0.000002      0.000007      0.000184
 -----------------------------------------------------------------------------------
    total drift:                               -0.007301      0.015705     -0.040961
```

Strain 3 is ε₃ = 1%.

```
point 1
DAV:  23    -0.689346856441E+03   -0.49243E-06   -0.12899E-05  4464   0.108E-02
   1 F= -.68934686E+03 E0= -.68934686E+03  d E =-.170405E-30  mag=    -0.0000
  in kB      -3.43956    -3.42012   -24.85839    -0.00135     0.07791    -0.01059
  largest force 899.7 meV/Å
point 2
DAV:  10    -0.689442838780E+03   -0.98880E-08   -0.32081E-06  3600   0.151E-02
   1 F= -.68944284E+03 E0= -.68944284E+03  d E =-.788981E-11  mag=     0.0000
  in kB      -1.62678    -1.59844    -2.63118    -0.00122     0.06481    -0.01163
  largest force 88.6 meV/Å
point 3
DAV:   8    -0.689443770425E+03   -0.33936E-06   -0.63549E-06  4248   0.125E-02
   1 F= -.68944377E+03 E0= -.68944377E+03  d E =-.606850E-11  mag=    -0.0000
  in kB      -1.58649    -1.56096    -1.88286     0.00034     0.06690    -0.02210
  largest force 7.4 meV/Å
point 4
DAV:   8    -0.689443890030E+03    0.29506E-06   -0.16107E-05  4624   0.204E-02
   1 F= -.68944389E+03 E0= -.68944389E+03  d E =-.454149E-11  mag=    -0.0000
  in kB      -1.58536    -1.55451    -1.69521     0.00058     0.06309    -0.02115
  largest force 27.3 meV/Å
point 5
DAV:  16    -0.689438632118E+03    0.13364E-05   -0.11984E-05  4552   0.128E-02
   1 F= -.68943863E+03 E0= -.68943863E+03  d E =-.858484E-41  mag=    -0.0000
  in kB      -1.61411    -1.53061    -0.39280     0.00280     0.09723    -0.02558
  largest force 162.7 meV/Å
point 6
DAV:  15    -0.689444047935E+03    0.17183E-05   -0.84916E-06  4248   0.110E-02
   1 F= -.68944405E+03 E0= -.68944405E+03  d E =-.168791E-34  mag=    -0.0000
  in kB      -1.59364    -1.52899    -1.58560     0.00091     0.08244    -0.02743
  largest force 41.6 meV/Å
point 7
DAV:  14    -0.689444283664E+03    0.43954E-07   -0.10302E-07  2560   0.257E-03
   1 F= -.68944428E+03 E0= -.68944428E+03  d E =-.223359E-33  mag=    -0.0000
  in kB      -1.59901    -1.52469    -1.72685    -0.00043     0.10136    -0.02005
  largest force 25.2 meV/Å
point 8
DAV:  14    -0.689444365709E+03    0.33724E-07   -0.78606E-08  2512   0.175E-03
   1 F= -.68944437E+03 E0= -.68944437E+03  d E =-.127298E-32  mag=    -0.0000
  in kB      -1.59580    -1.49821    -1.82598    -0.00226     0.13453    -0.01700
  largest force 5.4 meV/Å
point 9
DAV:  14    -0.689444441149E+03    0.12275E-07   -0.49903E-08  2416   0.116E-03
   1 F= -.68944444E+03 E0= -.68944444E+03  d E =-.104535E-32  mag=    -0.0000
  in kB      -1.58149    -1.47839    -1.80695    -0.00230     0.13818    -0.01961
  largest force 3.1 meV/Å
point 10
DAV:  14    -0.689444441147E+03    0.94587E-10   -0.14871E-09  2368   0.240E-04
   1 F= -.68944444E+03 E0= -.68944444E+03  d E =-.899157E-33  mag=    -0.0000
  in kB      -1.58021    -1.47704    -1.80639    -0.00229     0.13816    -0.01960
  largest force 2.9 meV/Å
```

The last point's cell, positions and forces are:

```
  volume of cell :     1344.88
      direct lattice vectors                 reciprocal lattice vectors
     5.536954800  0.000512500  0.002191600     0.180604692  0.000014336 -0.000010000
    -0.000760500  9.588574600  0.011623500    -0.000009804  0.104290325  0.000381336
     0.001409900 -0.092623000 25.331214300    -0.000015621 -0.000047856  0.039476812

 POSITION                                       TOTAL-FORCE (eV/Angst)
 -----------------------------------------------------------------------------------
      1.76415      6.35002     11.42674        -0.000025     -0.000063     -0.001505
      1.76419      9.57298      1.11040         0.000027     -0.000082      0.000447
      4.53239      7.97422      1.67058         0.000065      0.000443     -0.001539
      3.18166      7.10363     24.75024         0.000189      0.000755      0.000247
      0.35085      7.10343     24.74919        -0.000158     -0.000013      0.000138
      4.53457      9.44699     24.75325         0.000256     -0.000212      0.000355
      3.11622      7.12832     13.67752        -0.000182     -0.000265     -0.001014
      0.40964      7.12747     13.67649        -0.000178     -0.000108     -0.000998
      1.76383      4.78457     13.67499        -0.000085     -0.000172     -0.000984
      4.53283      4.75186     11.98441        -0.000043      0.000014      0.000203
      1.76405      6.37521      1.75499        -0.000100      0.000049      0.001159
      1.76456      9.54870     10.77915        -0.000139     -0.000155      0.000003
      4.53242      7.95034     11.34119        -0.000008     -0.000060      0.000641
      3.17968      7.17267      9.09055        -0.000337     -0.000068     -0.000325
      0.34929      7.17166      9.08948         0.000128     -0.000137     -0.000333
      4.53341      9.51574      9.09320         0.000052      0.000198     -0.000271
      3.11555      7.15408      4.00631        -0.000033     -0.000384      0.001011
      0.40933      7.15225      4.00521         0.000157      0.000248      0.001087
      1.76410      4.81000      4.00324        -0.000226      0.000309      0.001018
      4.53284      4.77681      2.31624         0.000026     -0.000053      0.000219
      4.53279      1.55602     11.42205         0.000088     -0.000013     -0.001525
      4.53317      4.77887      1.10624         0.000033     -0.000030      0.000140
      1.76442      3.17965      1.66361        -0.000149      0.000396     -0.001534
      0.41288      2.30987     24.74335         0.000374     -0.000208      0.000244
      3.11908      2.30876     24.74426        -0.000098      0.000615      0.000248
      1.76682      4.65247     24.74636        -0.000277     -0.000286      0.000180
      0.34789      2.33389     13.67065        -0.000140     -0.000033     -0.001039
      3.17828      2.33335     13.67185        -0.000086     -0.000128     -0.001025
      4.53263     -0.00947     13.67021        -0.000009     -0.000189     -0.000879
      1.76470     -0.04263     11.97753        -0.000046     -0.000010      0.000370
      4.53280      1.58116      1.75020         0.000085      0.000040      0.001068
      4.53345      4.75465     10.77440        -0.000151     -0.000146      0.000206
      1.76418      3.15579     11.33434         0.000010     -0.000068      0.000613
      0.41132      2.37832      9.08370        -0.000276     -0.000274     -0.000314
      3.11790      2.37744      9.08479         0.000090     -0.000088     -0.000334
      1.76534      4.72118      9.08633         0.000008      0.000172     -0.000297
      0.34805      2.35888      3.99921        -0.000189      0.000492      0.001070
      3.17876      2.35881      4.00052         0.000090     -0.000297      0.001037
      4.53269      0.01599      3.99850         0.000147      0.000249      0.000966
      1.76383      9.57089      2.32041         0.000061     -0.000116      0.000268
      4.53175      7.94598     13.07567        -0.000095     -0.000058      0.002893
      1.76467      6.37848      0.02023         0.000232     -0.000087      0.000138
      4.53153      7.97116      3.40533        -0.000147      0.000125     -0.001370
      1.76454      6.35434      9.69227        -0.000014     -0.000094     -0.001480
      1.76348      3.15144     13.06882         0.000007     -0.000119      0.002916
      4.53325      1.58445      0.01543        -0.000231      0.000105      0.000148
      1.76369      3.17662      3.39837         0.000134     -0.000010     -0.001353
      4.53325      1.56030      9.68758        -0.000106     -0.000032     -0.001486
      1.76339      6.34746     13.09774         0.000083      0.000537      0.002138
      4.53439      7.88414     25.33062         0.000312     -0.000497      0.000312
      1.76319      6.37289      3.42608        -0.000081      0.000103     -0.001726
      4.53286      7.95282      9.67028         0.000235     -0.000407     -0.000640
      4.53206      1.55345     13.09304         0.000259      0.000467      0.002114
      1.76611      3.08960     25.32364        -0.000051     -0.000099      0.000370
      4.53222      1.57886      3.42127         0.000282     -0.000032     -0.001388
      1.76462      3.15827      9.66342         0.000203     -0.000218     -0.000717
      1.76580      3.11897     19.21015         0.000028      0.000146      0.000188
      1.76594      9.49294     22.17258         0.000021      0.000006     -0.000252
      4.53268      4.73868     16.25816        -0.000026     -0.000042     -0.000146
      4.53391      7.91772     19.21703         0.000024     -0.000062      0.000158
      4.53487      4.69958     22.16679         0.000054      0.000018     -0.000254
      1.76459     -0.05654     16.25004        -0.000039     -0.000051     -0.000078
      1.76396      9.55991      6.55022        -0.000027     -0.000007      0.000292
      4.53289      4.76580      6.54559        -0.000007     -0.000013      0.000200
 -----------------------------------------------------------------------------------
    total drift:                               -0.006290      0.000401     -0.002992
```

Strain 3 reversed is ε₃ = −1%.

```
point 1
DAV:  23    -0.689340841868E+03    0.20723E-05   -0.18574E-05  5200   0.164E-02
   1 F= -.68934084E+03 E0= -.68934084E+03  d E =-.609909E-20  mag=     0.0000
  in kB       1.12572     1.13935    24.49478     0.00004     0.05579    -0.02524
  largest force 979.2 meV/Å
point 2
DAV:  10    -0.689441125415E+03    0.90086E-06   -0.19861E-05  5040   0.239E-02
   1 F= -.68944113E+03 E0= -.68944113E+03  d E =-.587017E-12  mag=    -0.0000
  in kB      -0.62669    -0.59741     2.38048     0.00019     0.07296    -0.01611
  largest force 161.4 meV/Å
point 3
DAV:   8    -0.689442991576E+03    0.34973E-06   -0.49691E-06  4040   0.119E-02
   1 F= -.68944299E+03 E0= -.68944299E+03  d E =-.177751E-39  mag=     0.0000
  in kB      -0.80933    -0.76492    -0.38320    -0.00327     0.10125    -0.01974
  largest force 14.3 meV/Å
point 4
DAV:   7    -0.689442996014E+03   -0.23873E-05   -0.16985E-05  4632   0.150E-02
   1 F= -.68944300E+03 E0= -.68944300E+03  d E =-.768096E-36  mag=    -0.0000
  in kB      -0.81489    -0.77002    -0.58055     0.00368     0.09570    -0.03134
  largest force 4.9 meV/Å
point 5
DAV:  14    -0.689442985076E+03    0.69333E-07   -0.10081E-07  2592   0.256E-03
   1 F= -.68944299E+03 E0= -.68944299E+03  d E =-.161672E-30  mag=    -0.0000
  in kB      -0.81379    -0.74986    -0.68190     0.00309     0.11054    -0.02970
  largest force 15.8 meV/Å
point 6
DAV:  14    -0.689443040696E+03    0.46697E-07   -0.32241E-08  2464   0.129E-03
   1 F= -.68944304E+03 E0= -.68944304E+03  d E =-.133931E-26  mag=     0.0000
  in kB      -0.82159    -0.73706    -0.59344    -0.00135     0.13681    -0.02097
  largest force 12.7 meV/Å
point 7
DAV:  14    -0.689443056016E+03    0.67506E-07   -0.43382E-08  2464   0.187E-03
   1 F= -.68944306E+03 E0= -.68944306E+03  d E =-.478456E-26  mag=    -0.0000
  in kB      -0.84131    -0.74030    -0.48493    -0.00107     0.15123    -0.02645
  largest force 3.1 meV/Å
point 8
DAV:  14    -0.689443061949E+03    0.93787E-08   -0.17109E-08  2344   0.123E-03
   1 F= -.68944306E+03 E0= -.68944306E+03  d E =-.785725E-26  mag=     0.0000
  in kB      -0.84805    -0.74042    -0.53550    -0.00350     0.15507    -0.02108
  largest force 1.1 meV/Å
point 9
DAV:  14    -0.689443061948E+03   -0.31287E-08   -0.33143E-09  2344   0.307E-04
   1 F= -.68944306E+03 E0= -.68944306E+03  d E =-.836266E-26  mag=     0.0000
  in kB      -0.84826    -0.74063    -0.53486    -0.00349     0.15507    -0.02108
  largest force 1.1 meV/Å
```

The last point's cell, positions and forces are:

```
  volume of cell :     1318.25
      direct lattice vectors                 reciprocal lattice vectors
     5.536954800  0.000512500  0.002148200     0.180604692  0.000014336 -0.000010202
    -0.000760500  9.588574600  0.011393300    -0.000009804  0.104290325  0.000389039
     0.001409900 -0.092623000 24.829606100    -0.000015621 -0.000047856  0.040274324

 POSITION                                       TOTAL-FORCE (eV/Angst)
 -----------------------------------------------------------------------------------
      1.76559      6.35146     11.24605        -0.000173     -0.000159     -0.000810
      1.76328      9.57138      1.03269         0.000005      0.000253     -0.001006
      4.53153      7.97312      1.59075        -0.000080      0.000036      0.000493
      3.17992      7.10315     24.17025        -0.000112     -0.000105      0.000122
      0.34947      7.10147     24.16902         0.000080      0.000283      0.000290
      4.53419      9.44596     24.17320        -0.000069      0.000449     -0.000133
      3.11741      7.12909     13.49689        -0.000022     -0.000051     -0.000320
      0.41098      7.12901     13.49526         0.000360     -0.000138      0.000438
      1.76430      4.78604     13.49390         0.000323     -0.000157      0.000347
      4.53393      4.75323     11.80483         0.000009     -0.000160      0.000788
      1.76287      6.37415      1.67609        -0.000001      0.000075     -0.000945
      1.76591     -0.03900     10.58802         0.000080      0.000096     -0.000561
      4.53287      7.95146     11.16187         0.000131     -0.000095      0.000778
      3.18062      7.17397      8.91103         0.000146     -0.000010      0.000248
      0.34991      7.17284      8.91049        -0.000157     -0.000128     -0.000605
      4.53425      9.51672      8.91399        -0.000159     -0.000531     -0.000258
      3.11511      7.15255      3.92614        -0.000174      0.000183      0.000228
      0.40857      7.15191      3.92533         0.000002     -0.000075      0.000076
      1.76267      4.80881      3.92321        -0.000025      0.000532      0.000285
      4.53159      4.77582      2.23793        -0.000023     -0.000143      0.000718
      4.53387      1.55746     11.24144         0.000052     -0.000119     -0.000859
      4.53205      4.77736      1.02790        -0.000006      0.000268     -0.001039
      1.76317      3.17855      1.58389         0.000062      0.000039      0.000512
      0.41222      2.30829     24.16314        -0.000230      0.000072      0.000482
      3.11877      2.30786     24.16451        -0.000105     -0.000081     -0.000081
      1.76605      4.65144     24.16638        -0.000091      0.000468     -0.000187
      0.34934      2.33458     13.48980        -0.000079     -0.000117      0.000264
      3.17990      2.33504     13.49103         0.000191     -0.000159     -0.000163
      4.53332     -0.00799     13.48924        -0.000155     -0.000134      0.000386
      1.76558     -0.04130     11.79805         0.000071     -0.000172      0.000738
      4.53209      1.58014      1.67141        -0.000213      0.000029     -0.000947
      4.53428      4.75554     10.59479         0.000012      0.000102     -0.000638
      1.76534      3.15689     11.15513        -0.000077     -0.000027      0.000766
      0.41247      2.37946      8.90461         0.000210      0.000065     -0.000320
      3.11870      2.37875      8.90553        -0.000044     -0.000043      0.000054
      1.76603      4.72217      8.90723         0.000200     -0.000521     -0.000288
      0.34666      2.35837      3.91953         0.000012     -0.000159     -0.000193
      3.17709      2.35755      3.92041         0.000134      0.000226      0.000436
      4.53159      0.01481      3.91858        -0.000015      0.000536      0.000240
      1.76285      9.56984      2.24273        -0.000026     -0.000150      0.000558
      4.53269      7.94725     12.89608         0.000030     -0.000041      0.000010
      1.76492      6.28467     24.77161        -0.000074      0.000060     -0.000423
      4.53062      7.97014      3.32483         0.000027      0.000008      0.000409
      1.76545      6.35553      9.51173         0.000097      0.000059     -0.000015
      1.76473      3.15271     12.88934         0.000048     -0.000007      0.000071
      4.53405      1.49066     24.76692         0.000047      0.000101     -0.000473
      1.76231      3.17559      3.31798        -0.000130      0.000064      0.000357
      4.53416      1.56150      9.50711        -0.000016     -0.000080     -0.000039
      1.76455      6.34883     12.91684        -0.000037      0.000134     -0.000124
      4.53331      7.88294     24.74958        -0.000043     -0.000272      0.000105
      1.76218      6.37189      3.34682         0.000110     -0.000257      0.000263
      4.53359      7.95397      9.49123        -0.000073      0.000112     -0.000441
      4.53332      1.55482     12.91222         0.000009      0.000203     -0.000094
      1.76533      3.08840     24.74271        -0.000043     -0.000247      0.000312
      4.53098      1.57787      3.34213         0.000051     -0.000163      0.000482
      1.76557      3.15942      9.48448         0.000022     -0.000085     -0.000497
      1.76615      3.11837     18.82882         0.000000      0.000168     -0.000018
      1.76582      9.49256     21.65468         0.000009      0.000016      0.000228
      4.53333      4.73816     16.01275        -0.000001     -0.000024     -0.000085
      4.53419      7.91684     18.83530        -0.000006     -0.000086     -0.000020
      4.53476      4.69958     21.64890        -0.000057     -0.000010      0.000218
      1.76516     -0.05701     16.00461        -0.000017      0.000011     -0.000016
      1.76365      9.55985      6.42126         0.000022      0.000048     -0.000036
      4.53258      4.76587      6.41668        -0.000020      0.000012     -0.000068
 -----------------------------------------------------------------------------------
    total drift:                               -0.006258      0.002361      0.008788
```

Strain 4 is ε₄ = 1.5%.

```
point 1
DAV:  23    -0.689411367683E+03   -0.40473E-06   -0.20025E-05  5120   0.145E-02
   1 F= -.68941137E+03 E0= -.68941137E+03  d E =-.169307E-17  mag=    -0.0000
  in kB      -2.19364    -0.11234    -1.19141    -0.00419    -5.64952    -0.01823
  largest force 395.3 meV/Å
point 2
DAV:  11    -0.689440476873E+03    0.11190E-05   -0.27984E-05  5304   0.214E-02
   1 F= -.68944048E+03 E0= -.68944048E+03  d E =-.132486E-14  mag=    -0.0000
  in kB      -1.39049    -0.60280    -1.10994    -0.00220    -0.45640    -0.01606
  largest force 68.7 meV/Å
point 3
DAV:   9    -0.689442345484E+03   -0.29136E-05   -0.24256E-05  5240   0.202E-02
   1 F= -.68944235E+03 E0= -.68944235E+03  d E =-.299092E-13  mag=     0.0000
  in kB      -0.97208    -1.30564    -1.04208    -0.00224    -0.68853    -0.01331
  largest force 18.1 meV/Å
point 4
DAV:   7    -0.689443071887E+03   -0.30169E-05   -0.18803E-05  4896   0.145E-02
   1 F= -.68944307E+03 E0= -.68944307E+03  d E =-.408323E-12  mag=     0.0000
  in kB      -1.08447    -1.32364    -1.12310    -0.00445    -0.74440    -0.01328
  largest force 6.1 meV/Å
point 5
DAV:  14    -0.689439951805E+03   -0.47999E-07   -0.49951E-07  2800   0.400E-03
   1 F= -.68943995E+03 E0= -.68943995E+03  d E =-.152000E-38  mag=    -0.0000
  in kB      -1.48135    -1.22679    -1.49784    -0.00785    -0.57534    -0.01754
  largest force 41.9 meV/Å
point 6
DAV:  14    -0.689443355252E+03   -0.14908E-07   -0.30038E-07  2736   0.324E-03
   1 F= -.68944336E+03 E0= -.68944336E+03  d E =-.789426E-33  mag=     0.0000
  in kB      -1.18486    -1.30685    -1.21482    -0.00496    -0.64310    -0.01349
  largest force 7.6 meV/Å
point 7
DAV:  14    -0.689443458706E+03    0.26252E-07   -0.28503E-08  2464   0.919E-04
   1 F= -.68944346E+03 E0= -.68944346E+03  d E =-.429620E-32  mag=    -0.0000
  in kB      -1.15864    -1.31728    -1.21219    -0.00382    -0.66700    -0.01904
  largest force 5.5 meV/Å
point 8
DAV:  14    -0.689443560268E+03   -0.74288E-08   -0.10081E-07  2512   0.158E-03
   1 F= -.68944356E+03 E0= -.68944356E+03  d E =-.821122E-30  mag=    -0.0000
  in kB      -1.14064    -1.32434    -1.20881    -0.00202    -0.68268    -0.02072
  largest force 5.7 meV/Å
point 9
DAV:  14    -0.689443594744E+03    0.12878E-07   -0.55069E-08  2456   0.867E-04
   1 F= -.68944359E+03 E0= -.68944359E+03  d E =-.436471E-29  mag=    -0.0000
  in kB      -1.14302    -1.30179    -1.18076    -0.00179    -0.64869    -0.01871
  largest force 3.0 meV/Å
point 10
DAV:  14    -0.689443594744E+03   -0.10550E-08   -0.33149E-09  2344   0.319E-04
   1 F= -.68944359E+03 E0= -.68944359E+03  d E =-.712994E-29  mag=    -0.0000
  in kB      -1.13970    -1.29855    -1.17801    -0.00181    -0.64871    -0.01871
  largest force 2.9 meV/Å
```

The last point's cell, positions and forces are:

```
  volume of cell :     1331.49
      direct lattice vectors                 reciprocal lattice vectors
     5.536954800  0.000528800  0.002173700     0.180604692  0.000014413 -0.000010208
    -0.000760500  9.588660900  0.083422700    -0.000009805  0.104293303 -0.000397051
     0.001409900  0.095480100 25.079715500    -0.000015621 -0.000346912  0.039874182

 POSITION                                       TOTAL-FORCE (eV/Angst)
 -----------------------------------------------------------------------------------
      1.76320      6.42069     11.39277         0.000064      0.000685      0.000692
      1.76621      0.01626      1.05267        -0.000104     -0.001938     -0.000607
      4.53358      8.00083      1.67946         0.000658     -0.000300     -0.000864
      3.18448      7.32833     24.50301         0.000071      0.002172     -0.001171
      0.35217      7.33028     24.50183        -0.000349     -0.000080     -0.000362
      4.53485      9.67416     24.52266         0.001596      0.001703      0.000481
      3.11435      7.18772     13.64933        -0.000198     -0.000734      0.000747
      0.40961      7.18643     13.64820         0.000219     -0.001025      0.000600
      1.76332      4.84271     13.62999         0.000191     -0.001388     -0.000837
      4.53166      4.81756     11.94265         0.000096      0.001674      0.000164
      1.76502      6.40135      1.75203        -0.000782      0.001389     -0.000141
      1.76338      9.62316     10.77336        -0.000051     -0.001003     -0.000075
      4.53122      8.02124     11.32061         0.000080     -0.001180     -0.000169
      3.17965      7.25402      9.06424        -0.000581      0.000253     -0.000517
      0.34693      7.25316      9.06323         0.000662      0.000468     -0.000454
      4.53203      9.59865      9.08321        -0.000160     -0.000623      0.002315
      3.11469      7.17092      4.00844         0.000713     -0.001542      0.000827
      0.41042      7.16748      4.00748        -0.000389      0.000601     -0.000044
      1.76552      4.82423      3.98920        -0.001745      0.000868     -0.002213
      4.53398      4.79881      2.30557        -0.000017      0.001202      0.000512
      4.53210      1.62659     11.35216        -0.000109      0.000816      0.000788
      4.53456      4.81090      1.09561        -0.000049     -0.001960     -0.000612
      1.76536      3.20627      1.63667        -0.000563     -0.000292     -0.000837
      0.41427      2.53602     24.46023         0.000193     -0.000132     -0.000430
      3.11894      2.53403     24.46119        -0.000204      0.002167     -0.001071
      1.76824      4.87957     24.47981        -0.001677      0.001789      0.000491
      0.34603      2.39338     13.60660        -0.000141     -0.001005      0.000794
      3.17829      2.39220     13.60758         0.000215     -0.000897      0.000619
      4.53154      9.63731     13.67280        -0.000090     -0.001388     -0.000887
      1.76283      9.61153     11.98333         0.000112      0.001760      0.000196
      4.53386      1.60736      1.71140         0.000551      0.001308     -0.000182
      4.53221      4.82910     10.73268        -0.000075     -0.001016     -0.000035
      1.76306      3.22655     11.27783         0.000246     -0.001055     -0.000065
      0.41173      2.45922      9.02140        -0.000548      0.000536     -0.000507
      3.11597      2.45930      9.02263         0.000626      0.000267     -0.000371
      1.76378      4.80404      9.04045         0.000205     -0.000708      0.002301
      0.34850      2.37422      3.96565         0.000422      0.000739      0.000048
      3.18116      2.37548      3.96690        -0.000509     -0.001410      0.000669
      4.53291      0.03017      3.94853         0.001524      0.000794     -0.002218
      1.76488      9.59301      2.34605        -0.000089      0.001080      0.000568
      4.53090      8.00856     13.05502         0.000076      0.000175     -0.000264
      1.76753      6.50835     25.09728         0.000543     -0.000009      0.000374
      4.53210      7.99015      3.41379        -0.000543     -0.000208      0.000274
      1.76332      6.43272      9.65836        -0.000050      0.000415     -0.000195
      1.76270      3.21396     13.01224         0.000003      0.000187     -0.000225
      4.53554      1.71430     25.05666        -0.000661      0.000032      0.000447
      1.76474      3.19556      3.37100         0.000480     -0.000302      0.000196
      4.53225      1.63865      9.61774         0.000094      0.000402     -0.000179
      1.76259      6.40964     13.06361        -0.000354     -0.001629     -0.000379
      4.53584      8.10708     25.08836        -0.000062      0.000786      0.000870
      1.76376      6.39130      3.42291        -0.000016     -0.002579     -0.000019
      4.53160      8.03178      9.64981         0.000285      0.001585      0.000217
      4.53138      1.61559     13.02301        -0.000362     -0.001622     -0.000498
      1.76699      3.31252     25.04557         0.000213      0.000695      0.000742
      4.53325      1.59726      3.38229        -0.000130     -0.002948      0.000006
      1.76354      3.23716      9.60702         0.000237      0.001616      0.000119
      1.76556      3.26507     19.04913         0.000054      0.000114      0.000081
      1.76738      0.10715     21.89837        -0.000044     -0.000399     -0.000155
      4.53223      4.82014     16.17987         0.000049      0.000616      0.000208
      4.53351      8.06346     19.09287         0.000061     -0.000076      0.000068
      4.53557      4.90162     21.93982         0.000082     -0.000335     -0.000084
      1.76329      9.61289     16.21949         0.000072      0.000657      0.000237
      1.76363      9.60835      6.55751        -0.000067      0.000093      0.000000
      4.53253      4.81421      6.51688         0.000026      0.000136      0.000018
 -----------------------------------------------------------------------------------
    total drift:                               -0.006911      0.002018     -0.052857
```

Strain 4 reversed is ε₄ = −1.5%.

```
point 1
DAV:  23    -0.689410070912E+03   -0.23151E-06   -0.21001E-05  5336   0.160E-02
   1 F= -.68941007E+03 E0= -.68941007E+03  d E =-.577648E-16  mag=     0.0000
  in kB      -0.15976    -2.09051    -1.22409     0.00211     5.78011    -0.01590
  largest force 392.7 meV/Å
point 2
DAV:  12    -0.689438572016E+03   -0.14839E-05   -0.33632E-06  3072   0.774E-03
   1 F= -.68943857E+03 E0= -.68943857E+03  d E =-.624567E-39  mag=     0.0000
  in kB      -0.82040    -1.26434    -1.18547     0.00034     0.58269    -0.01113
  largest force 64.7 meV/Å
point 3
DAV:   9    -0.689440606947E+03   -0.26700E-05   -0.18323E-05  4752   0.154E-02
   1 F= -.68944061E+03 E0= -.68944061E+03  d E =-.377846E-32  mag=    -0.0000
  in kB      -1.34022    -0.90214    -1.02094    -0.00398     0.80385    -0.00967
  largest force 24.6 meV/Å
point 4
DAV:   7    -0.689440949029E+03   -0.11467E-05   -0.63877E-06  3832   0.995E-03
   1 F= -.68944095E+03 E0= -.68944095E+03  d E =-.277529E-33  mag=    -0.0000
  in kB      -1.32137    -1.01283    -1.10194    -0.00275     0.93232    -0.01260
  largest force 5.5 meV/Å
point 5
DAV:  14    -0.689440899798E+03   -0.60078E-07   -0.99287E-08  2584   0.156E-03
   1 F= -.68944090E+03 E0= -.68944090E+03  d E =-.985369E-29  mag=     0.0000
  in kB      -1.24767    -1.15417    -1.23157    -0.00298     0.88046    -0.01573
  largest force 20.6 meV/Å
point 6
DAV:  14    -0.689441140125E+03   -0.53769E-08   -0.30347E-08  2416   0.734E-04
   1 F= -.68944114E+03 E0= -.68944114E+03  d E =-.184789E-27  mag=     0.0000
  in kB      -1.29176    -1.06927    -1.17306    -0.00369     0.85403    -0.01231
  largest force 6.3 meV/Å
point 7
DAV:  14    -0.689441173437E+03   -0.32378E-08   -0.22269E-08  2416   0.580E-04
   1 F= -.68944117E+03 E0= -.68944117E+03  d E =-.386652E-27  mag=     0.0000
  in kB      -1.30253    -1.04607    -1.14506    -0.00387     0.83430    -0.01272
  largest force 1.3 meV/Å
point 8
DAV:  14    -0.689441173446E+03    0.41618E-08   -0.16375E-09  2344   0.311E-04
   1 F= -.68944117E+03 E0= -.68944117E+03  d E =-.419083E-27  mag=     0.0000
  in kB      -1.30277    -1.04615    -1.14526    -0.00387     0.83428    -0.01272
  largest force 1.3 meV/Å
```

The last point's cell, positions and forces are:

```
  volume of cell :     1331.49
      direct lattice vectors                 reciprocal lattice vectors
     5.536954800  0.000496200  0.002166100     0.180604692  0.000014262 -0.000009993
    -0.000760500  9.588488300 -0.060405900    -0.000009804  0.104299080  0.001167392
     0.001409900 -0.280726100 25.081104900    -0.000015621  0.000251195  0.039873464

 POSITION                                       TOTAL-FORCE (eV/Angst)
 -----------------------------------------------------------------------------------
      1.76297      6.28640     11.29827         0.000021     -0.000584      0.000818
      1.76529      9.53539      0.99159        -0.000012     -0.000566      0.001060
      4.53336      7.94090      1.55931         0.000026      0.000362     -0.000460
      3.18239      6.86837     24.39561        -0.000170      0.000613      0.000282
      0.35312      6.86911     24.39465        -0.000175     -0.000773     -0.000300
      4.53547      9.21091     24.38074         0.000203     -0.000798      0.000228
      3.11571      7.07793     13.54336        -0.000121      0.000241      0.000120
      0.40791      7.07665     13.54248         0.000048      0.000015      0.000039
      1.76311      4.73555     13.55827         0.000101      0.000867     -0.000303
      4.53170      4.69135     11.87273         0.000015      0.000577     -0.001034
      1.76490      6.34046      1.65582        -0.000029     -0.000289      0.000492
      1.76408     -0.10697     10.69193        -0.000003     -0.000148      0.000997
      4.53152      7.88688     11.20205        -0.000024      0.000563     -0.000482
      3.17804      7.09611      8.95713         0.000102      0.000174     -0.000188
      0.34882      7.09499      8.95588         0.000004      0.000346     -0.000096
      4.53241      9.43756      8.94209         0.000001     -0.000479      0.000265
      3.11675      7.13276      3.90101         0.000068     -0.000732     -0.000298
      0.40882      7.13009      3.89986         0.000188      0.000571      0.000264
      1.76489      4.78967      3.91572        -0.000173      0.000525     -0.000046
      4.53373      4.74534      2.23330        -0.000044      0.000096     -0.000972
      4.53184      1.49239     11.32950         0.000044     -0.000614      0.000870
      4.53427      4.74125      1.02327         0.000003     -0.000458      0.000838
      1.76549      3.14638      1.58832         0.000034      0.000297     -0.000394
      0.41294      2.07529     24.42488         0.000177     -0.000875     -0.000346
      3.12070      2.07384     24.42549         0.000127      0.000483      0.000440
      1.76784      4.41644     24.40982        -0.000260     -0.000800      0.000143
      0.34740      2.28369     13.57246        -0.000082     -0.000022      0.000133
      3.17661      2.28255     13.57368         0.000101      0.000139      0.000168
      4.53202     -0.05843     13.58952         0.000040      0.000842     -0.000432
      1.76361     -0.10311     11.90197         0.000029      0.000550     -0.001178
      4.53359      1.54648      1.68703        -0.000128     -0.000315      0.000456
      4.53212      4.68750     10.66270         0.000017     -0.000135      0.000927
      1.76338      3.09236     11.23113         0.000014      0.000540     -0.000338
      0.41017      2.30140      8.98615         0.000034      0.000322     -0.000085
      3.11791      2.30125      8.98715        -0.000072      0.000016     -0.000181
      1.76423      4.64309      8.97123         0.000094     -0.000520      0.000143
      0.34988      2.33702      3.92977        -0.000255      0.000568      0.000316
      3.17889      2.33734      3.93132        -0.000136     -0.000712     -0.000323
      4.53336     -0.00430      3.94700         0.000178      0.000466     -0.000043
      1.76474      9.53929      2.20163        -0.000046      0.000130     -0.000935
      4.53077      7.89228     12.93646         0.000054     -0.000225      0.000052
      1.76731      6.05413     25.00247         0.000337      0.000229     -0.000051
      4.53212      7.94645      3.29366        -0.000321     -0.000539     -0.000003
      1.76349      6.28083      9.56383        -0.000030      0.000516     -0.000057
      1.76259      3.09780     12.96553        -0.000041     -0.000227      0.000122
      4.53556      1.26016     25.03367        -0.000381      0.000369     -0.000083
      1.76459      3.15196      3.32268         0.000286     -0.000641     -0.000036
      4.53246      1.48684      9.59507         0.000114      0.000531     -0.000057
      1.76236      6.29397     12.96914         0.000111     -0.000146     -0.000425
      4.53562      7.65250     24.96959         0.000280     -0.000508      0.000035
      1.76378      6.34815      3.32671        -0.000282      0.000386     -0.000100
      4.53189      7.87920      9.53124        -0.000091     -0.000259      0.000421
      4.53115      1.49999     13.00037         0.000034     -0.000005     -0.000392
      1.76711      2.85800     24.99860        -0.000220     -0.000124      0.000115
      4.53303      1.55416      3.35792         0.000231      0.000299     -0.000138
      1.76387      3.08471      9.56031        -0.000013     -0.000189      0.000558
      1.76673      2.98530     19.00077        -0.000015      0.000169     -0.000128
      1.76681      9.28372     21.83970        -0.000072      0.000069     -0.000049
      4.53217      4.66044     16.10896         0.000001     -0.000069     -0.000140
      4.53451      7.78610     18.97004         0.000002     -0.000106     -0.000069
      4.53584      4.49176     21.86924         0.000051      0.000120      0.000062
      1.76389     -0.13411     16.13595         0.000029     -0.000048     -0.000082
      1.76366      9.51042      6.41485        -0.000057     -0.000053     -0.000069
      4.53248      4.71636      6.44610         0.000057     -0.000034     -0.000052
 -----------------------------------------------------------------------------------
    total drift:                               -0.005536      0.006164     -0.055253
```

Strain 5 is ε₅ = 1.5%.

```
point 1
DAV:  23    -0.689410473013E+03   -0.21473E-06   -0.20140E-05  5216   0.156E-02
   1 F= -.68941047E+03 E0= -.68941047E+03  d E =-.737555E-12  mag=    -0.0000
  in kB      -1.11297    -1.15504    -1.18833    -1.01589     0.06998    -5.73673
  largest force 343.1 meV/Å
point 2
DAV:  12    -0.689439141867E+03   -0.16349E-05   -0.48121E-06  3272   0.938E-03
   1 F= -.68943914E+03 E0= -.68943914E+03  d E =-.211505E-37  mag=     0.0000
  in kB      -1.00725    -1.07895    -1.16061    -0.30173     0.07226    -0.54530
  largest force 65.9 meV/Å
point 3
DAV:  10    -0.689441193964E+03    0.75022E-07   -0.21299E-06  3024   0.978E-03
   1 F= -.68944119E+03 E0= -.68944119E+03  d E =-.786372E-33  mag=     0.0000
  in kB      -1.15770    -1.12865    -1.03004     0.19035     0.10291    -0.72958
  largest force 21.9 meV/Å
point 4
DAV:   7    -0.689441581787E+03   -0.74940E-06   -0.57747E-06  3728   0.896E-03
   1 F= -.68944158E+03 E0= -.68944158E+03  d E =-.759421E-35  mag=    -0.0000
  in kB      -1.22578    -1.17092    -1.10977     0.10996     0.07966    -0.77157
  largest force 6.4 meV/Å
point 5
DAV:  14    -0.689441444778E+03   -0.29599E-07   -0.95118E-08  2560   0.168E-03
   1 F= -.68944144E+03 E0= -.68944144E+03  d E =-.140809E-30  mag=     0.0000
  in kB      -1.26439    -1.17278    -1.20461     0.04067     0.08845    -0.67680
  largest force 10.7 meV/Å
point 6
DAV:  14    -0.689441686713E+03    0.93132E-08   -0.28913E-08  2416   0.869E-04
   1 F= -.68944169E+03 E0= -.68944169E+03  d E =-.104071E-28  mag=    -0.0000
  in kB      -1.25467    -1.15735    -1.18268     0.07192     0.10485    -0.69680
  largest force 5.3 meV/Å
point 7
DAV:  14    -0.689441765270E+03   -0.13548E-07   -0.84406E-08  2512   0.118E-03
   1 F= -.68944177E+03 E0= -.68944177E+03  d E =-.786614E-28  mag=     0.0000
  in kB      -1.25587    -1.14721    -1.14892     0.10398     0.12710    -0.74853
  largest force 4.2 meV/Å
point 8
DAV:  14    -0.689441813349E+03    0.45111E-08   -0.49668E-08  2384   0.969E-04
   1 F= -.68944181E+03 E0= -.68944181E+03  d E =-.113348E-27  mag=     0.0000
  in kB      -1.25427    -1.13930    -1.14270     0.08702     0.13491    -0.74291
  largest force 1.6 meV/Å
point 9
DAV:  14    -0.689441813351E+03    0.70577E-09   -0.25262E-09  2344   0.270E-04
   1 F= -.68944181E+03 E0= -.68944181E+03  d E =-.121872E-27  mag=     0.0000
  in kB      -1.25259    -1.13758    -1.14084     0.08700     0.13491    -0.74292
  largest force 1.6 meV/Å
```

The last point's cell, positions and forces are:

```
  volume of cell :     1331.49
      direct lattice vectors                 reciprocal lattice vectors
     5.536971100  0.000512500  0.043697100     0.180614926  0.000014337 -0.001364712
    -0.000674200  9.588574600  0.011502700    -0.000012693  0.104290325  0.000385244
     0.189513000 -0.092623000 25.080420800    -0.000314676 -0.000047856  0.039873940

 POSITION                                       TOTAL-FORCE (eV/Angst)
 -----------------------------------------------------------------------------------
      1.83184      6.35273     11.35924         0.000818     -0.000110     -0.000062
      1.79682      9.57076      1.07618        -0.000500      0.000091      0.000364
      4.56151      7.97215      1.65266        -0.000801      0.000195      0.000082
      3.41101      7.10321     24.47275         0.000496     -0.000483     -0.000289
      0.58020      7.09962     24.44926         0.000749      0.001305      0.000675
      4.76377      9.44491     24.48558        -0.000076      0.000238      0.000178
      3.17096      7.13010     13.61995        -0.000660      0.000010      0.000356
      0.46463      7.13019     13.59955        -0.000229     -0.000498     -0.000431
      1.82068      4.78716     13.60746        -0.000373     -0.000230      0.000035
      4.59629      4.75436     11.94174         0.000652     -0.000102     -0.000110
      1.79243      6.37366      1.71635         0.001184      0.000108      0.000240
      1.83682     -0.03790     10.70445        -0.000675      0.000102      0.000254
      4.60047      7.95243     11.29584        -0.000949     -0.000105     -0.000281
      3.26100      7.17522      9.03520        -0.000359     -0.000704     -0.000456
      0.43021      7.17361      9.01198        -0.000188      0.000416      0.000482
      4.61182      9.51777      9.04777         0.000179     -0.000200      0.000015
      3.13287      7.15005      3.97694         0.000143      0.001031      0.000679
      0.42675      7.15346      3.95687        -0.000154     -0.001344     -0.000288
      1.78039      4.80843      3.96422         0.000173      0.000183     -0.000036
      4.55759      4.77534      2.30259         0.000596     -0.000109     -0.000115
      4.60073      1.55876     11.37536         0.000578     -0.000102     -0.000247
      4.56566      4.77670      1.09259        -0.000618      0.000116      0.000325
      1.79332      3.17744      1.62503        -0.000429      0.000245      0.000178
      0.64452      2.30705     24.44488         0.000377      0.000665     -0.000032
      3.35080      2.30744     24.46543        -0.000040     -0.000750      0.000672
      1.99489      4.65034     24.45799         0.001115      0.000401      0.000006
      0.40252      2.33588     13.59245        -0.000501     -0.000252      0.000401
      3.23322      2.33595     13.61566        -0.000289     -0.000291     -0.000591
      4.58963     -0.00685     13.62352        -0.000630     -0.000321      0.000077
      1.82818     -0.04017     11.91445         0.000670     -0.000107     -0.000236
      4.56133      1.57982      1.73242         0.000762      0.000062      0.000138
      4.60496      4.75670     10.73174        -0.000725      0.000049      0.000305
      1.83219      3.15784     11.26826        -0.000565     -0.000099     -0.000322
      0.49329      2.38022      9.00753        -0.000389     -0.000252     -0.000436
      3.19946      2.38002      9.02815        -0.000257     -0.000050      0.000532
      1.84346      4.72320      9.02018         0.000601     -0.000140     -0.000039
      0.36301      2.35720      3.94957         0.000297     -0.000212      0.000469
      3.19377      2.35759      3.97282         0.000608      0.000808     -0.000281
      4.54996      0.01444      3.98023        -0.000996      0.000208      0.000240
      1.78875      9.56940      2.28618         0.000718     -0.000132      0.000005
      4.59093      7.94830     13.03024        -0.000274     -0.000040     -0.000038
      1.99179      6.28381     25.06235        -0.000050      0.000001     -0.000285
      4.55205      7.96955      3.38698         0.000190      0.000081     -0.000067
      1.84126      6.35663      9.62481        -0.000086      0.000017     -0.000124
      1.82265      3.15375     13.00267        -0.000329      0.000043     -0.000003
      4.76138      1.48984     25.07841         0.000643     -0.000060     -0.000204
      1.78311      3.17497      3.35937        -0.000391      0.000191     -0.000178
      4.61027      1.56261      9.64092         0.000182     -0.000202     -0.000042
      1.82220      6.34995     13.03007        -0.001025     -0.000042      0.000053
      4.76061      7.88195     25.06230         0.000526     -0.000079     -0.000235
      1.78317      6.37140      3.38721        -0.000391      0.000367     -0.000282
      4.60994      7.95496      9.62505         0.000726     -0.000019     -0.000118
      4.59093      1.55595     13.04618        -0.000987      0.000090      0.000108
      1.99309      3.08736     25.03467         0.000908      0.000672     -0.000280
      4.55135      1.57744      3.40328        -0.000772     -0.000654     -0.000376
      1.84193      3.16040      9.59747         0.000643     -0.000032     -0.000024
      1.91255      3.11114     19.04102        -0.000009      0.000165     -0.000109
      1.97095      9.49309     21.92411         0.000026     -0.000073     -0.000049
      4.61408      4.73845     16.17986         0.000091      0.000013     -0.000088
      4.68043      7.91059     19.06847         0.000016     -0.000077     -0.000124
      4.73996      4.70011     21.93882        -0.000111     -0.000041     -0.000044
      1.84579     -0.05694     16.15068         0.000122      0.000037      0.000004
      1.81235      9.56042      6.49903         0.000123     -0.000037      0.000057
      4.58127      4.76637      6.51523        -0.000079      0.000038     -0.000006
 -----------------------------------------------------------------------------------
    total drift:                               -0.006965     -0.002370     -0.056983
```

Strain 5 reversed is ε₅ = −1.5%.

```
point 1
DAV:  23    -0.689410936933E+03   -0.36316E-06   -0.19554E-05  5208   0.149E-02
   1 F= -.68941094E+03 E0= -.68941094E+03  d E =-.410025E-17  mag=    -0.0000
  in kB      -1.11149    -1.15279    -1.21354     1.01478     0.07224     5.70492
  largest force 342.9 meV/Å
point 2
DAV:  12    -0.689439517232E+03   -0.13909E-05   -0.41395E-06  3216   0.863E-03
   1 F= -.68943952E+03 E0= -.68943952E+03  d E =-.475152E-12  mag=     0.0000
  in kB      -1.01434    -1.08505    -1.18024     0.30536     0.08514     0.50574
  largest force 65.4 meV/Å
point 3
DAV:  10    -0.689441669779E+03    0.33088E-06   -0.25306E-06  3072   0.102E-02
   1 F= -.68944167E+03 E0= -.68944167E+03  d E =-.449826E-39  mag=     0.0000
  in kB      -1.14364    -1.12046    -1.03109    -0.19446     0.10056     0.68204
  largest force 22.4 meV/Å
point 4
DAV:   7    -0.689442058605E+03   -0.81408E-06   -0.51977E-06  3744   0.893E-03
   1 F= -.68944206E+03 E0= -.68944206E+03  d E =-.162821E-35  mag=    -0.0000
  in kB      -1.21491    -1.16623    -1.10967    -0.11481     0.08034     0.74269
  largest force 7.4 meV/Å
point 5
DAV:  14    -0.689441446618E+03   -0.50924E-07   -0.21810E-07  2712   0.213E-03
   1 F= -.68944145E+03 E0= -.68944145E+03  d E =-.143303E-32  mag=     0.0000
  in kB      -1.29123    -1.18404    -1.26063     0.00953     0.08189     0.63440
  largest force 21.4 meV/Å
point 6
DAV:  14    -0.689442117224E+03    0.30486E-08   -0.11665E-07  2592   0.182E-03
   1 F= -.68944212E+03 E0= -.68944212E+03  d E =-.273655E-29  mag=    -0.0000
  in kB      -1.23956    -1.16646    -1.16490    -0.07954     0.09320     0.68744
  largest force 4.0 meV/Å
point 7
DAV:  14    -0.689442225051E+03    0.12733E-08   -0.54860E-08  2416   0.102E-03
   1 F= -.68944223E+03 E0= -.68944223E+03  d E =-.290521E-28  mag=     0.0000
  in kB      -1.25144    -1.15750    -1.18368    -0.08431     0.10539     0.70455
  largest force 4.9 meV/Å
point 8
DAV:  14    -0.689442360961E+03   -0.24971E-07   -0.89808E-08  2504   0.169E-03
   1 F= -.68944236E+03 E0= -.68944236E+03  d E =-.496634E-28  mag=    -0.0000
  in kB      -1.25737    -1.14306    -1.17305    -0.08053     0.13483     0.70223
  largest force 4.0 meV/Å
point 9
DAV:  14    -0.689442362884E+03   -0.15796E-07   -0.16285E-07  2560   0.194E-03
   1 F= -.68944236E+03 E0= -.68944236E+03  d E =-.834427E-28  mag=     0.0000
  in kB      -1.27471    -1.13024    -1.14736    -0.07453     0.17380     0.69318
  largest force 4.0 meV/Å
point 10
DAV:  14    -0.689442362904E+03    0.10914E-08   -0.11802E-09  2356   0.192E-04
   1 F= -.68944236E+03 E0= -.68944236E+03  d E =-.903731E-28  mag=     0.0000
  in kB      -1.26114    -1.11697    -1.13458    -0.07473     0.17384     0.69319
  largest force 4.0 meV/Å
```

The last point's cell, positions and forces are:

```
  volume of cell :     1331.49
      direct lattice vectors                 reciprocal lattice vectors
     5.536938500  0.000512500 -0.039357300     0.180614776  0.000014336  0.001344511
    -0.000846800  9.588574600  0.011514100    -0.000006916  0.104290325  0.000385097
    -0.186693200 -0.092623000 25.080399600     0.000283432 -0.000047856  0.039873706

 POSITION                                       TOTAL-FORCE (eV/Angst)
 -----------------------------------------------------------------------------------
      1.70312      6.34867     11.33239        -0.002337     -0.000359      0.000701
      1.72318      9.57483      1.04886         0.003143      0.000153     -0.000903
      4.49721      7.97644      1.58516         0.001555      0.000316     -0.000759
      2.94510      7.10669     24.42410        -0.000572     -0.000295      0.000663
      0.11432      7.10504     24.44604        -0.000548      0.001319     -0.000776
      4.30158      9.44934     24.41780        -0.001401      0.000449      0.000162
      3.06755      7.12587     13.57468         0.000591      0.000471     -0.001388
      0.36111      7.12543     13.59114         0.001056     -0.000709      0.000871
      1.71236      4.78274     13.58069         0.001474     -0.000281      0.000379
      4.47596      4.75006     11.87439        -0.002484      0.000089      0.001456
      1.73155      6.37746      1.69042        -0.002800     -0.000068      0.000669
      1.69461      9.54713     10.68908         0.002706     -0.000043     -0.001514
      4.46686      7.94884     11.22740         0.002793     -0.000495     -0.000240
      3.10279      7.17127      8.98522         0.000235     -0.000732      0.001328
      0.27226      7.17134      9.00813        -0.000001      0.000081     -0.000677
      4.45806      9.51450      8.97928        -0.001127     -0.000469     -0.000222
      3.09666      7.15435      3.93224        -0.000210      0.000460     -0.000999
      0.39039      7.15595      3.94971        -0.000346     -0.000888      0.000575
      1.73975      4.81197      3.93844         0.001352      0.000188      0.000043
      4.50515      4.77918      2.23632        -0.002839     -0.000293      0.001277
      4.47154      1.55457     11.30695        -0.001967     -0.000268      0.000422
      4.49168      4.78084      1.02639         0.003296      0.000139     -0.002213
      1.72923      3.18187      1.59918         0.001359      0.000247     -0.000362
      0.17890      2.31049     24.43784        -0.001288      0.000333      0.001154
      2.88520      2.31306     24.42083        -0.001364     -0.000929     -0.001022
      1.53284      4.65485     24.43196        -0.000489      0.000074     -0.000257
      0.29818      2.33258     13.58850         0.001092     -0.000520     -0.001292
      3.12871      2.33012     13.56580         0.001396      0.000335      0.000867
      4.48180     -0.01133     13.55514         0.000640     -0.000148      0.000509
      1.70714      9.54408     11.89902        -0.002564      0.000102      0.001582
      4.50049      1.58327      1.66490        -0.002980      0.000108      0.000086
      4.46345      4.75299     10.66446         0.002736      0.000054     -0.001881
      1.69920      3.15444     11.24142         0.002738     -0.000545     -0.000329
      0.33652      2.37499      8.99932        -0.000439      0.000883      0.000973
      3.04287      2.37902      8.98277        -0.000538     -0.001112     -0.000956
      1.68925      4.71997      8.99325         0.000052     -0.000432     -0.000228
      0.32644      2.36177      3.94637         0.000673     -0.000522     -0.001281
      3.15703      2.35963      3.92399         0.000373      0.001527      0.001146
      4.50942      0.01788      3.91290         0.000285      0.000571      0.000100
      1.73669      9.57313      2.25879        -0.003020     -0.000223      0.001872
      4.47812      7.94387     12.96178        -0.000014      0.000263      0.000404
      1.53468      6.28829     25.03640        -0.000062     -0.000742     -0.000188
      4.50687      7.97306      3.31947         0.000271      0.000545      0.000424
      1.69219      6.35335      9.59798        -0.000243     -0.000248     -0.000317
      1.70954      3.14937     12.97580        -0.000424     -0.000062      0.000418
      4.30447      1.49419     25.01087         0.000555      0.000467     -0.000207
      1.73777      3.17855      3.33349        -0.000400     -0.000494      0.000344
      4.46181      1.55928      9.57255         0.000348      0.000026     -0.000466
      1.71086      6.34549     13.00326        -0.001422      0.002240     -0.001045
      4.30230      7.88648     24.99476        -0.000350     -0.001020      0.000455
      1.73920      6.37490      3.36130         0.002309     -0.000010     -0.000409
      4.45945      7.95172      9.55659        -0.001226     -0.000138      0.000841
      4.47915      1.55143     12.97779        -0.001538      0.002288     -0.000089
      1.53500      3.09197     25.00880         0.000190      0.000088     -0.000501
      4.50722      1.58081      3.33578         0.001917     -0.001372      0.000024
      1.69215      3.15722      9.57061        -0.000685     -0.000301      0.000577
      1.62019      3.11180     19.01321         0.000198      0.000069      0.000008
      1.55720      9.49588     21.89676         0.000402     -0.000002      0.000135
      4.45614      4.73487     16.11061        -0.000232     -0.000021     -0.000076
      4.38814      7.90854     18.99924         0.000208     -0.000065     -0.000010
      4.32611      4.70231     21.87084         0.000294     -0.000064      0.000044
      1.68718      9.52856     16.13531        -0.000175      0.000013     -0.000023
      1.71516      9.56038      6.47262         0.000049      0.000092      0.000045
      4.48413      4.76644      6.44711        -0.000204     -0.000123      0.000073
 -----------------------------------------------------------------------------------
    total drift:                               -0.009649      0.002605     -0.051673
```

Strain 6 is ε₆ = 1.5%.

```
point 1
DAV:  23    -0.689386966170E+03    0.10834E-06   -0.17719E-05  5000   0.132E-02
   1 F= -.68938697E+03 E0= -.68938697E+03  d E =-.320611E-20  mag=    -0.0000
  in kB      -0.96725    -1.16780    -1.17494    -9.45242     0.07560    -1.03318
  largest force 510.5 meV/Å
point 2
DAV:  10    -0.689421219944E+03   -0.11143E-06   -0.41730E-06  3072   0.774E-03
   1 F= -.68942122E+03 E0= -.68942122E+03  d E =-.826797E-15  mag=    -0.0000
  in kB      -1.09049    -1.14783    -1.13683    -4.11779     0.07920    -0.29833
  largest force 59.4 meV/Å
point 3
DAV:   9    -0.689421503473E+03   -0.30021E-05   -0.16900E-05  4264   0.115E-02
   1 F= -.68942150E+03 E0= -.68942150E+03  d E =-.319652E-11  mag=     0.0000
  in kB      -1.18166    -1.13382    -1.14867    -3.75499     0.05726     0.32903
  largest force 18.8 meV/Å
point 4
DAV:   7    -0.689422174766E+03   -0.19611E-05   -0.22148E-05  5384   0.142E-02
   1 F= -.68942217E+03 E0= -.68942217E+03  d E =-.560400E-39  mag=     0.0000
  in kB      -1.30055    -1.13439    -1.20162    -3.80730     0.10941     0.15868
  largest force 7.0 meV/Å
point 5
DAV:  14    -0.689418851124E+03   -0.83171E-07   -0.20195E-07  2800   0.244E-03
   1 F= -.68941885E+03 E0= -.68941885E+03  d E =-.895716E-32  mag=    -0.0000
  in kB      -1.42583    -1.16075    -1.40181    -3.81631     0.24072    -0.39071
  largest force 24.2 meV/Å
point 6
DAV:  14    -0.689422090892E+03   -0.47366E-07   -0.11615E-07  2720   0.184E-03
   1 F= -.68942209E+03 E0= -.68942209E+03  d E =-.567205E-33  mag=     0.0000
  in kB      -1.27664    -1.14670    -1.20924    -3.81380     0.12144    -0.01364
  largest force 4.2 meV/Å
point 7
DAV:  14    -0.689422200170E+03   -0.34270E-08   -0.22141E-08  2424   0.542E-04
   1 F= -.68942220E+03 E0= -.68942220E+03  d E =-.120467E-31  mag=    -0.0000
  in kB      -1.27628    -1.14529    -1.21342    -3.80953     0.11881     0.03099
  largest force 2.9 meV/Å
point 8
DAV:  14    -0.689422246060E+03    0.10688E-07   -0.37960E-08  2480   0.943E-04
   1 F= -.68942225E+03 E0= -.68942225E+03  d E =-.226243E-31  mag=     0.0000
  in kB      -1.27841    -1.13531    -1.20714    -3.80740     0.12420     0.08182
  largest force 3.0 meV/Å
point 9
DAV:  14    -0.689422268040E+03    0.62209E-08   -0.28295E-08  2368   0.793E-04
   1 F= -.68942227E+03 E0= -.68942227E+03  d E =-.264299E-31  mag=     0.0000
  in kB      -1.27707    -1.12671    -1.19382    -3.80994     0.12866     0.09137
  largest force 1.1 meV/Å
point 10
DAV:  14    -0.689422268041E+03   -0.18190E-09   -0.95079E-10  2344   0.143E-04
   1 F= -.68942227E+03 E0= -.68942227E+03  d E =-.306296E-31  mag=     0.0000
  in kB      -1.27621    -1.12582    -1.19340    -3.80995     0.12865     0.09137
  largest force 1.2 meV/Å
```

The last point's cell, positions and forces are:

```
  volume of cell :     1331.49
      direct lattice vectors                 reciprocal lattice vectors
     5.536958600  0.042039700  0.002169900     0.180614745 -0.001340274 -0.000010100
     0.071153800  9.588568900  0.011508400    -0.000792027  0.104296265  0.000385149
     0.000715200 -0.092612400 25.080410200    -0.000015263 -0.000047741  0.039871580

 POSITION                                       TOTAL-FORCE (eV/Angst)
 -----------------------------------------------------------------------------------
      1.82278      6.36602     11.34590        -0.000610      0.000196      0.000187
      1.82729      9.58314      1.06348         0.000081      0.000060      0.000259
      4.57938      8.00553      1.61885         0.000820     -0.000180     -0.000335
      3.22950      7.12896     24.45179        -0.000059      0.000612      0.000081
      0.39891      7.09940     24.44400        -0.000821     -0.000465     -0.000730
      4.59248      9.47829     24.45172        -0.000164      0.000117      0.000244
      3.17344      7.14992     13.59363         0.000183     -0.000440     -0.000249
      0.46698      7.13691     13.59928         0.000512     -0.000107      0.000414
      1.81110      4.80049     13.59420         0.000384     -0.000232     -0.000325
      4.57523      4.78868     11.90839        -0.000073     -0.000060     -0.000310
      1.81981      6.38620      1.70322        -0.000959      0.000484      0.000076
      1.75935     -0.02425     10.69158         0.000164     -0.000107      0.000260
      4.58242      7.98684     11.26176         0.000956     -0.000646     -0.000034
      3.23153      7.20314      9.01419        -0.000006      0.000212      0.000122
      0.40089      7.17268      9.00637        -0.000367     -0.000415     -0.000629
      4.59533      9.55199      9.01362        -0.000216     -0.000312      0.000183
      3.16974      7.17102      3.95109        -0.000027     -0.000424     -0.000218
      0.46344      7.15747      3.95664         0.000455      0.000851      0.000557
      1.80756      4.82105      3.95113         0.000105      0.000354     -0.000363
      4.57222      4.80853      2.26880        -0.000095      0.000094     -0.000247
      4.55552      1.59283     11.34122        -0.000519      0.000180      0.000209
      4.56037      4.80999      1.05884         0.000075     -0.000027      0.000315
      1.77551      3.19023      1.61196         0.000603     -0.000081     -0.000310
      0.42470      2.31444     24.44506        -0.000416      0.000171      0.000021
      3.13100      2.32524     24.43908        -0.000216      0.000943     -0.000362
      1.78883      4.66301     24.44480        -0.000808      0.000245      0.000358
      0.36949      2.33451     13.58672         0.000235     -0.000339     -0.000200
      3.20006      2.36389     13.59474         0.000372     -0.000473      0.000212
      4.54391      0.02724     13.58947         0.000509     -0.000295     -0.000310
      1.77107     -0.02664     11.90155        -0.000059     -0.000047     -0.000409
      4.55250      1.61292      1.69852        -0.000721      0.000446      0.000118
      4.56352      4.79109     10.69842         0.000154     -0.000126      0.000162
      1.77852      3.17150     11.25493         0.000795     -0.000556     -0.000088
      0.42723      2.38809      9.00745        -0.000185      0.000067      0.000078
      3.13349      2.39908      9.00157        -0.000122      0.000079     -0.000357
      1.79140      4.73668      9.00678        -0.000429     -0.000302      0.000216
      0.36640      2.35495      3.94403         0.000298      0.000190     -0.000152
      3.19716      2.38514      3.95212        -0.000130     -0.000602      0.000182
      4.54005      0.04779      3.94650         0.000752      0.000197     -0.000478
      1.83917      9.58176      2.27345        -0.000106      0.000104     -0.000191
      4.58399      7.98255     12.99620        -0.000110     -0.000135      0.000132
      1.81905      6.29632     25.04917         0.000307      0.000132      0.000085
      4.58052      8.00305      3.35320        -0.000355      0.000065      0.000031
      1.82132      6.36993      9.61144         0.000170     -0.000033      0.000144
      1.78001      3.16724     12.98938         0.000008     -0.000082      0.000162
      4.55161      1.52307     25.04446        -0.000212      0.000040      0.000004
      1.77679      3.18775      3.34632         0.000126      0.000128      0.000106
      4.55408      1.59668      9.60676        -0.000017     -0.000069      0.000108
      1.82116      6.36324     13.01677         0.000242     -0.000125      0.000116
      4.58186      7.91535     25.02842        -0.000025      0.000825      0.000084
      1.81772      6.38402      3.37411        -0.000251     -0.000689      0.000240
      4.58414      7.98922      9.59091        -0.000124      0.000274      0.000102
      4.55406      1.59001     13.01209         0.000412      0.000146      0.000233
      1.77760      3.10008     25.02153        -0.000387     -0.000130     -0.000094
      4.55081      1.61074      3.36941         0.000285      0.000345      0.000304
      1.78002      3.17391      9.58408        -0.000198     -0.000039      0.000076
      1.81576      3.13102     19.02633        -0.000043      0.000130      0.000072
      1.82817      9.50618     21.90955         0.000028     -0.000011      0.000040
      4.57519      4.77227     16.14645        -0.000101      0.000019     -0.000104
      4.61938      7.95153     19.03295        -0.000028     -0.000114      0.000063
      4.56121      4.73415     21.90325         0.000118     -0.000063      0.000159
      1.77091     -0.04381     16.13794        -0.000111      0.000008     -0.000019
      1.83429      9.57332      6.48603        -0.000120      0.000004     -0.000001
      4.56710      4.80008      6.48136         0.000041      0.000012      0.000003
 -----------------------------------------------------------------------------------
    total drift:                               -0.003985     -0.000554     -0.057978
```

Strain 6 reversed is ε₆ = −1.5%.

```
point 1
DAV:  23    -0.689386993273E+03   -0.21562E-06   -0.19180E-05  5048   0.138E-02
   1 F= -.68938699E+03 E0= -.68938699E+03  d E =-.414887E-15  mag=    -0.0000
  in kB      -0.95817    -1.15429    -1.16274     9.44917     0.08204     0.99865
  largest force 510.5 meV/Å
point 2
DAV:  10    -0.689421304233E+03   -0.95555E-07   -0.34925E-06  3056   0.734E-03
   1 F= -.68942130E+03 E0= -.68942130E+03  d E =-.117124E-37  mag=    -0.0000
  in kB      -1.08774    -1.15797    -1.13145     4.11364     0.07239     0.27443
  largest force 57.6 meV/Å
point 3
DAV:   9    -0.689421600459E+03   -0.30862E-05   -0.17105E-05  4328   0.119E-02
   1 F= -.68942160E+03 E0= -.68942160E+03  d E =-.835373E-35  mag=    -0.0000
  in kB      -1.18350    -1.13332    -1.14865     3.75263     0.06182    -0.36111
  largest force 18.1 meV/Å
point 4
DAV:   7    -0.689422258031E+03   -0.17904E-05   -0.18288E-05  5224   0.131E-02
   1 F= -.68942226E+03 E0= -.68942226E+03  d E =-.577066E-33  mag=    -0.0000
  in kB      -1.30331    -1.13399    -1.20397     3.80104     0.11451    -0.19177
  largest force 7.1 meV/Å
point 5
DAV:  14    -0.689419059555E+03   -0.16660E-06   -0.35347E-07  2800   0.242E-03
   1 F= -.68941906E+03 E0= -.68941906E+03  d E =-.327383E-32  mag=     0.0000
  in kB      -1.43654    -1.15938    -1.40159     3.80489     0.25783     0.34892
  largest force 24.1 meV/Å
point 6
DAV:  14    -0.689422187805E+03   -0.46421E-07   -0.15509E-07  2720   0.202E-03
   1 F= -.68942219E+03 E0= -.68942219E+03  d E =-.275005E-32  mag=     0.0000
  in kB      -1.28219    -1.14612    -1.21136     3.80786     0.12827    -0.01960
  largest force 4.0 meV/Å
point 7
DAV:  14    -0.689422291882E+03    0.66939E-08   -0.27655E-08  2464   0.704E-04
   1 F= -.68942229E+03 E0= -.68942229E+03  d E =-.464748E-32  mag=     0.0000
  in kB      -1.27965    -1.14176    -1.21115     3.80433     0.12626    -0.06179
  largest force 3.0 meV/Å
point 8
DAV:  14    -0.689422333542E+03    0.11954E-07   -0.45000E-08  2488   0.107E-03
   1 F= -.68942233E+03 E0= -.68942233E+03  d E =-.602265E-32  mag=    -0.0000
  in kB      -1.28155    -1.12966    -1.20380     3.80343     0.13509    -0.11802
  largest force 3.1 meV/Å
point 9
DAV:  14    -0.689422352671E+03   -0.24957E-08   -0.21923E-08  2344   0.730E-04
   1 F= -.68942235E+03 E0= -.68942235E+03  d E =-.130204E-31  mag=    -0.0000
  in kB      -1.27748    -1.12240    -1.19035     3.80766     0.13644    -0.11756
  largest force 0.8 meV/Å
point 10
DAV:  14    -0.689422352667E+03   -0.79308E-09   -0.49267E-09  2344   0.300E-04
   1 F= -.68942235E+03 E0= -.68942235E+03  d E =-.230442E-31  mag=    -0.0000
  in kB      -1.27783    -1.12282    -1.19075     3.80769     0.13645    -0.11756
  largest force 0.8 meV/Å
```

The last point's cell, positions and forces are:

```
  volume of cell :     1331.49
      direct lattice vectors                 reciprocal lattice vectors
     5.536951000 -0.041014700  0.002169900     0.180614957  0.001368948 -0.000010100
    -0.072674800  9.588580300  0.011508400     0.000772418  0.104296118  0.000385149
     0.002104600 -0.092633600 25.080410200    -0.000015981 -0.000047976  0.039871580

 POSITION                                       TOTAL-FORCE (eV/Angst)
 -----------------------------------------------------------------------------------
      1.70256      6.33927     11.34578         0.000546      0.000105      0.000239
      1.70357      9.55728      1.06412        -0.000030      0.000092     -0.000090
      4.48801      7.93790      1.61895        -0.000393      0.000042     -0.000102
      3.13759      7.07254     24.44492         0.000150      0.000687     -0.000402
      0.30692      7.10368     24.45103         0.000151      0.000170     -0.000096
      4.47889      9.41077     24.45186         0.000538      0.000167      0.000042
      3.05562      7.11139     13.60046        -0.000165     -0.000429      0.000210
      0.34919      7.12171     13.59232        -0.000079     -0.000245     -0.000016
      1.71393      4.77359     13.59396        -0.000314     -0.000255     -0.000098
      4.48694      4.72005     11.90818         0.000007     -0.000008     -0.000317
      1.71173      6.36022      1.70332         0.000501      0.000312      0.000115
      1.76735     -0.05142     10.69143         0.000040     -0.000085      0.000235
      4.47895      7.91816     11.26168        -0.000511     -0.000438      0.000104
      3.12544      7.14658      9.00706        -0.000055      0.000140      0.000090
      0.29477      7.17559      9.01312         0.000081     -0.000082      0.000173
      4.46850      9.48363      9.01365         0.000306     -0.000262      0.000278
      3.06452      7.13287      3.95809         0.000079     -0.000301      0.000292
      0.35829      7.14353      3.94987        -0.000166      0.000102     -0.000023
      1.72271      4.79492      3.95113        -0.000475      0.000316     -0.000072
      4.49620      4.74101      2.26886         0.000049      0.000019     -0.000275
      4.50743      1.52456     11.34110         0.000549      0.000079      0.000295
      4.50842      4.74251      1.05890        -0.000010      0.000070      0.000099
      1.75589      3.16405      1.61204        -0.000543      0.000037     -0.000130
      0.40492      2.29940     24.43801         0.000402     -0.000299     -0.000426
      3.11130      2.28843     24.44622        -0.000080      0.000510     -0.000125
      1.74707      4.63700     24.44499        -0.000053      0.000116     -0.000022
      0.32371      2.33738     13.59366        -0.000276     -0.000128      0.000197
      3.15427      2.30720     13.58769        -0.000004     -0.000470      0.000010
      4.51861     -0.04119     13.58921        -0.000081     -0.000249     -0.000082
      1.75480     -0.05375     11.90139        -0.000007      0.000002     -0.000397
      4.51656      1.54549      1.69862         0.000652      0.000294      0.000121
      4.49951      4.72238     10.69823         0.000038     -0.000090      0.000174
      1.74680      3.14433     11.25487        -0.000583     -0.000422      0.000038
      0.39301      2.37314      9.00023         0.000102     -0.000371      0.000090
      3.09931      2.36050      9.00844        -0.000001      0.000145      0.000194
      1.73653      4.70984      9.00684         0.000004     -0.000300      0.000257
      0.33294      2.35848      3.95119        -0.000230      0.000582      0.000284
      3.16360      2.32925      3.94520         0.000094     -0.000293      0.000020
      4.52724     -0.01985      3.94645         0.000028      0.000330     -0.000085
      1.69132      9.55576      2.27408         0.000062      0.000048     -0.000424
      4.47647      7.91409     12.99611         0.000085     -0.000127      0.000036
      1.71657      6.27033     25.04927        -0.000026      0.000045     -0.000008
      4.48535      7.93540      3.35330        -0.000001      0.000078     -0.000032
      1.70502      6.34313      9.61131        -0.000062     -0.000035     -0.000014
      1.74443      3.14030     12.98930         0.000193     -0.000062      0.000019
      4.52120      1.45556     25.04456        -0.000368      0.000026      0.000058
      1.75343      3.16161      3.34640         0.000280      0.000088     -0.000060
      4.50972      1.52834      9.60664        -0.000247     -0.000086     -0.000002
      1.70276      6.33638     13.01667        -0.000458      0.000026      0.000023
      4.49024      7.84782     25.02854         0.000318      0.000013      0.000092
      1.71166      6.35791      3.37422        -0.000358      0.000198     -0.000096
      4.47870      7.92082      9.59085         0.000326     -0.000079     -0.000142
      4.50767      1.52163     13.01199        -0.000428     -0.000104      0.000172
      1.75795      3.07403     25.02162         0.000229      0.000585      0.000087
      4.51666      1.54314      3.36952        -0.000266     -0.000297     -0.000131
      1.74647      3.14702      9.58404         0.000219      0.000166     -0.000203
      1.71546      3.10444     19.02662         0.000060      0.000137     -0.000078
      1.70573      9.48005     21.90977        -0.000066      0.000017     -0.000174
      4.48788      4.70407     16.14622         0.000098     -0.000037     -0.000090
      4.44782      7.88367     19.03307         0.000070     -0.000125     -0.000049
      4.51041      4.66674     21.90344        -0.000007     -0.000049     -0.000091
      1.75584     -0.07061     16.13759         0.000077      0.000021      0.000006
      1.69324      9.54695      6.48570        -0.000054     -0.000039      0.000153
      4.49795      4.73204      6.48104         0.000062     -0.000000      0.000150
 -----------------------------------------------------------------------------------
    total drift:                               -0.000798     -0.001301     -0.051552
```

### From the stresses to their changes

With a finite basis, VASP's normal stresses carry an offset, which its energies don't, and which falls as one over the volume. It can be read from any strain that changes the volume, provided that both its cells settled and stayed in the same state. Between the two signs, Simpson's rule gives the work per volume as (σ₊ + 4σ₀ + σ₋)·ε/3, and the excess of that over the rise in energy per volume, divided by the change in relative volume, is the offset.

| strain | work (MPa) | rise in energy (MPa) | change in relative volume | offset (GPa) |
| --- | --- | --- | --- | --- |
| 1 | 2.36 | -0.06 | 0.020 | 0.121 |
| 2 | 2.30 | -0.15 | 0.020 | 0.123 |
| 3 | 2.36 | -0.17 | 0.020 | 0.126 |

Their median, 0.123 GPa, times the unstrained volume over the cell's own, is taken off every normal stress from here on. The values span 0.005 GPa. That leaves the unstrained cell with a stress of -0.002 -0.003 -0.005 -0.007 0.002 0.000 GPa.

Strain 1. Less the offset, the relaxed stress is 1.101 0.590 0.040 -0.012 0.002 0.000 GPa, and the opposite strain's -1.124 -0.627 -0.046 -0.009 0.001 0.001. Half their difference is 1.113 0.609 0.043 -0.001 0.001 0.000 GPa. From the first points, with the atoms clamped, it is 1.793 0.532 0.233 0.068 0.000 0.000 GPa. The atoms relaxed away from where the strain put them. Taking half the difference between the two signs, the root mean square and the largest shift of each element are, in mÅ: O 12.5 and 18.8; Al 10.4 and 14.3; As 11.5 and 16.5; Xe 13.2 and 18.6.

Strain 2. Less the offset, the relaxed stress is 0.590 1.095 0.033 -0.003 0.001 0.001 GPa, and the opposite strain's -0.620 -1.128 -0.046 -0.016 0.002 0.000. Half their difference is 0.605 1.112 0.039 0.007 0.000 0.000 GPa. From the first points, with the atoms clamped, it is 0.532 1.793 0.232 -0.066 0.000 0.000 GPa. The atoms relaxed away from where the strain put them. Taking half the difference between the two signs, the root mean square and the largest shift of each element are, in mÅ: O 11.9 and 17.6; Al 10.2 and 14.2; As 10.7 and 15.3; Xe 12.6 and 18.2.

Strain 3. Less the offset, the relaxed stress is 0.036 0.026 0.059 -0.014 0.002 0.000 GPa, and the opposite strain's -0.039 -0.050 -0.070 -0.016 0.002 0.000. Half their difference is 0.038 0.038 0.065 0.001 0.000 0.000 GPa. From the first points, with the atoms clamped, it is 0.229 0.229 2.469 -0.001 -0.001 0.000 GPa. The atoms relaxed away from where the strain put them. Taking half the difference between the two signs, the root mean square and the largest shift of each element are, in mÅ: O 29.0 and 45.7; Al 28.5 and 40.2; As 28.6 and 40.3; Xe 27.8 and 39.9.

Strain 4. Less the offset, the relaxed stress is -0.009 0.007 -0.005 0.065 0.002 0.000 GPa, and the opposite strain's 0.008 -0.018 -0.008 -0.083 0.001 0.000. Half their difference is -0.008 0.013 0.002 0.074 0.000 0.000 GPa. From the first points, with the atoms clamped, it is 0.102 -0.099 -0.002 0.571 0.000 0.000 GPa. The atoms relaxed away from where the strain put them. Taking half the difference between the two signs, the root mean square and the largest shift of each element are, in mÅ: O 29.3 and 48.4; Al 27.9 and 39.3; As 28.2 and 39.8; Xe 29.3 and 41.8.

Strain 5. Less the offset, the relaxed stress is 0.003 -0.009 -0.009 -0.013 0.074 -0.009 GPa, and the opposite strain's 0.003 -0.011 -0.009 -0.017 -0.069 0.007. Half their difference is 0.000 0.001 0.000 0.002 0.072 -0.008 GPa. From the first points, with the atoms clamped, it is 0.000 0.000 -0.001 0.000 0.572 0.102 GPa. The atoms relaxed away from where the strain put them. Taking half the difference between the two signs, the root mean square and the largest shift of each element are, in mÅ: O 30.5 and 50.3; Al 29.0 and 41.1; As 29.6 and 42.0; Xe 30.0 and 42.7.

Strain 6. Less the offset, the relaxed stress is 0.005 -0.010 -0.003 -0.013 -0.009 0.381 GPa, and the opposite strain's 0.005 -0.010 -0.004 -0.014 0.012 -0.381. Half their difference is 0.000 0.000 0.000 0.000 -0.010 0.381 GPa. From the first points, with the atoms clamped, it is 0.000 0.001 0.001 0.000 0.102 0.945 GPa. The atoms relaxed away from where the strain put them. Taking half the difference between the two signs, the root mean square and the largest shift of each element are, in mÅ: O 8.7 and 14.0; Al 8.8 and 12.1; As 9.8 and 13.3; Xe 14.7 and 26.8.

### Checks

The energies give a second estimate of each strain's stiffness, ε·Cε/|ε|², which owes nothing to the stresses. It can be much noisier, since the number of plane waves changes in steps with the cell, and so is only a check against gross errors. The sag is the work done on a cell, by the trapezoid rule, less its rise in energy, as a mean over the two signs. It is near zero if the response is linear, and large if the atoms or electrons fell into another state.

| strain | stiffness from the stresses (GPa) | from the energies (GPa) | mean sag (meV/atom) | largest shift of an atom (mÅ) | largest stress that the fit misses (GPa) |
| --- | --- | --- | --- | --- | --- |
| 1 | 111.3 | 111.8 | -0.004 | 27.1 | 0.003 |
| 2 | 111.2 | 112.1 | -0.006 | 23.4 | 0.002 |
| 3 | 6.5 | 6.5 | 0.000 | 58.9 | 0.003 |
| 4 | 4.9 | 4.3 | 0.009 | 57.0 | 0.002 |
| 5 | 4.8 | 4.7 | 0.002 | 57.9 | 0.001 |
| 6 | 25.4 | 25.8 | -0.006 | 30.8 | 0.001 |

To test the k-mesh, strain 1's relaxed cells were calculated again on a 4×3×1 mesh, without relaxing further. Less the offset, the stress came out, in GPa, as:

```
strain 1          1.1006 0.5883 0.0388 -0.0115 0.0020 0.0003
strain 1 reversed -1.1238 -0.6289 -0.0474 -0.0094 0.0010 0.0007
```

Divided by the strain's smallest component, 1%, the change in half their difference moves a constant by at most 0.03 GPa.

To test the strain's size, strain 6 was repeated at half of it.

For ε₆ = 0.75%, the points were:

```
point 1
DAV:  23    -0.689431366779E+03   -0.41439E-06   -0.18527E-05  5104   0.148E-02
   1 F= -.68943137E+03 E0= -.68943137E+03  d E =-.333731E-17  mag=    -0.0000
  in kB      -1.18249    -1.21873    -1.21836    -4.72624     0.06902    -0.52498
  largest force 255.2 meV/Å
point 2
DAV:   8    -0.689439955880E+03   -0.33461E-06   -0.37520E-06  3352   0.131E-02
   1 F= -.68943996E+03 E0= -.68943996E+03  d E =-.194972E-13  mag=    -0.0000
  in kB      -1.18045    -1.16621    -1.16367    -2.04985     0.07407    -0.14985
  largest force 30.7 meV/Å
point 3
DAV:   7    -0.689440105410E+03   -0.71847E-06   -0.66533E-06  3928   0.101E-02
   1 F= -.68944011E+03 E0= -.68944011E+03  d E =-.288887E-11  mag=    -0.0000
  in kB      -1.21997    -1.18345    -1.19175    -1.89722     0.07894     0.12556
  largest force 8.9 meV/Å
point 4
DAV:   7    -0.689439969506E+03   -0.20223E-05   -0.10732E-05  4272   0.121E-02
   1 F= -.68943997E+03 E0= -.68943997E+03  d E =-.180145E-39  mag=     0.0000
  in kB      -1.23534    -1.15785    -1.20162    -1.87372     0.08953     0.22754
  largest force 11.4 meV/Å
point 5
DAV:  14    -0.689440104643E+03    0.32058E-07   -0.54942E-08  2512   0.860E-04
   1 F= -.68944010E+03 E0= -.68944010E+03  d E =-.118887E-32  mag=     0.0000
  in kB      -1.26684    -1.15789    -1.21750    -1.88345     0.11485     0.14214
  largest force 7.8 meV/Å
point 6
DAV:  14    -0.689440202976E+03   -0.12093E-07   -0.38708E-08  2560   0.945E-04
   1 F= -.68944020E+03 E0= -.68944020E+03  d E =-.795330E-34  mag=    -0.0000
  in kB      -1.24976    -1.15496    -1.20006    -1.93135     0.12240    -0.02763
  largest force 8.7 meV/Å
point 7
DAV:  14    -0.689440237070E+03   -0.78580E-08   -0.18390E-08  2368   0.699E-04
   1 F= -.68944024E+03 E0= -.68944024E+03  d E =-.468051E-32  mag=     0.0000
  in kB      -1.24471    -1.14877    -1.19449    -1.90806     0.12569     0.00625
  largest force 2.1 meV/Å
point 8
DAV:  14    -0.689440237063E+03   -0.47876E-08   -0.12977E-08  2344   0.555E-04
   1 F= -.68944024E+03 E0= -.68944024E+03  d E =-.208212E-31  mag=     0.0000
  in kB      -1.24428    -1.14836    -1.19375    -1.90808     0.12569     0.00623
  largest force 2.2 meV/Å
```

For ε₆ = −0.75%, the points were:

```
point 1
DAV:  23    -0.689431346060E+03   -0.24860E-06   -0.20281E-05  5184   0.160E-02
   1 F= -.68943135E+03 E0= -.68943135E+03  d E =-.159082E-17  mag=    -0.0000
  in kB      -1.16840    -1.20322    -1.20355     4.72409     0.07239     0.49050
  largest force 255.5 meV/Å
point 2
DAV:   8    -0.689439962043E+03   -0.18468E-06   -0.39638E-06  3320   0.141E-02
   1 F= -.68943996E+03 E0= -.68943996E+03  d E =-.849506E-15  mag=    -0.0000
  in kB      -1.18095    -1.17314    -1.16262     2.04613     0.06746     0.12516
  largest force 30.1 meV/Å
point 3
DAV:   7    -0.689440053328E+03   -0.49043E-06   -0.82759E-06  4072   0.108E-02
   1 F= -.68944005E+03 E0= -.68944005E+03  d E =-.107178E-13  mag=    -0.0000
  in kB      -1.22165    -1.18656    -1.19115     1.88900     0.07881    -0.18662
  largest force 9.6 meV/Å
point 4
DAV:   7    -0.689440031614E+03   -0.12912E-05   -0.89462E-06  3984   0.116E-02
   1 F= -.68944003E+03 E0= -.68944003E+03  d E =-.772595E-13  mag=     0.0000
  in kB      -1.23471    -1.16002    -1.19545     1.88340     0.09042    -0.23266
  largest force 9.1 meV/Å
point 5
DAV:  14    -0.689440042166E+03    0.22512E-07   -0.93920E-08  2560   0.149E-03
   1 F= -.68944004E+03 E0= -.68944004E+03  d E =-.269881E-40  mag=     0.0000
  in kB      -1.29155    -1.15360    -1.23036     1.89970     0.13225    -0.12279
  largest force 15.2 meV/Å
point 6
DAV:  14    -0.689440207882E+03   -0.11707E-07   -0.22426E-08  2416   0.731E-04
   1 F= -.68944021E+03 E0= -.68944021E+03  d E =-.591115E-11  mag=    -0.0000
  in kB      -1.25563    -1.15654    -1.20468     1.90584     0.11897    -0.08569
  largest force 4.9 meV/Å
point 7
DAV:  14    -0.689440256057E+03    0.19252E-07   -0.26865E-08  2456   0.792E-04
   1 F= -.68944026E+03 E0= -.68944026E+03  d E =-.870981E-33  mag=     0.0000
  in kB      -1.24808    -1.14483    -1.19015     1.89629     0.13820    -0.05406
  largest force 2.1 meV/Å
point 8
DAV:  14    -0.689440256058E+03    0.80763E-09   -0.43858E-09  2356   0.243E-04
   1 F= -.68944026E+03 E0= -.68944026E+03  d E =-.152995E-31  mag=     0.0000
  in kB      -1.24715    -1.14384    -1.18959     1.89634     0.13819    -0.05402
  largest force 2.1 meV/Å
```

Less the offset, the relaxed stress is 0.002 -0.008 -0.003 -0.013 -0.001 0.191 GPa, and the opposite strain's 0.002 -0.008 -0.004 -0.014 0.005 -0.190. Half their difference is 0.000 0.000 0.000 0.001 -0.003 0.190 GPa. Doubled, that is 0.000 0.000 0.000 0.001 -0.006 0.380 GPa, against the whole strain's 0.000 0.000 0.000 0.000 -0.010 0.381. The difference has a part of 0.0001 GPa that is common to the three normal stresses, and at most 0.0044 GPa besides. The first is read as noise in the pressure, which any strain would have, and over a normal strain of 1% it is 0.01 GPa in a constant. The second holds noise as well as any curvature, and over the whole strain's smallest component, 1.5%, it is 0.29 GPa.

### The tensor

A least-squares fit of a tensor with the crystal's symmetry to all these stresses has 15 to spare. It leaves at most 0.30 GPa unexplained in a constant, and a standard deviation of 0.16 GPa. With the atoms relaxed it is, in GPa:

```
   111.3     60.7      4.0     -0.4      0.0      0.0
    60.7    111.2      3.9      0.8      0.0      0.0
     4.0      3.9      6.5      0.1      0.0      0.0
    -0.4      0.8      0.1      4.9      0.1      0.0
     0.0      0.0      0.0      0.1      4.8     -0.6
     0.0      0.0      0.0      0.0     -0.6     25.4
```

With the atoms clamped it is:

```
   179.3     53.2     23.1      6.8      0.0      0.0
    53.2    179.3     23.1     -6.6      0.0      0.0
    23.1     23.1    246.9     -0.1     -0.1      0.0
     6.8     -6.6     -0.1     38.1      0.0      0.0
     0.0      0.0     -0.1      0.0     38.1      6.8
     0.0      0.0      0.0      0.0      6.8     63.0
```

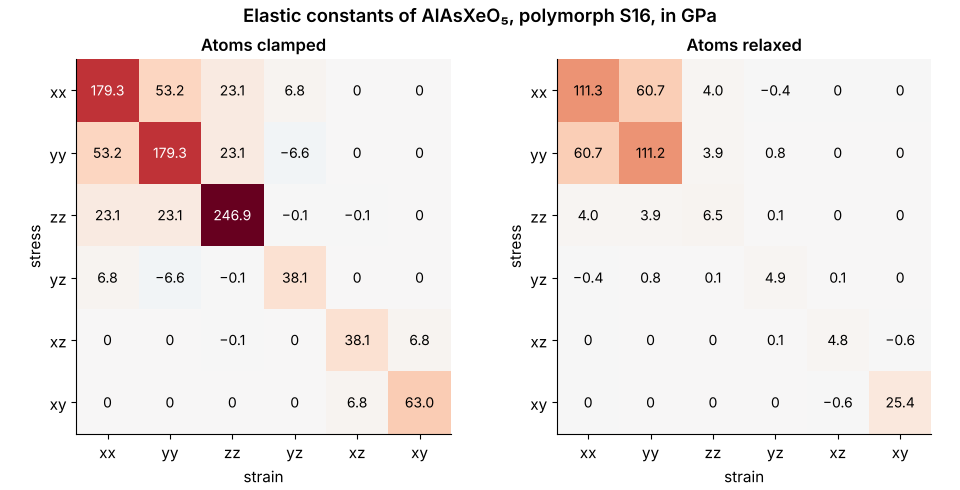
The elastic constants of polymorph S16 in GPa, with the atoms carried along by the strain (left) and after they relax (right). The atoms' own relaxation lowers the six diagonal constants by 38 to 97%.

The error bar of a constant is taken as the root of the summed squares of the fit's scatter, the change with the mesh and the change with the size of the strain, which is √(0.16² + 0.03² + 0.29²) = 0.34 GPa. A constant with an index of 1, 2 or 3 also has the noise in the pressure, which makes √(0.34² + 0.01²) = 0.34 GPa. It covers those alone, as far as the runs here test them. It leaves out the cutoff, the Fourier grids, the limit on forces, the stress left in the unstrained cell, the functional's error and the effect of temperature.

A crystal is mechanically stable if every strain costs energy, which needs all six eigenvalues to be positive in Kelvin's form, where each shear's row and column is multiplied by √2. They are 6.3, 9.5, 9.9, 50.5, 50.8 and 172.1 GPa. It is mechanically stable, since the tensor's least eigenvalue is 6.3 GPa, for a strain in the proportions ε₃ = 1, ε₄ = −0.05. This tests uniform strains only. The atoms relax within each strained cell's own size and symmetry, so an unstable vibration need not show.

### A polycrystal's moduli

The compliance is the tensor's inverse. In 1/TPa it is:

```
   12.92    -6.93    -3.97     2.26     0.04     0.01
   -6.93    12.92    -3.33    -2.57    -0.06    -0.01
   -3.97    -3.33   158.82    -3.05    -0.34    -0.03
    2.26    -2.57    -3.05   203.00    -3.16    -0.15
    0.04    -0.06    -0.34    -3.16   209.61     5.10
    0.01    -0.01    -0.03    -0.15     5.10    39.51
```

Voigt's bound gives every grain the same strain. With A = C₁₁ + C₂₂ + C₃₃ = 228.9, B = C₁₂ + C₁₃ + C₂₃ = 68.6 and D = C₄₄ + C₅₅ + C₆₆ = 35.1 GPa, the bulk modulus is (A + 2B)/9 = 40.7 GPa and the shear modulus (A − B + 3D)/15 = 17.7 GPa. Reuss's bound gives every grain the same stress. The same sums of the compliance are A′ = 184.66, B′ = -14.23 and D′ = 452.12 per TPa, so the bulk modulus is 1/(A′ + 2B′) = 6.4 GPa and the shear modulus 15/(4A′ − 4B′ + 3D′) = 7.0 GPa.

Hill's means of the two bounds are K = 23.5 GPa and G = 12.3 GPa. Young's modulus is then 9KG/(3K + G) = 31.5 GPa, and Poisson's ratio (3K − 2G)/(6K + 2G) = 0.277. The universal index of anisotropy comes from the ratios of the bounds, as 5 × 17.711/6.971 + 40.673/6.402 − 6 = 13.06, where an isotropic solid has 0. The bounds are so far apart that the means are only a rough guide.

Pugh's ratio K/G is 1.91. The larger it is, the more easily the crystal shears for its resistance to compression.

### How it depends on direction

Written with four indices, C_ijkl is the entry of Voigt's matrix, and S_ijkl is that of the compliance above, halved for each of its two pairs of indices that is a shear. Along a unit vector n, Young's modulus is 1/(S_ijkl n_i n_j n_k n_l), and the linear compressibility, by which a pressure shortens that direction, is S_ijkk n_i n_j. The shear modulus and Poisson's ratio also depend on a second direction at right angles, so the table has their ranges. The squares of the three sound speeds are the eigenvalues of C_ijkl n_j n_l over the density. The directions are those of the conventional cell.

| direction | Young's modulus (GPa) | linear compressibility (1/TPa) | shear modulus (GPa) | Poisson's ratio | sound speeds (km/s) |
| --- | --- | --- | --- | --- | --- |
| [1 0 0] | 77.4 | 2.02 | 4.8 to 25.4 | 0.28 to 0.57 | 1.24, 2.85, 5.97 |
| [0 1 0] | 77.5 | 2.65 | 4.9 to 25.3 | 0.26 to 0.54 | 1.26, 2.85, 5.96 |
| [0 0 1] | 6.3 | 151.53 | 4.7 to 5.0 | 0.02 to 0.03 | 1.23, 1.26, 1.44 |
| [1 1 0] | 77.6 | 2.51 | 4.8 to 25.3 | 0.24 to 0.57 | 1.24, 2.85, 5.97 |
| [1 −1 0] | 77.7 | 2.48 | 4.9 to 25.3 | 0.24 to 0.57 | 1.26, 2.85, 5.97 |
| [1 0 1] | 6.5 | 144.66 | 4.8 to 5.2 | 0.02 to 0.04 | 1.33, 1.38, 1.84 |
| [1 0 −1] | 6.5 | 144.51 | 4.9 to 5.1 | 0.02 to 0.04 | 1.33, 1.38, 1.84 |
| [0 1 1] | 7.1 | 131.76 | 5.1 to 5.3 | 0.03 to 0.04 | 1.34, 1.49, 2.50 |
| [0 1 −1] | 6.9 | 133.33 | 5.2 to 5.5 | 0.04 | 1.34, 1.59, 2.45 |
| [1 1 1] | 7.3 | 126.53 | 5.1 to 5.6 | 0.03 to 0.05 | 1.34, 1.62, 2.70 |
| [1 1 −1] | 7.1 | 127.92 | 5.3 to 5.6 | 0.03 to 0.06 | 1.33, 1.62, 2.71 |
| [1 −1 1] | 7.2 | 128.05 | 5.4 to 5.5 | 0.03 to 0.05 | 1.33, 1.62, 2.71 |
| [1 −1 −1] | 7.3 | 126.39 | 5.2 to 5.5 | 0.03 to 0.04 | 1.34, 1.60, 2.71 |

Over all directions, given as Cartesian unit vectors, Young's modulus runs from 6.3 GPa along (0.00, -0.03, 1.00) to 77.9 GPa along (0.82, -0.58, 0.01), and the linear compressibility runs from 2.02 per TPa along (1.00, 0.03, 0.00) to 151.54 per TPa along (0.00, -0.01, 1.00). The shear modulus runs from 4.7 to 25.4 GPa, and Poisson's ratio from 0.02 to 0.57.

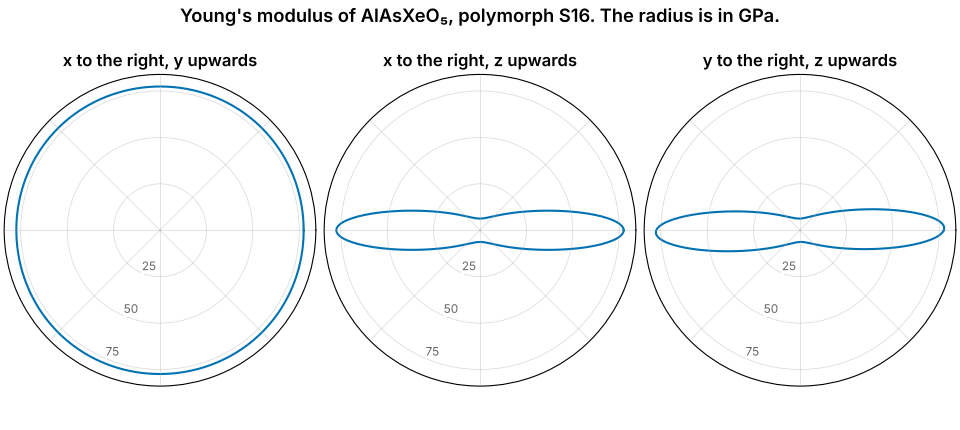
Young's modulus of polymorph S16 along each direction in the three Cartesian planes. An isotropic solid would give three equal circles. Over all directions, in these planes or not, it runs from 6.3 to 77.9 GPa.

### Sound and the Debye temperature

With the standard atomic masses, the cell's 2505.53 u in 1331.56 Å³ make a density ρ of 3.125 g/cm³. In a polycrystal the longitudinal speed is √((K + 4G/3)/ρ) = 3.578 km/s and the transverse √(G/ρ) = 1.987 km/s. With these as v_l and v_t, Debye's mean speed is v = [(2/v_t³ + 1/v_l³)/3]^(−1/3) = 2.213 km/s. Averaging the single crystal's own 1/v³ over directions gives 1.714 km/s instead. With 64 atoms in the cell, Debye's wave number is k_D = (6π² N/V)^(1/3) = 1.4172 per Å, and the Debye temperature is ħ k_D v/k_B = 240 K. It governs the lattice's heat capacity at low temperatures, and ignores the optical branches.

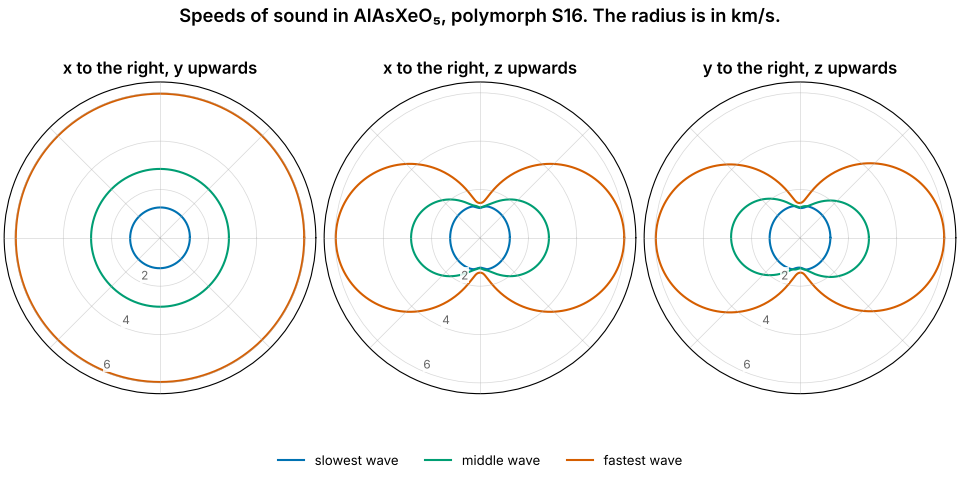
The phase speeds of the three sound waves of polymorph S16 along each direction in the three Cartesian planes. In these planes the slowest falls to 1.23 km/s, and the fastest reaches 5.97 km/s.

For error bars, the working above was repeated on 1,000 tensors. In each, every independent constant was shifted by a Gaussian draw with a standard deviation of 0.34 GPa. The noise in the pressure, 0.01 GPa, was drawn once for all the constants whose indices are both at most 3, and separately for each that has one such index. Half the range that holds the middle 68% of the results gives K = 23.5 ± 0.2 GPa, G = 12.3 ± 0.2 GPa, a Young's modulus of 31.5 ± 0.4 GPa, a Poisson's ratio of 0.277 ± 0.003, a longitudinal speed of 3.58 ± 0.02 km/s, a transverse speed of 1.99 ± 0.01 km/s and a Debye temperature of 240 ± 2 K. These leave out the uncertainty of Hill's mean itself, which the bounds put within ±17.1 GPa for K and ±5.4 GPa for G.

### Films

A film that is held to a substrate has an equal strain e in its plane and no stress on its faces. Its energy per volume is M e², where M is the plane's biaxial modulus, and its strain along the normal is proportional to e. The tensor gives these for the low-index planes:

| plane | biaxial modulus (GPa) | normal strain over e | energy at a misfit of 2% (meV/atom) |
| --- | --- | --- | --- |
| (1 0 0) | 43.8 | -0.58 | 2.3 |
| (0 1 0) | 44.1 | -0.58 | 2.3 |
| (0 0 1) | 167.1 | -1.22 | 8.7 |
| (1 1 0) | 44.0 | -0.58 | 2.3 |
| (1 0 1) | 44.2 | -0.58 | 2.3 |
| (1 0 −1) | 44.1 | -0.59 | 2.3 |
| (1 −1 0) | 43.9 | -0.58 | 2.3 |
| (0 1 1) | 45.5 | -0.53 | 2.4 |
| (0 1 −1) | 44.5 | -0.64 | 2.3 |
| (1 1 1) | 43.9 | -0.62 | 2.3 |
| (1 1 −1) | 44.5 | -0.54 | 2.3 |
| (1 −1 1) | 44.5 | -0.54 | 2.3 |
| (1 −1 −1) | 43.8 | -0.62 | 2.3 |

### How far to trust it

These are the constants of a perfect crystal at 0 K without vibrations. Warming usually softens a crystal, and pores soften a polycrystal much more. No error bar here covers the functional's own error. The cell has no centre of inversion, so a strain may polarise it. These constants are at zero electric field, and the sound speeds leave out the stiffening that such a polarisation would bring.

## Ideal strength of AlAsXeO5, polymorph S16

The ideal strength is the highest stress that a perfect crystal bears before it gives way. A real one fails at its flaws far sooner, but the ideal strength sets the limit, and shows which bonds go first and whether shear or tension is the easier way to fail.

The settings and the unstrained structure are those of the elastic constants: VASP with plane waves up to 600 eV and r²SCAN+rVV10, in a cell of 64 atoms with a 3×2×1 k-mesh. There is no spin–orbit coupling. The spins are in the lowest collinear order that was found for this structure. A load is applied in steps, each to the last one's relaxed cell. One strain is imposed, and the other five and the atoms relax until those stresses match the unstrained cell's, to forces under 10 meV/Å, or 20 after eight points. A relaxation starts from a guess in the open learned potential PET-OMat, where that stays near the start. That guess could break a bond too soon, so where the stress falls by over 3% straight after its highest, the step is done again without it. A load ends once its stress has fallen by about 2% from its highest, or after twelve steps, or at a step that doesn't settle. So only the first peak is found, which may be a slip or a change of structure rather than a fracture. The first pull is across the most widely spaced planes. The shear slides the most widely spaced planes along their shortest repeat, in one sense only. The cell keeps whatever symmetry the load leaves it, so a weaker way of failing that breaks that symmetry, or needs a larger cell, would be missed. The numbers of k-points and of points in the Fourier grids stay as they were, so along a stretch the k-mesh gets finer and the grids coarser.

For each point the listings have VASP's last cycle, its energy in eV and its stress, and then the largest force. The stress is in kbar, in the order xx, yy, zz, xy, yz, zx, and is positive in compression. In the tables it is multiplied by −0.1 and resolved on the load. It is the true stress, and the strain is the engineering one. Normal stresses first have the finite basis's offset taken off, which is 0.123 GPa, with tension positive, times the unstrained volume over the cell's own. The unstrained cell keeps a stress of -0.002 -0.003 -0.005 -0.007 0.002 0.000 GPa, with tension positive and in the order xx, yy, zz, yz, xz, xy. Indices are the conventional cell's, and Cartesian directions refer to the frame that has x along a, y along b and z along c. The unstrained cell's last point was:

```
DAV:  14    -0.689446445458E+03    0.99317E-08   -0.15279E-08  2368   0.533E-04
   1 F= -.68944645E+03 E0= -.68944645E+03  d E =-.163592E-31  mag=     0.0000
  in kB      -1.21086    -1.19381    -1.18199    -0.00098     0.06759    -0.01716
```

Gaps are followed on the k-mesh alone, whose points are in the calculated cell's reciprocal vectors, so the true one may be smaller.

The levels, in eV, are:

```
on the mesh  k = 0.3333 0.0000 0.0000  spin 1  highest filled -1.8730  lowest empty 0.5170
on the mesh  k = 0.3333 0.5000 0.0000  spin 2  highest filled -1.8902  lowest empty 0.5157
```

The gap is 0.5157 − (-1.8730) = 2.3887 eV.

### The pull across (0 0 1)

In Cartesian axes the pull is along (0.00, 0.00, 1.00). Each step adds a strain of 4% to the last cell.

Step 1:

```
point 1
DAV:  22    -0.687972969488E+03    0.44631E-06   -0.25713E-05  5368   0.199E-02
   1 F= -.68797297E+03 E0= -.68797297E+03  d E =-.236417E-28  mag=     0.0000
  in kB      -9.36146    -9.34188   -84.85690    -0.00135     0.13439     0.01840
  largest force 3162.0 meV/Å
point 2
DAV:  13    -0.689363652993E+03   -0.11583E-05   -0.73886E-06  4032   0.103E-02
   1 F= -.68936365E+03 E0= -.68936365E+03  d E =-.105941E-12  mag=    -0.0000
  in kB      -2.42647    -2.46778     9.31039    -0.00668     0.02574    -0.01478
  largest force 450.8 meV/Å
point 3
DAV:  11    -0.689407506372E+03    0.23592E-05   -0.55597E-06  3848   0.177E-02
   1 F= -.68940751E+03 E0= -.68940751E+03  d E =-.820842E-11  mag=    -0.0000
  in kB      -1.12276    -1.10259    -4.83936    -0.00281     0.07377    -0.01508
  largest force 154.6 meV/Å
point 4
DAV:  10    -0.689413198147E+03    0.16632E-05   -0.35859E-06  3648   0.964E-03
   1 F= -.68941320E+03 E0= -.68941320E+03  d E =-.280886E-39  mag=    -0.0000
  in kB      -1.13997    -1.11498    -3.65366     0.00100     0.07294    -0.01578
  largest force 39.2 meV/Å
point 5
DAV:   8    -0.689413831754E+03    0.18697E-05   -0.16742E-05  4656   0.235E-02
   1 F= -.68941383E+03 E0= -.68941383E+03  d E =-.969523E-40  mag=    -0.0000
  in kB      -1.16228    -1.14400    -2.52474     0.00067     0.06941    -0.01760
  largest force 12.4 meV/Å
point 6
DAV:  11    -0.689408070044E+03    0.26825E-05   -0.21937E-05  4888   0.178E-02
   1 F= -.68940807E+03 E0= -.68940807E+03  d E =-.250966E-11  mag=     0.0000
  in kB      -1.14050    -1.13972    -0.19161    -0.00268     0.07032    -0.01519
  largest force 104.2 meV/Å
point 7
DAV:  11    -0.689413416438E+03   -0.44599E-06   -0.84446E-06  4208   0.109E-02
   1 F= -.68941342E+03 E0= -.68941342E+03  d E =-.960588E-11  mag=     0.0000
  in kB      -1.15492    -1.14205    -2.31424    -0.00115     0.06599    -0.01581
  largest force 27.1 meV/Å
point 8
DAV:   6    -0.689413511479E+03   -0.11888E-05   -0.17915E-05  4200   0.207E-02
   1 F= -.68941351E+03 E0= -.68941351E+03  d E =-.235005E-41  mag=     0.0000
  in kB      -1.23664    -1.22229    -2.62751    -0.00063     0.07316    -0.01732
  largest force 13.6 meV/Å
point 9
DAV:  13    -0.689407541760E+03    0.31929E-05   -0.26345E-06  3784   0.104E-02
   1 F= -.68940754E+03 E0= -.68940754E+03  d E =-.196688E-35  mag=    -0.0000
  in kB      -1.29935    -1.23973    -5.38294    -0.00585     0.11984    -0.02776
  largest force 212.1 meV/Å
point 10
DAV:  13    -0.689413620654E+03    0.19894E-05   -0.44661E-06  3840   0.970E-03
   1 F= -.68941362E+03 E0= -.68941362E+03  d E =-.787631E-40  mag=     0.0000
  in kB      -1.21081    -1.19094    -3.05843    -0.00133     0.07729    -0.01958
  largest force 24.1 meV/Å
point 11
DAV:   6    -0.689413610130E+03   -0.20236E-05   -0.93967E-06  3984   0.147E-02
   1 F= -.68941361E+03 E0= -.68941361E+03  d E =-.201613E-40  mag=     0.0000
  in kB      -1.15661    -1.13878    -2.98680    -0.00201     0.07862    -0.02006
  largest force 13.4 meV/Å
```

The last point's cell, positions and forces are:

```
  volume of cell :     1383.08
      direct lattice vectors                 reciprocal lattice vectors
     5.533247287  0.000519042  0.002822480     0.180725715  0.000014096 -0.000028290
    -0.000745971  9.582922620  0.009441200    -0.000009991  0.104351906  0.000397647
     0.004090809 -0.099394926 26.083638683    -0.000019552 -0.000037773  0.038338068

 POSITION                                       TOTAL-FORCE (eV/Angst)
 -----------------------------------------------------------------------------------
      1.76324      6.35029     11.74328        -0.000496     -0.000120      0.000554
      1.76432      9.55912      1.17957         0.000019      0.000185      0.006758
      4.53049      7.96170      1.74399         0.000504      0.000338     -0.004021
      3.18317      7.08431     25.57476        -0.000139      0.000841      0.001610
      0.35463      7.08327     25.57320         0.000615      0.000239      0.001126
      4.53608      9.42628     25.57770        -0.000153      0.000358      0.000792
      3.11461      7.12883     13.99566        -0.000139     -0.001267     -0.001669
      0.40918      7.12791     13.99432         0.000828      0.000148     -0.002447
      1.76300      4.78585     13.99309        -0.000392      0.000098     -0.001054
      4.53008      4.75313     12.30117         0.000048     -0.000139     -0.007803
      1.76373      6.36462      1.82899        -0.000050      0.000015      0.010079
      1.76435     -0.03672     11.08464        -0.000210      0.000016      0.005873
      4.52947      7.94889     11.65608        -0.000164     -0.000207     -0.003618
      3.17715      7.17094      9.40448        -0.000457      0.001145     -0.001424
      0.34925      7.16919      9.40309        -0.001637      0.000398     -0.001364
      4.53078      9.51304      9.40695        -0.000266     -0.000740     -0.002284
      3.11422      7.14406      4.08212         0.000764      0.000146      0.003851
      0.40958      7.14244      4.08084         0.000608     -0.000501      0.003588
      1.76337      4.80095      4.07922         0.000714      0.000292      0.003495
      4.53062      4.76691      2.38619         0.000066      0.000067     -0.003859
      4.53033      1.55914     11.73993        -0.000322     -0.000362      0.000862
      4.53130      4.76794      1.17622         0.000057      0.000149      0.007000
      1.76429      3.16999      1.73781         0.000572      0.000266     -0.003793
      0.41693      2.29262     25.56858        -0.000210      0.000795      0.001043
      3.12167      2.29211     25.56982         0.000531      0.000023      0.001893
      1.76984      4.63458     25.57151        -0.000063      0.000262      0.000840
      0.34794      2.33765     13.98957        -0.001509     -0.000628     -0.001399
      3.17579      2.33626     13.99095        -0.000624     -0.001307     -0.001637
      4.53025     -0.00534     13.98970         0.000385      0.000369     -0.001328
      1.76388     -0.03864     12.29466        -0.000019     -0.000247     -0.007571
      4.53075      1.57343      1.82565        -0.000119      0.000222      0.010873
      4.53054      4.75499     11.09115        -0.000120      0.000040      0.005958
      1.76333      3.15716     11.64996        -0.000308     -0.000109     -0.003291
      0.41171      2.37844      9.39827         0.000346      0.000234     -0.002228
      3.11705      2.37877      9.39983        -0.000439      0.000959     -0.001994
      1.76421      4.72132      9.40086        -0.000794     -0.000649     -0.001648
      0.34804      2.35230      4.07594         0.000818      0.000044      0.003765
      3.17664      2.35129      4.07750         0.000888     -0.000276      0.002736
      4.53036      0.00976      4.07590         0.000730      0.000315      0.003721
      1.76362      9.55813      2.38954         0.000018      0.000053     -0.003125
      4.52893      7.94563     13.39095         0.000197     -0.000305      0.002217
      1.76477      6.36630      0.09367         0.000123      0.000385      0.005959
      4.52917      7.96034      3.47936         0.000140     -0.000020     -0.012235
      1.76341      6.35321     10.00844        -0.000435     -0.000010     -0.000130
      1.76256      3.15393     13.38482        -0.000258     -0.000380      0.002400
      4.53179      1.57512      0.09032         0.000090      0.000356      0.006019
      1.76296      3.16862      3.47318         0.000158      0.000058     -0.012250
      4.53077      1.56201     10.00510         0.000062      0.000110     -0.000180
      1.76243      6.34814     13.41480         0.000247      0.000135     -0.000281
      4.53132      7.96356      0.07238        -0.000577     -0.000592      0.003959
      1.76263      6.36306      3.50069        -0.000444     -0.000031     -0.012985
      4.52985      7.95074      9.98469         0.000661     -0.000387      0.004851
      4.52935      1.55696     13.41146         0.000144     -0.000330      0.000066
      1.76510      3.17186      0.06620        -0.000450     -0.000649      0.003862
      4.52966      1.57186      3.49735        -0.000643      0.000227     -0.013386
      1.76391      3.15902      9.97857         0.001155     -0.000046      0.005000
      1.76713      3.11087     19.75690        -0.000013     -0.000009     -0.000292
      1.76891      9.47293     22.91733         0.000108      0.000315     -0.000896
      4.53090      4.74050     16.63128        -0.000164     -0.000249      0.000769
      4.53353      7.91474     19.76245         0.000042     -0.000111     -0.000205
      4.53589      4.68347     22.91181         0.000146      0.000419     -0.000782
      1.76473     -0.05234     16.62272        -0.000195     -0.000228      0.000638
      1.76325      9.55281      6.74248        -0.000017     -0.000044     -0.000448
      4.53019      4.76161      6.73916         0.000044     -0.000081     -0.000528
 -----------------------------------------------------------------------------------
    total drift:                               -0.007675     -0.003154      0.152770
```

The levels, in eV, are:

```
on the mesh  k = 0.0000 0.5000 0.0000  spin 1  highest filled -2.1967  lowest empty 0.2768
on the mesh  k = 0.3333 0.5000 0.0000  spin 1  highest filled -2.2197  lowest empty 0.2708
```

The gap is 0.2708 − (-2.1967) = 2.4675 eV.

Step 2:

```
point 1
DAV:  22    -0.687888359655E+03    0.19626E-05   -0.30202E-05  5680   0.215E-02
   1 F= -.68788836E+03 E0= -.68788836E+03  d E =-.694128E-28  mag=     0.0000
  in kB      -8.78065    -8.76638   -82.96820    -0.00199     0.14970     0.02126
  largest force 3175.5 meV/Å
point 2
DAV:  16    -0.689256998454E+03    0.17491E-05   -0.79371E-06  4024   0.804E-03
   1 F= -.68925700E+03 E0= -.68925700E+03  d E =-.493247E-12  mag=    -0.0000
  in kB      -2.40986    -2.43580     8.48729    -0.00853     0.03547    -0.01581
  largest force 475.1 meV/Å
point 3
DAV:  11    -0.689309536706E+03   -0.90268E-06   -0.22237E-05  5512   0.178E-02
   1 F= -.68930954E+03 E0= -.68930954E+03  d E =-.936517E-13  mag=    -0.0000
  in kB      -1.10251    -1.10411    -5.87546     0.00477     0.07195    -0.00983
  largest force 182.7 meV/Å
point 4
DAV:  11    -0.689314543956E+03   -0.29878E-05   -0.49251E-06  4192   0.130E-02
   1 F= -.68931454E+03 E0= -.68931454E+03  d E =-.198963E-11  mag=     0.0000
  in kB      -1.08174    -1.04602    -6.31243    -0.01031     0.07488    -0.01411
  largest force 61.3 meV/Å
point 5
DAV:  11    -0.689318341583E+03   -0.97227E-06   -0.24175E-06  3624   0.972E-03
   1 F= -.68931834E+03 E0= -.68931834E+03  d E =-.608596E-12  mag=    -0.0000
  in kB      -1.10488    -1.09129    -3.87159     0.00113     0.06655    -0.01438
  largest force 62.3 meV/Å
point 6
DAV:  10    -0.689319454133E+03    0.16650E-05   -0.26722E-06  3456   0.886E-03
   1 F= -.68931945E+03 E0= -.68931945E+03  d E =-.713855E-13  mag=    -0.0000
  in kB      -1.10768    -1.09350    -3.43670     0.00116     0.06707    -0.01802
  largest force 21.2 meV/Å
point 7
DAV:  10    -0.689319569715E+03    0.25533E-05   -0.27441E-06  3528   0.816E-03
   1 F= -.68931957E+03 E0= -.68931957E+03  d E =-.139241E-13  mag=    -0.0000
  in kB      -1.15124    -1.13169    -3.82640    -0.00063     0.07185    -0.01856
  largest force 25.4 meV/Å
point 8
DAV:  11    -0.689319036762E+03   -0.18033E-05   -0.83054E-06  4168   0.114E-02
   1 F= -.68931904E+03 E0= -.68931904E+03  d E =-.180808E-14  mag=     0.0000
  in kB      -1.14985    -1.12123    -4.17796    -0.00642     0.08170    -0.01320
  largest force 49.9 meV/Å
point 9
DAV:  10    -0.689320293676E+03    0.12846E-05   -0.13966E-05  4664   0.142E-02
   1 F= -.68932029E+03 E0= -.68932029E+03  d E =-.127044E-15  mag=    -0.0000
  in kB      -1.13181    -1.11518    -4.12436    -0.00475     0.07742    -0.01417
  largest force 32.5 meV/Å
point 10
DAV:  16    -0.689315763465E+03    0.15797E-05   -0.46588E-06  3808   0.119E-02
   1 F= -.68931576E+03 E0= -.68931576E+03  d E =-.309402E-20  mag=     0.0000
  in kB      -1.08042    -1.08174    -4.13425    -0.00048     0.06769    -0.01735
  largest force 74.1 meV/Å
point 11
DAV:  11    -0.689325154226E+03    0.40941E-06   -0.21046E-05  4928   0.237E-02
   1 F= -.68932515E+03 E0= -.68932515E+03  d E =-.714986E-18  mag=    -0.0000
  in kB      -1.10271    -1.09477    -4.01108     0.00318     0.06242    -0.01899
  largest force 39.8 meV/Å
point 12
DAV:  12    -0.689326545715E+03   -0.25740E-06   -0.37750E-06  3536   0.942E-03
   1 F= -.68932655E+03 E0= -.68932655E+03  d E =-.250738E-16  mag=     0.0000
  in kB      -1.17123    -1.15904    -4.25214     0.00414     0.06230    -0.01770
  largest force 71.9 meV/Å
point 13
DAV:  12    -0.689326901849E+03   -0.13481E-05   -0.24962E-06  3472   0.920E-03
   1 F= -.68932690E+03 E0= -.68932690E+03  d E =-.101855E-16  mag=     0.0000
  in kB      -1.16665    -1.15825    -4.25152     0.00258     0.06176    -0.01771
  largest force 29.4 meV/Å
point 14
DAV:  10    -0.689328061199E+03    0.41469E-06   -0.60429E-06  3872   0.111E-02
   1 F= -.68932806E+03 E0= -.68932806E+03  d E =-.994290E-17  mag=    -0.0000
  in kB      -1.07955    -1.06752    -4.60590     0.00051     0.06893    -0.01487
  largest force 33.6 meV/Å
point 15
DAV:  23    -0.689328057563E+03    0.75994E-06   -0.28099E-05  4912   0.174E-02
   1 F= -.68932806E+03 E0= -.68932806E+03  d E =-.401741E-31  mag=    -0.0000
  in kB      -1.09618    -1.08803    -4.61767     0.00039     0.06614    -0.01483
  largest force 34.8 meV/Å
point 16
DAV:   9    -0.689328328346E+03   -0.13466E-05   -0.49527E-06  3984   0.789E-03
   1 F= -.68932833E+03 E0= -.68932833E+03  d E =-.634610E-25  mag=     0.0000
  in kB      -1.15435    -1.13099    -4.73811    -0.00211     0.06302    -0.01609
  largest force 9.1 meV/Å
```

The last point's cell, positions and forces are:

```
  volume of cell :     1436.86
      direct lattice vectors                 reciprocal lattice vectors
     5.530405771  0.000524764  0.003534962     0.180818587  0.000013704 -0.000046909
    -0.000726832  9.577557690 -0.003763636    -0.000010246  0.104410959  0.000530165
     0.007047950 -0.137741508 27.127042174    -0.000023564  0.000014484  0.036863664

 POSITION                                       TOTAL-FORCE (eV/Angst)
 -----------------------------------------------------------------------------------
      1.76450      6.33781     12.07097        -0.000275      0.000360      0.004422
      1.76289      9.54300      1.38915        -0.000235     -0.000195     -0.001319
      4.52704      7.94720      1.93278         0.000253     -0.000625      0.000228
      3.18311      7.02887     26.80639        -0.000888     -0.000106     -0.000228
      0.35669      7.02668     26.80481         0.001154     -0.001065     -0.000763
      4.53677      9.36981     26.80660         0.000337      0.001231     -0.000206
      3.11467      7.11905     14.32653        -0.000220      0.001025      0.000096
      0.41012      7.11686     14.32486         0.000477      0.000813     -0.000192
      1.76437      4.77659     14.32574         0.000032      0.000504     -0.000972
      4.52952      4.74085     12.63802         0.000191      0.000055      0.000439
      1.76208      6.35153      2.02289        -0.000003     -0.000338     -0.002631
      1.76529     -0.04818     11.43506         0.000190     -0.000058     -0.009070
      4.52959      7.93336     11.98058        -0.000440     -0.000180      0.005552
      3.17736      7.15483      9.72622         0.000557      0.000063     -0.001121
      0.35132      7.15079      9.72434        -0.000427      0.000042     -0.001056
      4.53253      9.49463      9.72659        -0.000255     -0.000955     -0.001117
      3.11120      7.13511      4.27637         0.001102     -0.000727      0.000626
      0.40704      7.13060      4.27457        -0.001227      0.000410      0.000700
      1.76301      4.79102      4.27638        -0.000276     -0.001231      0.000428
      4.52763      4.75531      2.60782        -0.000097     -0.000064      0.002523
      4.52994      1.54932     12.07461        -0.000007      0.000416      0.004946
      4.52859      4.75444      1.39814        -0.000162     -0.000140     -0.001275
      1.76256      3.15812      1.93302        -0.000064     -0.000597      0.000363
      0.41760      2.24094     26.80671        -0.001057     -0.001964     -0.000340
      3.12178      2.23760     26.80830         0.000795     -0.000853     -0.000140
      1.77252      4.58081     26.80690        -0.000482      0.000786     -0.000854
      0.34966      2.33039     14.32654         0.000007     -0.000034     -0.000172
      3.17580      2.32864     14.32847         0.000142     -0.000041     -0.000321
      4.52999     -0.01189     14.32933         0.000003      0.000302     -0.001259
      1.76469     -0.04830     12.64466         0.000144      0.000251     -0.001072
      4.52766      1.56303      2.02645         0.000180     -0.000131     -0.003105
      4.53021      4.74079     11.42841         0.000128     -0.000054     -0.004509
      1.76476      3.14444     11.98063        -0.000377      0.000018      0.005309
      0.41281      2.36537      9.72633         0.000553      0.000835     -0.001083
      3.11699      2.36228      9.72798        -0.000351      0.000360     -0.001292
      1.76757      4.70557      9.72648         0.000006     -0.000515     -0.000494
      0.34757      2.34461      4.27632         0.000924      0.001494      0.000507
      3.17357      2.34291      4.27837        -0.000868      0.000654      0.000513
      4.52804      0.00246      4.27982         0.000430     -0.000925      0.000231
      1.76201      9.54380      2.59883        -0.000217     -0.000080      0.005502
      4.52846      7.93371     13.71719         0.000215     -0.000165      0.000180
      1.76312      6.35041      0.28682         0.000332     -0.000695      0.001798
      4.52586      7.94825      3.66829        -0.000509      0.000468      0.001444
      1.76510      6.33740     10.33443         0.000008      0.000491      0.001623
      1.76364      3.14472     13.71725         0.000192      0.000845      0.000092
      4.52855      1.56188      0.29037        -0.000541      0.000156      0.001683
      1.76149      3.15923      3.66852         0.000391     -0.000768      0.001402
      4.53074      1.54891     10.33812         0.000113     -0.000432      0.001554
      1.76339      6.33773     13.74391         0.000345     -0.000986     -0.005119
      4.52811      7.94655      0.26079         0.000133      0.000150     -0.002379
      1.76081      6.35207      3.69503        -0.000364      0.000916      0.001873
      4.53020      7.93358     10.30803         0.000249      0.000950      0.000368
      4.52894      1.54929     13.74754         0.000170      0.000691     -0.005258
      1.76326      3.15755      0.26102        -0.000275      0.001520     -0.002391
      4.52672      1.56352      3.69857        -0.000061     -0.001150      0.002577
      1.76543      3.14454     10.30808         0.000192     -0.000647      0.000485
      1.77084      3.06787     20.51204        -0.000030     -0.000660      0.000216
      1.77282      9.41087     24.05882        -0.000092     -0.000171      0.000092
      4.52801      4.73474     17.04925        -0.000004      0.000120      0.000029
      4.53746      7.90313     20.50927        -0.000075      0.000903      0.000143
      4.53788      4.62050     24.06129        -0.000017     -0.000226     -0.000049
      1.76333     -0.05479     17.04672         0.000008      0.000178     -0.000309
      1.76305      9.53706      6.99452        -0.000012     -0.000101      0.001415
      4.52872      4.74860      6.99924        -0.000046     -0.000126      0.000738
 -----------------------------------------------------------------------------------
    total drift:                               -0.003928      0.008081      0.120633
```

The levels, in eV, are:

```
on the mesh  k = 0.0000 0.0000 0.0000  spin 1  highest filled -2.5131  lowest empty 0.0420
on the mesh  k = 0.3333 0.5000 0.0000  spin 2  highest filled -2.5424  lowest empty 0.0360
```

The gap is 0.0360 − (-2.5131) = 2.5491 eV.

Step 3:

```
point 1
DAV:  23    -0.687742033376E+03   -0.68258E-06   -0.10906E-05  3912   0.119E-02
   1 F= -.68774203E+03 E0= -.68774203E+03  d E =-.376872E-22  mag=    -0.0000
  in kB      -8.24959    -8.23981   -81.36894    -0.00196     0.06232     0.02033
  largest force 3185.3 meV/Å
point 2
DAV:  18    -0.689198153174E+03    0.37201E-06   -0.16931E-06  3328   0.549E-03
   1 F= -.68919815E+03 E0= -.68919815E+03  d E =-.294202E-29  mag=    -0.0000
  in kB      -2.34052    -2.37555     5.94961    -0.01555     0.05313    -0.00411
  largest force 447.3 meV/Å
point 3
DAV:  15    -0.689234716322E+03    0.31221E-05   -0.10919E-05  4552   0.137E-02
   1 F= -.68923472E+03 E0= -.68923472E+03  d E =-.368882E-33  mag=     0.0000
  in kB      -1.07356    -1.06188    -4.91790    -0.00184     0.06431    -0.01422
  largest force 202.1 meV/Å
point 4
DAV:  14    -0.689241228642E+03   -0.22068E-05   -0.80578E-07  3184   0.430E-03
   1 F= -.68924123E+03 E0= -.68924123E+03  d E =-.548558E-37  mag=     0.0000
  in kB      -0.89535    -0.86215    -6.12851    -0.00502     0.06794    -0.01540
  largest force 92.8 meV/Å
point 5
DAV:  10    -0.689249154875E+03   -0.15621E-05   -0.76126E-06  4176   0.871E-03
   1 F= -.68924915E+03 E0= -.68924915E+03  d E =-.213566E-36  mag=    -0.0000
  in kB      -1.10111    -1.08001    -3.24008     0.00140     0.06411    -0.01654
  largest force 68.7 meV/Å
point 6
DAV:  10    -0.689248400373E+03    0.79244E-06   -0.81524E-06  4064   0.783E-03
   1 F= -.68924840E+03 E0= -.68924840E+03  d E =-.187280E-34  mag=    -0.0000
  in kB      -1.19213    -1.17703    -2.23370     0.00558     0.06404    -0.01866
  largest force 63.1 meV/Å
point 7
DAV:  10    -0.689251519519E+03    0.70708E-07   -0.40448E-06  3488   0.722E-03
   1 F= -.68925152E+03 E0= -.68925152E+03  d E =-.235168E-32  mag=    -0.0000
  in kB      -1.12182    -1.10390    -3.33688     0.00063     0.06393    -0.01895
  largest force 50.4 meV/Å
point 8
DAV:  10    -0.689252826483E+03   -0.17178E-05   -0.44050E-06  3888   0.743E-03
   1 F= -.68925283E+03 E0= -.68925283E+03  d E =-.236626E-34  mag=     0.0000
  in kB      -1.03934    -1.01507    -4.19948    -0.00054     0.07191    -0.01899
  largest force 28.2 meV/Å
point 9
DAV:  11    -0.689255469388E+03    0.66157E-06   -0.16368E-06  3264   0.492E-03
   1 F= -.68925547E+03 E0= -.68925547E+03  d E =-.690442E-28  mag=    -0.0000
  in kB      -1.00247    -0.97616    -4.23547    -0.00071     0.07326    -0.01667
  largest force 50.6 meV/Å
point 10
DAV:   9    -0.689258212129E+03   -0.19263E-05   -0.14013E-05  4104   0.115E-02
   1 F= -.68925821E+03 E0= -.68925821E+03  d E =-.156956E-21  mag=    -0.0000
  in kB      -1.05607    -1.02856    -3.56375    -0.00256     0.08785    -0.01345
  largest force 26.4 meV/Å
point 11
DAV:  11    -0.689259130361E+03    0.31218E-05   -0.16500E-06  3272   0.472E-03
   1 F= -.68925913E+03 E0= -.68925913E+03  d E =-.605013E-13  mag=    -0.0000
  in kB      -1.01596    -1.01553    -2.62548    -0.00155     0.06864    -0.01524
  largest force 23.8 meV/Å
point 12
DAV:  30    -0.689259128244E+03   -0.19797E-05   -0.19527E-07  3248   0.227E-03
   1 F= -.68925913E+03 E0= -.68925913E+03  d E =-.615798E-14  mag=    -0.0000
  in kB      -1.03420    -1.03346    -2.64995    -0.00149     0.06704    -0.01507
  largest force 23.5 meV/Å
point 13
DAV:  11    -0.689258698330E+03   -0.20475E-05   -0.96418E-07  3304   0.419E-03
   1 F= -.68925870E+03 E0= -.68925870E+03  d E =-.280159E-12  mag=    -0.0000
  in kB      -1.10055    -1.06452    -3.11601    -0.00173     0.07632    -0.01349
  largest force 30.8 meV/Å
point 14
DAV:  10    -0.689259595801E+03   -0.46576E-06   -0.15878E-06  3568   0.455E-03
   1 F= -.68925960E+03 E0= -.68925960E+03  d E =-.780019E-12  mag=     0.0000
  in kB      -1.10558    -1.08169    -3.14378    -0.00047     0.07075    -0.01521
  largest force 9.3 meV/Å
```

The last point's cell, positions and forces are:

```
  volume of cell :     1495.12
      direct lattice vectors                 reciprocal lattice vectors
     5.531814282  0.000543126  0.004825386     0.180772590  0.000012459 -0.000082793
    -0.000675746  9.580373391 -0.033747703    -0.000010977  0.104383005  0.000834743
     0.012936610 -0.225610512 28.212347151    -0.000030932  0.000124861  0.035446486

 POSITION                                       TOTAL-FORCE (eV/Angst)
 -----------------------------------------------------------------------------------
      1.76774      6.30075     12.51355        -0.000186     -0.000098     -0.000113
      1.76357      9.53436      1.48024         0.000105      0.000104      0.001909
      4.52866      7.94003      2.05457         0.000102     -0.000175      0.000324
      3.19038      6.92743     28.01658         0.000038     -0.000487     -0.000974
      0.36281      6.92364     28.01417         0.000041     -0.000382     -0.001014
      4.54544      9.26782     28.00954        -0.000012      0.000346     -0.001128
      3.11779      7.08946     14.76390        -0.000522      0.000408      0.000149
      0.41279      7.08786     14.76171         0.000343      0.000507     -0.000198
      1.76674      4.74762     14.77196         0.000062      0.000246      0.000187
      4.53371      4.70629     13.09089        -0.000047      0.000012      0.002045
      1.76277      6.34329      2.14669         0.000133     -0.000064     -0.002053
      1.76904     -0.08882     11.90351        -0.000100      0.000341     -0.000529
      4.53352      7.89816     12.42164        -0.000145      0.000076     -0.000446
      3.18174      7.11223     10.17145        -0.000089     -0.000282      0.000357
      0.35443      7.10780     10.16896        -0.000066     -0.000239      0.000687
      4.53735      9.45195     10.16419        -0.000194      0.000194      0.000426
      3.11172      7.13359      4.39738         0.000442     -0.000212     -0.000429
      0.40751      7.12976      4.39508        -0.000016     -0.000365     -0.000446
      1.76299      4.79007      4.40522         0.000367     -0.001193     -0.001067
      4.52885      4.74941      2.70895         0.000024     -0.000476     -0.001056
      4.53399      1.51146     12.53285         0.000019     -0.000014     -0.000271
      4.52985      4.74422      1.49943         0.000064      0.000141      0.001172
      1.76312      3.14983      2.06997         0.000018     -0.000881     -0.001509
      0.42492      2.13680     28.03194        -0.000722     -0.000968     -0.001281
      3.12879      2.13351     28.03431         0.000810     -0.001000     -0.001440
      1.77986      4.47707     28.02461         0.000028     -0.000081     -0.001430
      0.35158      2.30033     14.77871        -0.000098     -0.000546      0.000350
      3.17951      2.29916     14.78114        -0.000031     -0.000629      0.000230
      4.53317     -0.04217     14.79026         0.000060     -0.000019     -0.000692
      1.76794     -0.08397     13.11306         0.000025     -0.000105     -0.002684
      4.52904      1.55379      2.16613         0.000071     -0.000649     -0.001441
      4.53465      4.70179     11.88135        -0.000048      0.000333      0.002272
      1.76780      3.10789     12.43620         0.000145      0.000101      0.000892
      0.41643      2.32138     10.18589        -0.000107      0.000597      0.000701
      3.12062      2.31771     10.18838        -0.000075      0.000468      0.000591
      1.77172      4.66142     10.17843        -0.000014      0.000659      0.001421
      0.34617      2.34296      4.41237         0.000617      0.000010     -0.000617
      3.17388      2.33974      4.41491        -0.000460     -0.000115     -0.000522
      4.52928     -0.00006      4.42388         0.000240     -0.001037      0.000077
      1.76260      9.53974      2.68976         0.000056     -0.000658     -0.001481
      4.53206      7.90355     14.15678        -0.000081     -0.000012     -0.001833
      1.76422      6.33732      0.41135         0.000001      0.000244     -0.000654
      4.52701      7.94580      3.79033         0.000166     -0.000066     -0.003574
      1.76883      6.29587     10.77805        -0.000116      0.000163      0.000388
      1.76640      3.11336     14.17143        -0.000072      0.000322     -0.001748
      4.53039      1.54742      0.43089         0.000246     -0.001703     -0.000103
      1.76149      3.15542      3.80571        -0.000071     -0.000381     -0.004077
      4.53514      1.50601     10.79740        -0.000044     -0.000181      0.000515
      1.76621      6.30658     14.18508         0.000073     -0.000820     -0.000038
      4.52998      7.93419      0.38288        -0.000086     -0.001846      0.009146
      1.76120      6.34902      3.81839        -0.000123     -0.000165     -0.000442
      4.53460      7.89281     10.74990        -0.000100      0.000892     -0.000667
      4.53245      1.51720     14.20435         0.000313      0.000878     -0.000639
      1.76435      3.14356      0.39835         0.000238      0.003031      0.007247
      4.52749      1.55914      3.83782        -0.000002     -0.000244      0.000201
      1.76904      3.10233     10.76441        -0.000231     -0.000190     -0.000454
      1.76223      2.93266     20.68817        -0.000130     -0.001769      0.000329
      1.78148      9.29592     25.28265         0.000019      0.000062      0.002223
      4.53003      4.71125     17.45447        -0.000115      0.000776     -0.000567
      4.54916      8.03007     20.62734        -0.000830      0.006740      0.001515
      4.54941      4.47765     25.31160        -0.000137     -0.000034      0.002497
      1.77015     -0.08616     17.42326         0.000111      0.000464     -0.001220
      1.76528      9.51547      7.26736         0.000047      0.000026      0.000379
      4.53147      4.72675      7.28604         0.000045     -0.000056      0.000608
 -----------------------------------------------------------------------------------
    total drift:                               -0.008603      0.013712      0.139404
```

The levels, in eV, are:

```
on the mesh  k = 0.0000 0.5000 0.0000  spin 1  highest filled -2.7255  lowest empty -0.1744
on the mesh  k = 0.3333 0.5000 0.0000  spin 1  highest filled -2.7367  lowest empty -0.1801
```

The gap is -0.1801 − (-2.7255) = 2.5454 eV.

The table follows the longest of each kind of bond that the unstrained crystal has, which are the contacts within 1.2 times an atom's nearest distance and under 1 Å longer than the sum of the covalent radii, or else under 1.1 times that sum, counting only a cation's distances to anions. Together, the steps are:

| strain (%) | stress (GPa) | energy (meV/atom) | volume (Å³/atom) | space group | gap on the mesh (eV) | cell's moment (μB) | largest atom's moment (μB) | longest Al–O (Å) | longest As–O (Å) |
| --- | --- | --- | --- | --- | --- | --- | --- | --- | --- |
| 0.00 | -0.005 | 0.00 | 20.806 | P1 | 2.389 | 0.00 | 0.58 | 1.742 | 1.671 |
| 4.00 | 0.181 | 0.51 | 21.611 | P1 | 2.467 | 0.00 | 0.58 | 1.742 | 1.672 |
| 8.16 | 0.360 | 1.85 | 22.451 | P1 | 2.549 | 0.00 | 0.58 | 1.742 | 1.673 |
| 12.49 | 0.205 | 2.92 | 23.361 | P1 | 2.545 | 0.00 | 0.58 | 1.741 | 1.672 |

In the relaxed steps the other five stresses stay within 0.003 GPa of the unstrained cell's. The first step's rise in stress over its strain is 4.6 GPa, where the elastic tensor, calculated separately, gives 6.3 for a very small one. The work of a step is the mean of stress times volume at its two ends, times its logarithmic strain, summed over the components. Up to step 2 that comes to 1.9 meV per atom, against a rise in energy of 1.8.

The highest stress is 0.36 GPa, at step 2, so the peak lies at a strain between 4.0 and 12.5%. If the curve bends downwards, no step rises by more than the one before it, so the peak is at most 2 × 0.360 − 0.181 = 0.54 GPa. The strength is then 0.36 to 0.54 GPa. At step 3 the bond that has stretched most in proportion, which need not be the longest, is Al–O, from 1.73 Å at rest to 1.74.

### The shear on (0 0 1) along [1 0 0]

In Cartesian axes the plane's normal is (0.00, 0.00, -1.00), and the side that it faces slides along (1.00, 0.00, 0.00). Each step adds a strain of 5.3% to the last cell.

Step 1:

```
point 1
DAV:  23    -0.688994984120E+03   -0.94010E-06   -0.19947E-05  5144   0.143E-02
   1 F= -.68899498E+03 E0= -.68899498E+03  d E =-.113602E-35  mag=    -0.0000
  in kB      -0.39105    -0.44346    -2.44330     3.56066     0.23685    20.43141
  largest force 1240.7 meV/Å
point 2
DAV:  15    -0.689345570999E+03   -0.76157E-07   -0.27950E-05  5984   0.170E-02
   1 F= -.68934557E+03 E0= -.68934557E+03  d E =-.996171E-34  mag=    -0.0000
  in kB      -0.82591    -1.27670    -2.52213     1.93100     0.40289     1.18680
  largest force 330.7 meV/Å
point 3
DAV:  14    -0.689372378923E+03    0.30397E-06   -0.10904E-05  4056   0.160E-02
   1 F= -.68937238E+03 E0= -.68937238E+03  d E =-.940515E-21  mag=     0.0000
  in kB       0.33130    -0.51515     0.42051    -0.68764    -0.38563     1.69303
  largest force 183.3 meV/Å
point 4
DAV:  12    -0.689392774772E+03   -0.20419E-05   -0.32611E-06  3408   0.963E-03
   1 F= -.68939277E+03 E0= -.68939277E+03  d E =-.112548E-22  mag=     0.0000
  in kB      -0.96374    -1.00744    -0.47713     0.13008     0.13936     2.70127
  largest force 79.6 meV/Å
point 5
DAV:  10    -0.689394546505E+03    0.94515E-07   -0.49093E-06  3992   0.173E-02
   1 F= -.68939455E+03 E0= -.68939455E+03  d E =-.244655E-21  mag=    -0.0000
  in kB      -1.37426    -1.22828    -1.19293    -0.01681     0.03359     2.35912
  largest force 48.3 meV/Å
point 6
DAV:  10    -0.689395321394E+03    0.32463E-06   -0.57894E-06  4000   0.177E-02
   1 F= -.68939532E+03 E0= -.68939532E+03  d E =-.386572E-21  mag=     0.0000
  in kB      -1.35118    -1.24960    -1.52959     0.00777     0.05596     2.15894
  largest force 59.6 meV/Å
point 7
DAV:  10    -0.689396171508E+03   -0.56062E-06   -0.58187E-06  4080   0.140E-02
   1 F= -.68939617E+03 E0= -.68939617E+03  d E =-.713226E-21  mag=    -0.0000
  in kB      -1.14303    -1.16756    -1.40603     0.00916     0.08765     2.10160
  largest force 35.3 meV/Å
point 8
DAV:   8    -0.689396996208E+03    0.28925E-05   -0.98779E-06  4376   0.219E-02
   1 F= -.68939700E+03 E0= -.68939700E+03  d E =-.866665E-21  mag=     0.0000
  in kB      -1.30051    -1.33201    -1.22260    -0.06267     0.04123     2.14321
  largest force 23.8 meV/Å
point 9
DAV:  10    -0.689397725729E+03   -0.22721E-06   -0.19817E-06  3560   0.105E-02
   1 F= -.68939773E+03 E0= -.68939773E+03  d E =-.314227E-21  mag=     0.0000
  in kB      -1.17799    -1.12031    -1.05488    -0.04366     0.06308     2.08963
  largest force 14.2 meV/Å
```

The last point's cell, positions and forces are:

```
  volume of cell :     1344.71
      direct lattice vectors                 reciprocal lattice vectors
     5.535451508 -0.001868773  0.002166453     0.180650036  0.000082081  0.009526974
    -0.004883516  9.589264269  0.009983584     0.000035050  0.104282890  0.000398973
    -1.335928350 -0.096470558 25.332642339    -0.000015463 -0.000041105  0.039473789

 POSITION                                       TOTAL-FORCE (eV/Angst)
 -----------------------------------------------------------------------------------
      1.21030      6.35579     11.45003        -0.003258     -0.000633     -0.002805
      1.61847      9.57127      1.08839         0.002958      0.000646     -0.004421
      4.38953      7.96939      1.64444         0.004334      0.004357      0.002418
      1.70843      7.09730     24.72665         0.004177     -0.001184     -0.002038
     -1.12032      7.10064     24.72463        -0.003511      0.002036      0.001302
      3.06614      9.44126     24.73120        -0.000624     -0.000772     -0.001699
      2.55210      7.13522     13.70208         0.001388     -0.001266     -0.001044
     -0.15407      7.12826     13.69989         0.003739     -0.000244     -0.001307
      1.19822      4.78798     13.69529         0.000683     -0.000189      0.003348
      3.97839      4.75394     12.00866        -0.001700      0.000206      0.000992
      1.61475      6.37564      1.73073        -0.000294      0.001150      0.011032
      1.21645     -0.03656     10.79570         0.002650     -0.000700     -0.002017
      3.98254      7.95120     11.36463         0.001608     -0.001675     -0.004441
      2.63919      7.17312      9.11331         0.004628      0.000910     -0.005578
     -0.19009      7.17563      9.11195        -0.003184      0.001572      0.001567
      3.99959      9.51664      9.11727         0.001536     -0.000760     -0.000045
      2.96107      7.15412      3.98030        -0.008703     -0.002653      0.009415
      0.25462      7.15327      3.98188         0.004631     -0.002488     -0.002802
      1.60084      4.80993      3.97684        -0.001240      0.001073     -0.000222
      4.38488      4.77421      2.29281        -0.001538      0.000378      0.003340
      3.97921      1.56052     11.44461        -0.002119     -0.002072      0.002524
      4.39002      4.77634      1.08286         0.002029      0.000234     -0.004427
      1.62489      3.17661      1.63742         0.004332      0.003865      0.002673
     -1.05391      2.30040     24.72006         0.001682      0.003384     -0.003266
      1.65261      2.30792     24.72027        -0.004111      0.000619      0.000182
      0.29983      4.64814     24.72456         0.000256     -0.000986     -0.000880
     -0.21291      2.34078     13.69387        -0.002342      0.000537      0.001476
      2.61630      2.33400     13.69466         0.003063     -0.001643      0.000010
      3.96789     -0.00670     13.69177        -0.000383      0.000372      0.000687
      1.21130     -0.03909     12.00568        -0.000776     -0.000388     -0.000221
      4.38468      1.57891      1.72621         0.000001      0.002393      0.012021
      3.98321      4.75659     10.79868         0.001872     -0.000262     -0.001373
      1.21699      3.15631     11.35658         0.002763     -0.001193     -0.001823
     -0.12567      2.37900      9.10504         0.003304      0.000379     -0.003208
      2.58064      2.38048      9.10575        -0.004748      0.002215      0.003225
      1.23430      4.72333      9.11116         0.001470     -0.000896     -0.001855
      0.19613      2.36048      3.97293        -0.008822     -0.003604      0.010595
      3.02516      2.35793      3.97721         0.004755     -0.002393     -0.002554
      4.37108      0.01449      3.97329        -0.001343      0.000864     -0.000924
      1.61335      9.56915      2.29834        -0.000710      0.000848      0.002373
      3.96955      7.94866     13.09897        -0.001736     -0.001602      0.005220
      0.29269      6.28149     25.32963        -0.003214     -0.003141     -0.011209
      4.37709      7.97040      3.37862        -0.003026     -0.000786      0.000282
      1.22348      6.35666      9.71558         0.001171     -0.000374     -0.001175
      1.20382      3.15461     13.09068         0.004610      0.003820      0.010743
      3.06389      1.48560     25.32502        -0.000370     -0.000316     -0.007463
      1.61222      3.17682      3.37161        -0.003289     -0.000482     -0.000518
      3.99383      1.56122      9.71021         0.001872     -0.000205     -0.002696
      1.20157      6.35165     13.12108        -0.001499      0.003419     -0.007710
      3.06131      7.87783     25.30618        -0.002936     -0.001019      0.005346
      1.60785      6.37342      3.40178         0.002469      0.001014     -0.008824
      3.99193      7.95359      9.69355        -0.003037      0.000460      0.001893
      3.97114      1.55641     13.11570         0.002851      0.000899     -0.004681
      0.29704      3.08455     25.29908         0.002032     -0.005310      0.011778
      4.37824      1.57767      3.39730         0.001993      0.001768     -0.010885
      1.22691      3.15962      9.68555        -0.003432      0.000728      0.002692
      0.73035      3.03211     19.21589         0.000928     -0.000488      0.001086
      0.42719      9.48872     22.16956         0.000514      0.000520      0.001069
      3.84349      4.74732     16.26288        -0.002982     -0.001996     -0.004820
      3.49797      7.82980     19.22349        -0.000712      0.000486      0.000387
      3.19762      4.69192     22.16501        -0.000118      0.000691      0.000179
      1.07374     -0.05280     16.25135        -0.000494      0.000356     -0.000516
      1.41500      9.56144      6.54928        -0.000113      0.000073     -0.000319
      4.18499      4.76755      6.54518         0.000067     -0.000555     -0.000091
 -----------------------------------------------------------------------------------
    total drift:                                0.006942     -0.000649      0.000683
```

The levels, in eV, are:

```
on the mesh  k = 0.3333 0.0000 0.0000  spin 1  highest filled -1.8948  lowest empty 0.4535
on the mesh  k = 0.3333 0.5000 0.0000  spin 1  highest filled -1.9168  lowest empty 0.4521
```

The gap is 0.4521 − (-1.8948) = 2.3469 eV.

Step 2:

```
point 1
DAV:  23    -0.688852657146E+03   -0.98614E-06   -0.22914E-05  5192   0.158E-02
   1 F= -.68885266E+03 E0= -.68885266E+03  d E =-.422960E-22  mag=    -0.0000
  in kB      -0.36114    -0.34278    -2.18831     3.46602     0.19960    22.31518
  largest force 1243.0 meV/Å
point 2
DAV:  18    -0.689224784802E+03    0.13228E-05   -0.10376E-05  4128   0.113E-02
   1 F= -.68922478E+03 E0= -.68922478E+03  d E =-.142557E-22  mag=     0.0000
  in kB      -0.66481    -0.81696    -1.59035     1.98561     0.58968     3.66094
  largest force 291.8 meV/Å
point 3
DAV:  12    -0.689250242253E+03    0.12774E-05   -0.14576E-05  5160   0.271E-02
   1 F= -.68925024E+03 E0= -.68925024E+03  d E =-.116191E-41  mag=     0.0000
  in kB      -0.10768    -0.45431     1.27538    -0.83909    -0.38976     2.36313
  largest force 295.0 meV/Å
point 4
DAV:  17    -0.689281487379E+03    0.12101E-05   -0.52661E-06  3792   0.877E-03
   1 F= -.68928149E+03 E0= -.68928149E+03  d E =-.170258E-14  mag=     0.0000
  in kB      -1.11749    -1.09972    -0.08847    -0.15369    -0.02391     3.43671
  largest force 93.1 meV/Å
point 5
DAV:  16    -0.689291649568E+03    0.21023E-05   -0.93152E-06  3824   0.847E-03
   1 F= -.68929165E+03 E0= -.68929165E+03  d E =-.350526E-16  mag=     0.0000
  in kB      -1.58210    -1.25508    -1.05848     0.22634     0.11984     3.18585
  largest force 62.2 meV/Å
point 6
DAV:  19    -0.689302194616E+03    0.34592E-06   -0.23633E-06  3512   0.656E-03
   1 F= -.68930219E+03 E0= -.68930219E+03  d E =-.545479E-24  mag=     0.0000
  in kB      -1.49477    -1.31344    -1.77712     0.19460     0.13036     2.44745
  largest force 105.8 meV/Å
point 7
DAV:  19    -0.689306056139E+03    0.15335E-05   -0.22544E-06  3616   0.526E-03
   1 F= -.68930606E+03 E0= -.68930606E+03  d E =-.138318E-27  mag=     0.0000
  in kB      -0.98041    -1.24832    -1.75525    -0.14820     0.07340     1.68486
  largest force 85.0 meV/Å
point 8
DAV:  10    -0.689313037498E+03    0.20019E-05   -0.56190E-06  4088   0.134E-02
   1 F= -.68931304E+03 E0= -.68931304E+03  d E =-.584850E-28  mag=     0.0000
  in kB      -1.06935    -1.19376    -1.48667    -0.08604     0.05995     1.66282
  largest force 31.5 meV/Å
point 9
DAV:  17    -0.689317587345E+03   -0.21802E-05   -0.35693E-06  3632   0.632E-03
   1 F= -.68931759E+03 E0= -.68931759E+03  d E =-.823424E-23  mag=     0.0000
  in kB      -1.42697    -1.25792    -1.69871     0.09228     0.06051     1.70613
  largest force 41.1 meV/Å
point 10
DAV:  15    -0.689327724385E+03   -0.53542E-06   -0.17408E-05  5016   0.109E-02
   1 F= -.68932772E+03 E0= -.68932772E+03  d E =-.223935E-23  mag=     0.0000
  in kB      -1.54764    -1.22681    -1.87475     0.28724     0.00997     1.45311
  largest force 64.4 meV/Å
point 11
DAV:  24    -0.689327735683E+03   -0.85602E-07   -0.93454E-06  3928   0.120E-02
   1 F= -.68932774E+03 E0= -.68932774E+03  d E =-.187013E-34  mag=     0.0000
  in kB      -1.58698    -1.26530    -1.86813     0.28716     0.01207     1.45280
  largest force 65.0 meV/Å
point 12
DAV:  10    -0.689332303853E+03   -0.12013E-05   -0.10058E-05  4480   0.183E-02
   1 F= -.68933230E+03 E0= -.68933230E+03  d E =-.312798E-31  mag=    -0.0000
  in kB      -1.08207    -1.10436    -1.28840     0.00725    -0.05997     1.54561
  largest force 14.2 meV/Å
point 13
DAV:  11    -0.689339288255E+03   -0.21835E-05   -0.11634E-05  4640   0.129E-02
   1 F= -.68933929E+03 E0= -.68933929E+03  d E =-.592471E-34  mag=    -0.0000
  in kB      -0.76738    -0.99222    -0.69035    -0.15935    -0.11323     1.48930
  largest force 65.2 meV/Å
point 14
DAV:  11    -0.689351939518E+03    0.30830E-06   -0.21009E-05  4816   0.184E-02
   1 F= -.68935194E+03 E0= -.68935194E+03  d E =-.588020E-11  mag=     0.0000
  in kB      -0.75843    -1.02475    -0.15400    -0.26538    -0.05843     1.32447
  largest force 93.4 meV/Å
point 15
DAV:  13    -0.689366222151E+03    0.19246E-05   -0.17954E-05  5016   0.132E-02
   1 F= -.68936622E+03 E0= -.68936622E+03  d E =-.383497E-11  mag=    -0.0000
  in kB      -1.17278    -1.37703    -0.35263    -0.21429     0.01611     1.18113
  largest force 96.3 meV/Å
point 16
DAV:  14    -0.689380920821E+03   -0.11368E-05   -0.94847E-06  4368   0.120E-02
   1 F= -.68938092E+03 E0= -.68938092E+03  d E =-.139386E-34  mag=    -0.0000
  in kB      -1.22799    -1.26721    -0.73345    -0.06863     0.09041     1.00158
  largest force 30.5 meV/Å
point 17
DAV:  14    -0.689393448009E+03    0.18167E-05   -0.35658E-06  3712   0.935E-03
   1 F= -.68939345E+03 E0= -.68939345E+03  d E =-.319285E-37  mag=    -0.0000
  in kB      -1.36254    -1.27280    -1.46807     0.09208     0.13294     0.87473
  largest force 42.0 meV/Å
point 18
DAV:  14    -0.689404336807E+03    0.26930E-05   -0.38755E-06  3736   0.919E-03
   1 F= -.68940434E+03 E0= -.68940434E+03  d E =-.858859E-40  mag=    -0.0000
  in kB      -1.43038    -1.34400    -1.86645     0.14284     0.12386     0.66513
  largest force 62.9 meV/Å
point 19
DAV:  15    -0.689415203729E+03    0.12011E-05   -0.62131E-06  4096   0.755E-03
   1 F= -.68941520E+03 E0= -.68941520E+03  d E =-.161373E-41  mag=    -0.0000
  in kB      -1.53135    -1.38388    -2.07941     0.18137     0.05294     0.44348
  largest force 68.9 meV/Å
```

The last point's cell, positions and forces are:

```
  volume of cell :     1344.23
      direct lattice vectors                 reciprocal lattice vectors
     5.536844730 -0.002891846  0.002261476     0.180600740  0.000560492  0.019175878
    -0.006487087  9.589024335 -0.219181342     0.000053294  0.104353576  0.002959345
    -2.687672493 -0.717063792 25.333783937    -0.000015661  0.000902790  0.039496874

 POSITION                                       TOTAL-FORCE (eV/Angst)
 -----------------------------------------------------------------------------------
      0.99517      6.24030     11.21299         0.011874      0.000733      0.010753
      1.21097      9.39191      0.94889         0.001637     -0.003448     -0.030216
      3.98589      7.80163      1.53084        -0.010518      0.003232      0.007107
     -0.04956      6.24903     24.63107        -0.021027     -0.008468     -0.003739
      2.65427      6.25666     24.63294        -0.001680     -0.000588     -0.003200
      1.29491      8.59728     24.57940        -0.003262     -0.003991      0.001942
      2.34959      7.07729     13.44567         0.023774      0.013887     -0.009349
     -0.35422      7.07792     13.44547        -0.005102      0.007538     -0.002216
      0.99780      4.73425     13.50281         0.010198      0.010619     -0.007415
      3.76212      4.65287     11.79789         0.004424      0.003215      0.023993
      1.20986      6.20675      1.65144         0.006641     -0.003930      0.039024
      0.99908     -0.16622     10.69991         0.006885      0.001582     -0.013579
      3.77323      7.83839     11.09157        -0.010656      0.001798     -0.026645
      2.42534      7.00106      8.86046        -0.004145     -0.002020     -0.008707
     -0.40350      7.02062      8.85813         0.013215     -0.006936     -0.011946
      3.77464     -0.23899      9.02465         0.001350      0.009023      0.003407
      2.55558      7.03930      3.88416         0.008336      0.004566      0.004890
     -0.15251      7.02297      3.88392        -0.009315      0.005679      0.002943
      1.21168      4.69122      3.93791        -0.003329     -0.005475     -0.002878
      3.97593      4.61983      2.27180         0.002231     -0.000840      0.024910
      3.76802      1.44366     11.32689         0.010564      0.003669      0.012657
      3.98175      4.59526      1.06245         0.001875     -0.003176     -0.035652
      1.22011      3.00773      1.64031        -0.010270      0.004694      0.001040
      2.72205      1.45289     24.74267        -0.015450     -0.007583     -0.004288
     -0.11042      1.46372     24.74280        -0.001479     -0.001871     -0.000539
     -1.47091      3.80354     24.68763        -0.001182     -0.009387      0.003419
     -0.41753      2.28745     13.55841         0.025900      0.007080     -0.014287
      2.41540      2.27824     13.55933         0.005842      0.007375     -0.003093
      3.77125     -0.06318     13.61369         0.008320      0.002194     -0.002263
      0.99722     -0.14159     11.90942         0.004678      0.004262      0.021110
      3.98229      1.41127      1.76380         0.005471     -0.004338      0.032567
      3.76483      4.62708     10.58843         0.006106      0.001288     -0.014394
      1.00785      3.04624     11.20317        -0.010664      0.000336     -0.030475
     -0.34056      2.20752      8.97177         0.004248      0.003130     -0.007245
      2.36777      2.22475      8.97196         0.009888     -0.008474     -0.008769
      1.00205      4.55610      8.91432         0.003406      0.003187      0.004530
     -0.21044      2.24679      3.99455         0.011349      0.004985      0.002980
      2.61833      2.22642      3.99571        -0.008753      0.004091      0.001404
      3.98355     -0.10495      4.04901        -0.003791     -0.010878     -0.000299
      1.20538      9.41620      2.15831         0.001731     -0.001202      0.021230
      3.76730      7.87894     12.82627         0.002521     -0.007521     -0.006587
      1.21903      6.16933     -0.08302        -0.024416     -0.012040      0.006511
      3.97581      7.83622      3.26632         0.000622     -0.009454     -0.037566
      1.00502      6.20422      9.47717        -0.003460      0.004982      0.052880
      1.00253      3.08637     12.93878        -0.015718     -0.014945     -0.030207
      3.99130      1.37366      0.02987        -0.034109     -0.016752     -0.009986
      1.20998      3.04295      3.37564         0.000899     -0.009319     -0.032382
      3.77611      1.40811      9.59105        -0.003756      0.005046      0.053080
      0.99784      6.28196     12.88441        -0.016691     -0.008947     -0.019880
      3.98688      7.76535     -0.14028         0.028949     -0.002994      0.012406
      1.20648      6.23955      3.32282        -0.006348     -0.003483     -0.038523
      3.77451      7.80153      9.42015         0.004354      0.019773      0.059269
      3.76998      1.48545     12.99862        -0.025639      0.005247     -0.036426
      1.22169      2.97192     -0.03087         0.030863      0.001076      0.009006
      3.97785      1.44355      3.43493        -0.007530      0.004839     -0.029038
      1.00850      3.00831      9.53145         0.007217      0.023647      0.064305
     -1.55830      1.94796     19.22142        -0.000965     -0.009300     -0.016581
     -1.48963      8.49045     21.97819        -0.002192      0.006877      0.020040
      3.79936      4.84009     16.09742         0.001335      0.003157      0.001356
      1.21249      6.74033     19.11088        -0.001784     -0.010227     -0.016979
      1.28626      3.69895     22.09298        -0.004038      0.006131      0.018458
      1.03307      0.05200     16.21240         0.001722      0.001925     -0.001220
      1.11138     -0.16830      6.53691        -0.000426     -0.001102     -0.000640
      3.87683      4.62597      6.42739        -0.000735     -0.002174     -0.000004
 -----------------------------------------------------------------------------------
    total drift:                               -0.002654     -0.004129     -0.007610
```

The levels, in eV, are:

```
on the mesh  k = 0.3333 0.0000 0.0000  spin 1  highest filled -1.9469  lowest empty 0.4660
on the mesh  k = 0.3333 0.5000 0.0000  spin 2  highest filled -1.9482  lowest empty 0.4642
```

The gap is 0.4642 − (-1.9469) = 2.4111 eV.

The table follows the longest of each kind of bond that the unstrained crystal has, which are the contacts within 1.2 times an atom's nearest distance and under 1 Å longer than the sum of the covalent radii, or else under 1.1 times that sum, counting only a cation's distances to anions. Together, the steps are:

| strain (%) | stress (GPa) | energy (meV/atom) | volume (Å³/atom) | space group | gap on the mesh (eV) | cell's moment (μB) | largest atom's moment (μB) | longest Al–O (Å) | longest As–O (Å) |
| --- | --- | --- | --- | --- | --- | --- | --- | --- | --- |
| 0.00 | -0.002 | 0.00 | 20.806 | P1 | 2.389 | 0.00 | 0.58 | 1.742 | 1.671 |
| 5.33 | 0.209 | 0.76 | 21.011 | P1 | 2.347 | 0.00 | 0.58 | 1.742 | 1.671 |
| 10.72 | 0.044 | 0.49 | 21.004 | P1 | 2.411 | 0.00 | 0.58 | 1.743 | 1.672 |

At step 2 the atoms were still moving when the relaxation stopped, with a force of 69 meV/Å, so that row is no relaxed state. In the relaxed steps the other five stresses stay within 0.011 GPa of the unstrained cell's. The first step's rise in stress over its strain is 4.0 GPa, where the elastic tensor, calculated separately, gives 4.8 for a very small one. The work of a step is the mean of stress times volume at its two ends, times its logarithmic strain, summed over the components. Up to step 1 that comes to 0.7 meV per atom, against a rise in energy of 0.8.

The stress was at its highest in the last relaxed step, and the next step did not settle, so that stress, 0.21 GPa at a strain of 5.3%, is only a lower bound on this path's strength.

### All the loads

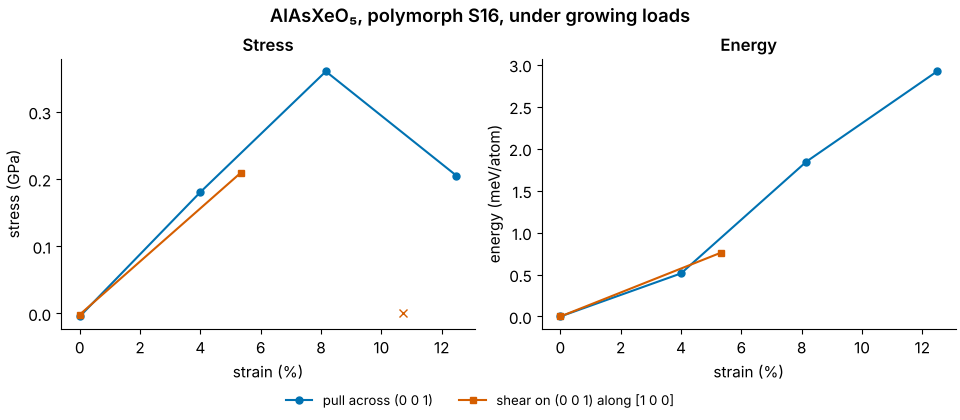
The stress (left) and the energy (right) of polymorph S16 along each load, with the other strains and the atoms relaxed at every step. A curve's peak, which lies near its highest point, is its ideal strength. A curve that ends without a peak gives only a lower bound on its strength. A cross at zero stress marks the strain of a further step, which isn't drawn since its atoms didn't settle.

In the shear on (0 0 1) along [1 0 0], the atoms were still moving when the last step stopped, with a force of 69 meV/Å. These strengths are for a perfect crystal at 0 K, with its symmetry kept, and along these loads alone. The weakest direction may be another, and vibrations and flaws would lower them all. Their ranges come from the steps' size alone, and leave out the k-mesh and the functional's error.

## Vibrations at the zone centre, in DFT: polymorph S16 of AlAsXeO5

### The relaxed cell

A calculation with spin can converge on a state that isn't the lowest. No Hubbard U was used, and no other start of the spins was tried here. The relaxed cell has a net moment of 4.00 μB, with parallel moments on 4 O. An atom's moment is a sum in a sphere about it, so the atoms' needn't add up to the cell's.

Frequencies are curvatures of the energy at its minimum, and a low one moves a lot with a small error in the structure. So the cell and the atoms were relaxed again with the settings that give the forces: r²SCAN+rVV10 in our DFT code, with projector-augmented waves up to 500 eV and a mesh of 6×6×2 k-points through Γ. All the runs here are without spin–orbit coupling. Our DFT code's steps follow, between which the energy can also shift slightly as the basis follows the cell. The aim was forces under 0.004 eV/Å and stresses under 0.01 GPa.

| Step | Energy above the lowest (meV/atom) | Largest force component (eV/Å) | Pressure (GPa) |
| --- | --- | --- | --- |
| 1 | 0.007 | 0.0745 | 0.004 |
| 2 | 0.002 | 0.0239 | -0.005 |
| 3 | 0.000 | 0.0040 | -0.002 |
| 4 | 0.000 | 0.0019 | -0.001 |
| 5 | 0.001 | 0.0019 | -0.001 |

The volume went from 20.781 to 20.780 Å³ per atom. The total energy at rest is -1707.0135 eV per atom, which compares only with runs of the same build and settings. The space group is P3m1 and the point group 3m. The gap on this mesh is 2.36 eV. The primitive cell that it returned, averaged over that symmetry, has these vectors, as rows in Å. They fix the Cartesian axes x, y and z of every tensor below:

```
 5.5376   0.0000   0.0000
-2.7688   4.7957   0.0000
 0.0000   0.0000  25.0383
```

These are also the axes a, b and c to which the modes' labels refer.

| Atom | Fractional coordinates in the primitive cell | Moment (μB) |
| --- | --- | --- |
| O1 | 0.66667 0.33333 0.54820 | 0.00 |
| O2 | 0.00000 0.00000 0.95790 | 0.57 |
| O3 | 0.33333 0.66667 0.93559 | 0.00 |
| O4 | 0.49622 0.99244 0.02539 | 0.01 |
| O5 | 0.49622 0.50378 0.02539 | 0.01 |
| O6 | 0.00756 0.50378 0.02539 | 0.01 |
| O7 | 0.50378 0.00755 0.45840 | 0.01 |
| O8 | 0.50378 0.49622 0.45840 | 0.01 |
| O9 | 0.99245 0.49622 0.45840 | 0.01 |
| O10 | 0.00000 0.00000 0.52590 | 0.57 |
| O11 | 0.66667 0.33333 0.93212 | 0.00 |
| O12 | 0.00000 0.00000 0.57414 | 0.57 |
| O13 | 0.33333 0.66667 0.55168 | 0.00 |
| O14 | 0.49622 0.99244 0.64147 | 0.01 |
| O15 | 0.49622 0.50378 0.64147 | 0.01 |
| O16 | 0.00756 0.50378 0.64147 | 0.01 |
| O17 | 0.50378 0.00756 0.84232 | 0.01 |
| O18 | 0.50378 0.49622 0.84232 | 0.01 |
| O19 | 0.99244 0.49622 0.84232 | 0.01 |
| O20 | 0.00000 0.00000 0.90966 | 0.57 |
| Al1 | 0.33333 0.66667 0.48240 | 0.00 |
| Al2 | 0.66667 0.33333 0.00140 | 0.00 |
| Al3 | 0.33333 0.66667 0.86632 | 0.00 |
| Al4 | 0.66667 0.33333 0.61748 | 0.00 |
| As1 | 0.66667 0.33333 0.48147 | 0.00 |
| As2 | 0.33333 0.66667 0.00232 | 0.00 |
| As3 | 0.66667 0.33333 0.86540 | 0.00 |
| As4 | 0.33333 0.66667 0.61840 | 0.00 |
| Xe1 | 0.33333 0.66667 0.24181 | 0.00 |
| Xe2 | 0.00000 0.00000 0.12702 | 0.00 |
| Xe3 | 0.00000 0.00000 0.35670 | 0.00 |
| Xe4 | 0.00000 0.00000 0.74190 | 0.00 |

The spins are collinear and parallel, with 4.0 μB in the cell: parallel moments on 4 O; the lowest order of the magnetic calculations needs a larger cell.

### Displaced cells and force constants

Each atom that symmetry doesn't relate to an earlier one was moved by 0.015 Å, in as many directions as its site's symmetry needs, and in both senses unless symmetry turns one into the other. That takes 56 cells, where there would be 192 without symmetry. Our DFT code returned these energies in eV (at zero smearing) and forces along x, y and z in eV/Å, with the shifts in Å:

```
at rest; energy -54624.433565
O1 0.00000 0.00000 0.00045
O2 0.00000 0.00000 -0.00164
O3 0.00000 0.00000 -0.00055
O4 0.00000 0.00030 -0.00013
O5 0.00026 -0.00015 -0.00013
O6 -0.00026 -0.00015 -0.00013
O7 0.00000 0.00101 0.00055
O8 0.00087 -0.00050 0.00055
O9 -0.00087 -0.00050 0.00055
O10 0.00000 0.00000 0.00160
O11 0.00000 0.00000 0.00039
O12 0.00000 0.00000 -0.00189
O13 0.00000 0.00000 0.00002
O14 0.00000 0.00032 -0.00009
O15 0.00028 -0.00016 -0.00009
O16 -0.00028 -0.00016 -0.00009
O17 0.00000 0.00037 0.00029
O18 0.00032 -0.00019 0.00029
O19 -0.00032 -0.00019 0.00029
O20 0.00000 0.00000 0.00187
Al1 0.00000 0.00000 0.00028
Al2 0.00000 0.00000 -0.00108
Al3 0.00000 0.00000 0.00088
Al4 0.00000 0.00000 -0.00085
As1 0.00000 0.00000 -0.00196
As2 0.00000 0.00000 0.00105
As3 0.00000 0.00000 -0.00156
As4 0.00000 0.00000 0.00071
Xe1 0.00000 0.00000 -0.00005
Xe2 0.00000 0.00000 0.00020
Xe3 0.00000 0.00000 -0.00003
Xe4 0.00000 0.00000 0.00000

O1 moved by 0.00324 0.00000 0.01465; energy -54624.427457
O1 -0.01061 0.00001 -0.82902
O2 0.00000 0.00000 -0.00173
O3 0.00000 -0.00001 0.00811
O4 0.00000 0.00062 0.00373
O5 0.00050 -0.00029 0.00375
O6 -0.00050 -0.00029 0.00375
O7 -0.00126 0.02903 0.00917
O8 0.02606 -0.01577 0.01283
O9 -0.02428 -0.01329 0.00546
O10 0.00042 0.00000 0.00652
O11 0.00000 0.00001 0.00906
O12 0.00039 0.00000 -0.00412
O13 0.00251 -0.00001 -0.05695
O14 -0.00057 -0.02100 0.01002
O15 -0.01671 0.00932 0.00781
O16 0.01973 0.01172 0.01229
O17 0.00000 0.00066 0.00417
O18 0.00060 -0.00035 0.00414
O19 -0.00060 -0.00035 0.00415
O20 0.00000 0.00000 0.00176
Al1 -0.00381 0.00004 0.06920
Al2 0.00000 -0.00005 -0.01004
Al3 0.00000 0.00005 -0.00812
Al4 0.00194 -0.00005 0.25271
As1 0.00952 0.00000 0.44968
As2 0.00000 -0.00001 -0.01004
As3 0.00001 0.00001 -0.01262
As4 -0.00330 -0.00001 0.05446
Xe1 0.00000 0.00000 -0.00004
Xe2 0.00000 0.00000 0.00007
Xe3 -0.00002 0.00000 -0.00013
Xe4 -0.00001 0.00000 -0.00036

O1 moved by -0.00324 0.00000 -0.01465; energy -54624.427339
O1 0.01012 0.00000 0.85148
O2 0.00000 0.00000 -0.00153
O3 0.00000 -0.00001 -0.00923
O4 0.00000 0.00004 -0.00402
O5 0.00000 0.00000 -0.00400
O6 0.00000 0.00000 -0.00400
O7 0.00135 -0.02786 -0.00861
O8 -0.02512 0.01528 -0.01262
O9 0.02307 0.01255 -0.00465
O10 -0.00042 0.00000 -0.00378
O11 0.00000 0.00001 -0.00830
O12 -0.00038 0.00000 0.00074
O13 -0.00249 -0.00001 0.05681
O14 0.00054 0.02148 -0.01001
O15 0.01713 -0.00958 -0.00789
O16 -0.02001 -0.01186 -0.01209
O17 0.00000 0.00004 -0.00358
O18 0.00007 -0.00004 -0.00359
O19 -0.00006 -0.00004 -0.00360
O20 0.00000 0.00000 0.00198
Al1 0.00394 0.00004 -0.06933
Al2 0.00000 -0.00005 0.00791
Al3 0.00000 0.00005 0.00990
Al4 -0.00287 -0.00004 -0.23100
As1 -0.00810 0.00000 -0.49709
As2 0.00000 -0.00001 0.01218
As3 -0.00001 0.00001 0.00951
As4 0.00321 -0.00001 -0.05245
Xe1 0.00000 0.00000 -0.00005
Xe2 0.00000 0.00000 0.00033
Xe3 0.00002 0.00000 0.00008
Xe4 0.00001 0.00000 0.00035

O2 moved by 0.00324 0.00000 0.01465; energy -54624.425815
O1 0.00000 0.00001 0.00033
O2 -0.00512 0.00000 -1.03835
O3 0.00042 -0.00001 0.00462
O4 0.00057 0.00084 0.00309
O5 0.00085 -0.00016 0.00312
O6 -0.00054 -0.00064 0.00309
O7 0.00000 0.00098 0.00052
O8 0.00088 -0.00051 0.00050
O9 -0.00088 -0.00051 0.00050
O10 0.00000 0.00000 0.00162
O11 0.00039 0.00001 -0.00208
O12 0.00000 0.00000 -0.00185
O13 0.00000 -0.00001 -0.00010
O14 0.00000 0.00034 -0.00016
O15 0.00026 -0.00015 -0.00014
O16 -0.00026 -0.00015 -0.00014
O17 -0.00006 -0.00013 -0.00207
O18 -0.00008 0.00001 -0.00208
O19 0.00009 0.00008 -0.00209
O20 0.00302 0.00000 1.03391
Al1 0.00000 0.00005 0.00040
Al2 -0.00007 -0.00005 -0.00978
Al3 0.00022 0.00004 0.00927
Al4 0.00000 -0.00005 -0.00071
As1 0.00000 0.00001 -0.00182
As2 0.00008 -0.00001 -0.01372
As3 0.00022 0.00001 0.01283
As4 0.00000 -0.00001 0.00088
Xe1 0.00000 0.00000 -0.00006
Xe2 0.00000 0.00000 -0.00004
Xe3 0.00000 0.00000 -0.00002
Xe4 0.00000 0.00000 0.00019

O2 moved by -0.00324 0.00000 -0.01465; energy -54624.425338
O1 0.00000 0.00001 0.00055
O2 -0.00068 0.00000 1.14400
O3 -0.00042 -0.00001 -0.00570
O4 -0.00058 -0.00019 -0.00324
O5 -0.00035 -0.00014 -0.00324
O6 0.00005 0.00036 -0.00321
O7 0.00000 0.00099 0.00061
O8 0.00089 -0.00051 0.00059
O9 -0.00089 -0.00051 0.00059
O10 0.00000 0.00000 0.00159
O11 -0.00038 0.00001 0.00282
O12 0.00000 0.00000 -0.00190
O13 0.00000 -0.00001 0.00013
O14 0.00000 0.00035 -0.00005
O15 0.00027 -0.00016 -0.00003
O16 -0.00027 -0.00016 -0.00003
O17 0.00008 0.00083 0.00262
O18 0.00075 -0.00039 0.00259
O19 -0.00076 -0.00048 0.00260
O20 0.00274 0.00000 -1.13886
Al1 0.00000 0.00005 0.00018
Al2 0.00011 -0.00005 0.00741
Al3 -0.00026 0.00004 -0.00750
Al4 0.00000 -0.00005 -0.00097
As1 0.00000 0.00001 -0.00208
As2 -0.00003 -0.00001 0.01552
As3 -0.00026 0.00001 -0.01594
As4 0.00000 -0.00001 0.00056
Xe1 0.00000 0.00000 -0.00004
Xe2 0.00000 0.00000 0.00040
Xe3 0.00000 0.00000 -0.00003
Xe4 0.00000 0.00000 -0.00018

O3 moved by 0.00324 0.00000 0.01465; energy -54624.427337
O1 0.00000 0.00001 0.00913
O2 0.00042 0.00000 0.00375
O3 -0.01012 0.00000 -0.85159
O4 -0.00135 0.02915 0.00903
O5 0.02624 -0.01593 0.01304
O6 -0.02420 -0.01319 0.00507
O7 0.00000 0.00130 0.00443
O8 0.00115 -0.00067 0.00441
O9 -0.00115 -0.00067 0.00441
O10 0.00000 0.00000 0.00149
O11 0.00249 0.00001 -0.05641
O12 0.00000 0.00000 -0.00199
O13 0.00000 -0.00001 0.00870
O14 0.00000 0.00066 0.00378
O15 0.00054 -0.00031 0.00379
O16 -0.00054 -0.00031 0.00380
O17 -0.00054 -0.02078 0.01021
O18 -0.01653 0.00923 0.00809
O19 0.01941 0.01151 0.01229
O20 0.00038 0.00000 -0.00075
Al1 0.00000 0.00005 -0.00873
Al2 -0.00394 -0.00004 0.06857
Al3 0.00287 0.00004 0.23113
Al4 0.00000 -0.00005 -0.00986
As1 0.00000 0.00001 -0.01302
As2 0.00810 0.00000 0.49618
As3 -0.00321 0.00000 0.05160
As4 0.00001 -0.00001 -0.01036
Xe1 0.00000 0.00000 -0.00003
Xe2 -0.00002 0.00000 0.00009
Xe3 0.00000 0.00000 -0.00016
Xe4 -0.00001 0.00000 -0.00035

O3 moved by -0.00324 0.00000 -0.01465; energy -54624.427458
O1 0.00000 0.00001 -0.00821
O2 -0.00042 0.00000 -0.00656
O3 0.01061 -0.00001 0.82901
O4 0.00126 -0.02770 -0.00876
O5 -0.02491 0.01511 -0.01242
O6 0.02312 0.01262 -0.00505
O7 0.00000 0.00068 -0.00330
O8 0.00062 -0.00036 -0.00332
O9 -0.00062 -0.00036 -0.00332
O10 0.00000 0.00000 0.00169
O11 -0.00251 0.00001 0.05736
O12 0.00000 0.00000 -0.00178
O13 0.00000 -0.00001 -0.00865
O14 0.00000 0.00004 -0.00397
O15 0.00001 0.00000 -0.00394
O16 0.00000 0.00000 -0.00395
O17 0.00057 0.02170 -0.00982
O18 0.01732 -0.00967 -0.00761
O19 -0.02033 -0.01207 -0.01209
O20 -0.00039 0.00000 0.00410
Al1 0.00000 0.00005 0.00928
Al2 0.00381 -0.00004 -0.07003
Al3 -0.00194 0.00005 -0.25265
Al4 0.00000 -0.00005 0.00815
As1 0.00000 0.00001 0.00908
As2 -0.00952 0.00000 -0.45057
As3 0.00330 0.00001 -0.05532
As4 -0.00001 -0.00001 0.01176
Xe1 0.00000 0.00000 -0.00006
Xe2 0.00002 0.00000 0.00030
Xe3 0.00000 0.00000 0.00009
Xe4 0.00001 0.00000 0.00034

O4 moved by -0.00750 0.01299 0.00000; energy -54624.429398
O1 0.00000 0.00001 0.00071
O2 -0.00134 0.00003 -0.00119
O3 0.00293 0.00689 0.02448
O4 0.02477 -0.62550 -0.05038
O5 -0.05172 0.07203 0.00584
O6 0.03834 0.03776 0.00218
O7 0.00000 0.00099 0.00068
O8 0.00089 -0.00052 0.00066
O9 -0.00089 -0.00051 0.00066
O10 0.00000 0.00000 0.00159
O11 0.00133 0.00857 -0.01848
O12 0.00000 0.00000 -0.00190
O13 0.00000 -0.00001 0.00028
O14 0.00000 0.00036 0.00002
O15 0.00028 -0.00016 0.00003
O16 -0.00028 -0.00016 0.00003
O17 0.00006 -0.00164 0.00047
O18 -0.00254 0.00112 0.00029
O19 0.00290 0.00126 0.00033
O20 0.00016 0.00012 0.00143
Al1 0.00000 0.00005 0.00001
Al2 0.00203 0.16706 -0.07779
Al3 0.00026 0.00184 -0.01089
Al4 0.00000 -0.00005 -0.00112
As1 0.00000 0.00001 -0.00229
As2 -0.01618 0.32922 0.11552
As3 -0.00003 0.00119 0.00797
As4 0.00000 -0.00001 0.00038
Xe1 -0.00002 -0.00001 -0.00004
Xe2 -0.00095 0.00005 0.00022
Xe3 0.00000 0.00000 -0.00004
Xe4 0.00000 0.00000 -0.00001

O4 moved by 0.00750 -0.01299 0.00000; energy -54624.429330
O1 0.00000 0.00001 0.00020
O2 0.00133 -0.00004 -0.00208
O3 -0.00310 -0.00682 -0.02593
O4 -0.02385 0.64041 0.06773
O5 0.05291 -0.07353 -0.00618
O6 -0.03915 -0.03827 -0.00252
O7 0.00000 0.00098 0.00045
O8 0.00088 -0.00051 0.00043
O9 -0.00088 -0.00051 0.00043
O10 0.00000 0.00000 0.00160
O11 -0.00123 -0.00866 0.01921
O12 0.00000 0.00000 -0.00189
O13 0.00000 -0.00001 -0.00023
O14 0.00000 0.00034 -0.00021
O15 0.00026 -0.00015 -0.00019
O16 -0.00026 -0.00015 -0.00019
O17 -0.00006 0.00234 0.00012
O18 0.00320 -0.00150 0.00029
O19 -0.00356 -0.00164 0.00022
O20 -0.00015 -0.00012 0.00230
Al1 0.00000 0.00005 0.00055
Al2 -0.00055 -0.15255 0.06984
Al3 -0.00028 -0.00173 0.01262
Al4 0.00000 -0.00005 -0.00058
As1 0.00000 0.00001 -0.00164
As2 0.01348 -0.35666 -0.12462
As3 0.00005 -0.00120 -0.01112
As4 0.00000 -0.00001 0.00103
Xe1 0.00002 0.00001 -0.00006
Xe2 0.00095 -0.00005 0.00017
Xe3 0.00000 0.00000 -0.00003
Xe4 0.00000 0.00000 0.00000

O4 moved by 0.00000 0.00000 0.01500; energy -54624.432388
O1 0.00000 0.00001 0.00441
O2 0.00000 0.00007 0.00161
O3 0.00000 0.02008 0.00821
O4 0.00000 -0.06675 -0.15713
O5 0.00264 -0.00575 -0.01715
O6 -0.00264 -0.00575 -0.01715
O7 0.00000 0.00113 0.00233
O8 0.00101 -0.00058 0.00231
O9 -0.00101 -0.00058 0.00231
O10 0.00000 0.00000 0.00155
O11 0.00000 -0.01143 0.01054
O12 0.00000 0.00000 -0.00193
O13 0.00000 -0.00001 0.00397
O14 0.00000 0.00049 0.00166
O15 0.00039 -0.00023 0.00168
O16 -0.00039 -0.00023 0.00168
O17 0.00000 0.00056 0.00168
O18 0.00039 -0.00017 0.00290
O19 -0.00039 -0.00017 0.00290
O20 0.00000 0.00002 -0.00049
Al1 0.00000 0.00005 -0.00383
Al2 0.00000 -0.07150 0.05832
Al3 0.00000 0.00266 -0.00647
Al4 0.00000 -0.00005 -0.00495
As1 0.00000 0.00001 -0.00701
As2 0.00000 0.14060 0.11922
As3 0.00000 -0.00257 -0.00859
As4 0.00000 0.00000 -0.00434
Xe1 0.00000 0.00000 -0.00009
Xe2 0.00000 0.00009 0.00178
Xe3 0.00000 0.00000 -0.00009
Xe4 0.00000 0.00000 -0.00013

O4 moved by 0.00000 0.00000 -0.01500; energy -54624.432401
O1 0.00000 0.00001 -0.00353
O2 0.00000 -0.00007 -0.00488
O3 0.00000 -0.02091 -0.01001
O4 0.00000 0.06943 0.15507
O5 -0.00206 0.00542 0.01701
O6 0.00206 0.00542 0.01701
O7 0.00000 0.00084 -0.00121
O8 0.00076 -0.00044 -0.00123
O9 -0.00076 -0.00044 -0.00123
O10 0.00000 0.00000 0.00163
O11 0.00000 0.01176 -0.00997
O12 0.00000 0.00000 -0.00185
O13 0.00000 -0.00001 -0.00395
O14 0.00000 0.00021 -0.00187
O15 0.00015 -0.00009 -0.00185
O16 -0.00015 -0.00009 -0.00185
O17 0.00000 0.00015 -0.00108
O18 0.00028 -0.00022 -0.00237
O19 -0.00028 -0.00022 -0.00237
O20 0.00000 -0.00002 0.00425
Al1 0.00000 0.00005 0.00441
Al2 0.00000 0.07263 -0.05948
Al3 0.00000 -0.00261 0.00831
Al4 0.00000 -0.00004 0.00327
As1 0.00000 0.00001 0.00311
As2 0.00000 -0.14329 -0.11571
As3 0.00000 0.00262 0.00548
As4 0.00000 -0.00001 0.00578
Xe1 0.00000 0.00000 0.00000
Xe2 0.00000 -0.00009 -0.00133
Xe3 0.00000 0.00000 0.00003
Xe4 0.00000 0.00000 0.00012

O7 moved by -0.00750 0.01299 0.00000; energy -54624.429347
O1 0.00310 0.00682 0.02585
O2 0.00000 0.00000 -0.00164
O3 0.00000 -0.00001 -0.00028
O4 0.00000 0.00034 -0.00002
O5 0.00026 -0.00015 -0.00001
O6 -0.00026 -0.00015 -0.00001
O7 0.02385 -0.63900 -0.06722
O8 -0.05177 0.07288 0.00660
O9 0.03802 0.03761 0.00294
O10 -0.00133 0.00004 0.00204
O11 0.00000 0.00001 0.00066
O12 0.00015 0.00012 -0.00232
O13 0.00123 0.00865 -0.01878
O14 0.00006 -0.00164 0.00009
O15 -0.00259 0.00116 -0.00008
O16 0.00295 0.00129 -0.00001
O17 0.00000 0.00036 0.00042
O18 0.00034 -0.00020 0.00040
O19 -0.00034 -0.00020 0.00040
O20 0.00000 0.00000 0.00187
Al1 0.00054 0.15257 -0.07067
Al2 0.00000 -0.00005 -0.00136
Al3 0.00000 0.00005 0.00060
Al4 0.00028 0.00173 -0.01260
As1 -0.01349 0.35655 0.12365
As2 0.00000 -0.00001 0.00071
As3 0.00000 0.00001 -0.00191
As4 -0.00005 0.00120 0.01024
Xe1 -0.00002 -0.00001 -0.00007
Xe2 0.00000 0.00000 0.00020
Xe3 -0.00094 0.00003 0.00001
Xe4 0.00000 0.00000 -0.00001

O7 moved by 0.00750 -0.01299 0.00000; energy -54624.429381
O1 -0.00293 -0.00689 -0.02460
O2 0.00000 0.00000 -0.00164
O3 0.00000 -0.00001 -0.00083
O4 0.00000 0.00032 -0.00027
O5 0.00025 -0.00014 -0.00025
O6 -0.00025 -0.00014 -0.00025
O7 -0.02477 0.62672 0.05070
O8 0.05285 -0.07269 -0.00543
O9 -0.03948 -0.03842 -0.00177
O10 0.00134 -0.00003 0.00115
O11 0.00000 0.00001 0.00011
O12 -0.00016 -0.00012 -0.00145
O13 -0.00133 -0.00857 0.01887
O14 -0.00006 0.00234 -0.00028
O15 0.00314 -0.00147 -0.00009
O16 -0.00350 -0.00160 -0.00014
O17 0.00000 0.00034 0.00018
O18 0.00032 -0.00019 0.00016
O19 -0.00032 -0.00019 0.00016
O20 0.00000 0.00000 0.00188
Al1 -0.00203 -0.16709 0.07704
Al2 0.00000 -0.00005 -0.00079
Al3 0.00000 0.00005 0.00117
Al4 -0.00026 -0.00184 0.01094
As1 0.01618 -0.32912 -0.11636
As2 0.00000 -0.00001 0.00141
As3 0.00000 0.00001 -0.00121
As4 0.00003 -0.00119 -0.00880
Xe1 0.00002 0.00001 -0.00003
Xe2 0.00000 0.00000 0.00020
Xe3 0.00094 -0.00004 -0.00006
Xe4 0.00000 0.00000 0.00001

O7 moved by 0.00000 0.00000 0.01500; energy -54624.432407
O1 0.00000 0.02090 0.00990
O2 0.00000 0.00000 -0.00168
O3 0.00000 -0.00001 0.00342
O4 0.00000 0.00046 0.00163
O5 0.00037 -0.00021 0.00165
O6 -0.00037 -0.00021 0.00165
O7 0.00000 -0.06800 -0.15465
O8 0.00320 -0.00608 -0.01660
O9 -0.00320 -0.00608 -0.01660
O10 0.00000 0.00007 0.00483
O11 0.00000 0.00001 0.00436
O12 0.00000 0.00002 -0.00426
O13 0.00000 -0.01176 0.01037
O14 0.00000 0.00055 0.00128
O15 0.00033 -0.00012 0.00257
O16 -0.00033 -0.00012 0.00257
O17 0.00000 0.00048 0.00207
O18 0.00045 -0.00026 0.00205
O19 -0.00045 -0.00026 0.00205
O20 0.00000 0.00000 0.00183
Al1 0.00000 -0.07265 0.05868
Al2 0.00000 -0.00005 -0.00518
Al3 0.00000 0.00004 -0.00323
Al4 0.00000 0.00261 -0.00827
As1 0.00000 0.14325 0.11483
As2 0.00000 -0.00001 -0.00403
As3 0.00000 0.00001 -0.00663
As4 0.00000 -0.00262 -0.00633
Xe1 0.00000 0.00001 -0.00008
Xe2 0.00000 0.00000 0.00014
Xe3 0.00000 0.00004 0.00149
Xe4 0.00000 0.00000 -0.00013

O7 moved by 0.00000 0.00000 -0.01500; energy -54624.432381
O1 0.00000 -0.02008 -0.00831
O2 0.00000 0.00000 -0.00158
O3 0.00000 -0.00001 -0.00450
O4 0.00000 0.00019 -0.00191
O5 0.00014 -0.00008 -0.00189
O6 -0.00014 -0.00008 -0.00189
O7 0.00000 0.06795 0.15755
O8 -0.00151 0.00510 0.01757
O9 0.00151 0.00510 0.01757
O10 0.00000 -0.00007 -0.00165
O11 0.00000 0.00001 -0.00356
O12 0.00000 -0.00002 0.00047
O13 0.00000 0.01143 -0.01012
O14 0.00000 0.00014 -0.00148
O15 0.00021 -0.00018 -0.00270
O16 -0.00021 -0.00018 -0.00270
O17 0.00000 0.00021 -0.00146
O18 0.00021 -0.00012 -0.00148
O19 -0.00021 -0.00012 -0.00148
O20 0.00000 0.00000 0.00192
Al1 0.00000 0.07152 -0.05911
Al2 0.00000 -0.00005 0.00301
Al3 0.00000 0.00005 0.00497
Al4 0.00000 -0.00266 0.00650
As1 0.00000 -0.14056 -0.12014
As2 0.00000 -0.00001 0.00612
As3 0.00000 0.00000 0.00348
As4 0.00000 0.00257 0.00774
Xe1 0.00000 -0.00001 -0.00001
Xe2 0.00000 0.00000 0.00026
Xe3 0.00000 -0.00004 -0.00160
Xe4 0.00000 0.00000 0.00012

O10 moved by 0.00324 0.00000 0.01465; energy -54624.425338
O1 0.00042 0.00001 0.00559
O2 0.00000 0.00000 -0.00163
O3 0.00000 -0.00001 -0.00064
O4 0.00000 0.00032 -0.00019
O5 0.00025 -0.00014 -0.00017
O6 -0.00025 -0.00014 -0.00017
O7 0.00058 0.00151 0.00365
O8 0.00148 -0.00052 0.00365
O9 -0.00118 -0.00102 0.00362
O10 0.00068 0.00000 -1.14393
O11 0.00000 0.00001 0.00028
O12 -0.00274 0.00000 1.13886
O13 0.00038 -0.00001 -0.00241
O14 -0.00008 -0.00014 -0.00242
O15 -0.00015 0.00004 -0.00239
O16 0.00016 0.00014 -0.00240
O17 0.00000 0.00035 0.00025
O18 0.00033 -0.00019 0.00023
O19 -0.00033 -0.00019 0.00023
O20 0.00000 0.00000 0.00188
Al1 -0.00011 0.00005 -0.00819
Al2 0.00000 -0.00005 -0.00098
Al3 0.00000 0.00005 0.00100
Al4 0.00026 -0.00004 0.00754
As1 0.00003 0.00001 -0.01641
As2 0.00000 -0.00001 0.00118
As3 0.00000 0.00001 -0.00142
As4 0.00026 -0.00001 0.01509
Xe1 0.00000 0.00000 -0.00006
Xe2 0.00000 0.00000 0.00020
Xe3 0.00000 0.00000 -0.00013
Xe4 0.00000 0.00000 0.00018

O10 moved by -0.00324 0.00000 -0.01465; energy -54624.425816
O1 -0.00042 0.00001 -0.00472
O2 0.00000 0.00000 -0.00166
O3 0.00000 -0.00001 -0.00044
O4 0.00000 0.00033 -0.00010
O5 0.00025 -0.00015 -0.00008
O6 -0.00025 -0.00015 -0.00008
O7 -0.00057 0.00048 -0.00267
O8 0.00029 -0.00050 -0.00270
O9 -0.00060 -0.00001 -0.00267
O10 0.00512 0.00000 1.03829
O11 0.00000 0.00001 0.00051
O12 -0.00302 0.00000 -1.03393
O13 -0.00039 -0.00001 0.00249
O14 0.00006 0.00083 0.00227
O15 0.00068 -0.00036 0.00228
O16 -0.00070 -0.00043 0.00229
O17 0.00000 0.00036 0.00036
O18 0.00034 -0.00020 0.00034
O19 -0.00034 -0.00020 0.00034
O20 0.00000 0.00000 0.00184
Al1 0.00007 0.00005 0.00899
Al2 0.00000 -0.00005 -0.00119
Al3 0.00000 0.00005 0.00074
Al4 -0.00022 -0.00004 -0.00923
As1 -0.00008 0.00001 0.01282
As2 0.00000 -0.00001 0.00092
As3 0.00000 0.00001 -0.00174
As4 -0.00022 -0.00001 -0.01368
Xe1 0.00000 0.00000 -0.00004
Xe2 0.00000 0.00000 0.00019
Xe3 0.00000 0.00000 0.00023
Xe4 0.00000 0.00000 -0.00020

O11 moved by 0.00324 0.00000 0.01465; energy -54624.427456
O1 0.00000 0.00001 0.00912
O2 0.00039 0.00000 -0.00388
O3 0.00251 -0.00001 -0.05753
O4 -0.00057 -0.02104 0.00997
O5 -0.01674 0.00934 0.00776
O6 0.01976 0.01174 0.01224
O7 0.00000 0.00130 0.00443
O8 0.00115 -0.00067 0.00441
O9 -0.00115 -0.00067 0.00441
O10 0.00000 0.00000 0.00148
O11 -0.01061 0.00001 -0.82909
O12 0.00000 0.00000 -0.00199
O13 0.00000 -0.00001 0.00869
O14 0.00000 0.00064 0.00378
O15 0.00052 -0.00030 0.00381
O16 -0.00052 -0.00030 0.00379
O17 -0.00126 0.02839 0.00891
O18 0.02551 -0.01545 0.01257
O19 -0.02372 -0.01297 0.00520
O20 0.00042 0.00000 0.00682
Al1 0.00000 0.00005 -0.00872
Al2 0.00195 -0.00005 0.25252
Al3 -0.00381 0.00004 0.06979
Al4 0.00001 -0.00005 -0.00983
As1 0.00000 0.00001 -0.01301
As2 -0.00330 -0.00001 0.05481
As3 0.00951 0.00000 0.45014
As4 -0.00002 -0.00001 -0.01041
Xe1 0.00000 0.00000 -0.00004
Xe2 -0.00001 0.00000 -0.00002
Xe3 0.00000 0.00000 -0.00016
Xe4 -0.00002 0.00000 -0.00023

O11 moved by -0.00324 0.00000 -0.01465; energy -54624.427340
O1 0.00000 0.00001 -0.00823
O2 -0.00038 0.00000 0.00101
O3 -0.00249 -0.00001 0.05624
O4 0.00054 0.02147 -0.01005
O5 0.01712 -0.00958 -0.00793
O6 -0.02000 -0.01186 -0.01213
O7 0.00000 0.00067 -0.00331
O8 0.00062 -0.00036 -0.00333
O9 -0.00061 -0.00036 -0.00333
O10 0.00000 0.00000 0.00169
O11 0.01012 0.00000 0.85145
O12 0.00000 0.00000 -0.00179
O13 0.00000 -0.00001 -0.00867
O14 0.00000 0.00006 -0.00398
O15 0.00002 -0.00001 -0.00397
O16 -0.00003 -0.00001 -0.00396
O17 0.00135 -0.02850 -0.00888
O18 -0.02568 0.01560 -0.01289
O19 0.02363 0.01287 -0.00492
O20 -0.00042 0.00000 -0.00352
Al1 0.00000 0.00005 0.00930
Al2 -0.00287 -0.00004 -0.23123
Al3 0.00394 0.00004 -0.06872
Al4 -0.00001 -0.00005 0.00815
As1 0.00000 0.00001 0.00910
As2 0.00321 -0.00001 -0.05210
As3 -0.00809 0.00000 -0.49677
As4 0.00002 -0.00001 0.01185
Xe1 0.00000 0.00000 -0.00006
Xe2 0.00001 0.00000 0.00042
Xe3 0.00000 0.00000 0.00009
Xe4 0.00002 0.00000 0.00023

O12 moved by 0.00324 0.00000 0.01465; energy -54624.425814
O1 0.00039 0.00001 -0.00199
O2 0.00000 0.00000 -0.00166
O3 0.00000 -0.00001 -0.00067
O4 0.00000 0.00032 -0.00020
O5 0.00025 -0.00014 -0.00018
O6 -0.00025 -0.00014 -0.00018
O7 -0.00005 0.00051 -0.00177
O8 0.00048 -0.00031 -0.00179
O9 -0.00046 -0.00023 -0.00180
O10 0.00302 0.00000 1.03363
O11 0.00000 0.00001 0.00028
O12 -0.00512 0.00000 -1.03833
O13 0.00042 -0.00001 0.00522
O14 0.00058 0.00086 0.00316
O15 0.00086 -0.00016 0.00319
O16 -0.00056 -0.00066 0.00316
O17 0.00000 0.00035 0.00026
O18 0.00033 -0.00019 0.00024
O19 -0.00033 -0.00019 0.00024
O20 0.00000 0.00000 0.00184
Al1 0.00022 0.00004 0.00860
Al2 0.00000 -0.00005 -0.00095
Al3 0.00000 0.00005 0.00098
Al4 -0.00007 -0.00005 -0.00960
As1 0.00022 0.00001 0.01235
As2 0.00000 -0.00001 0.00121
As3 0.00000 0.00001 -0.00145
As4 0.00009 -0.00001 -0.01413
Xe1 0.00000 0.00000 -0.00005
Xe2 0.00000 0.00000 0.00019
Xe3 0.00000 0.00000 0.00015
Xe4 0.00000 0.00000 -0.00008

O12 moved by -0.00324 0.00000 -0.01465; energy -54624.425343
O1 -0.00038 0.00001 0.00286
O2 0.00000 0.00000 -0.00163
O3 0.00000 -0.00001 -0.00046
O4 0.00000 0.00033 -0.00010
O5 0.00025 -0.00015 -0.00008
O6 -0.00025 -0.00015 -0.00008
O7 0.00008 0.00147 0.00286
O8 0.00130 -0.00071 0.00283
O9 -0.00131 -0.00080 0.00284
O10 0.00274 0.00000 -1.13909
O11 0.00000 0.00001 0.00047
O12 -0.00068 0.00000 1.14368
O13 -0.00042 -0.00001 -0.00514
O14 -0.00059 -0.00017 -0.00322
O15 -0.00033 -0.00015 -0.00321
O16 0.00003 0.00036 -0.00319
O17 0.00000 0.00035 0.00034
O18 0.00034 -0.00020 0.00032
O19 -0.00034 -0.00020 0.00032
O20 0.00000 0.00000 0.00188
Al1 -0.00026 0.00004 -0.00805
Al2 0.00000 -0.00005 -0.00118
Al3 0.00000 0.00005 0.00081
Al4 0.00011 -0.00005 0.00768
As1 -0.00026 0.00001 -0.01628
As2 0.00000 -0.00001 0.00093
As3 0.00000 0.00001 -0.00166
As4 -0.00003 -0.00001 0.01524
Xe1 0.00000 0.00000 -0.00005
Xe2 0.00000 0.00000 0.00020
Xe3 0.00000 0.00000 -0.00020
Xe4 0.00000 0.00000 0.00016

O13 moved by 0.00324 0.00000 0.01465; energy -54624.427345
O1 0.00249 0.00001 -0.05634
O2 0.00000 0.00000 -0.00174
O3 0.00000 -0.00001 0.00812
O4 0.00000 0.00062 0.00373
O5 0.00051 -0.00029 0.00375
O6 -0.00051 -0.00029 0.00375
O7 -0.00054 -0.02013 0.01046
O8 -0.01597 0.00891 0.00834
O9 0.01885 0.01119 0.01255
O10 0.00038 0.00000 -0.00105
O11 0.00000 0.00001 0.00907
O12 0.00042 0.00000 0.00350
O13 -0.01012 0.00000 -0.85111
O14 -0.00135 0.02920 0.00908
O15 0.02628 -0.01595 0.01309
O16 -0.02423 -0.01322 0.00512
O17 0.00000 0.00064 0.00418
O18 0.00058 -0.00034 0.00417
O19 -0.00058 -0.00033 0.00415
O20 0.00000 0.00000 0.00177
Al1 0.00287 0.00004 0.23043
Al2 0.00000 -0.00005 -0.01005
Al3 0.00001 0.00005 -0.00811
Al4 -0.00394 -0.00004 0.06875
As1 -0.00321 0.00001 0.05124
As2 0.00000 -0.00001 -0.01005
As3 -0.00002 0.00001 -0.01270
As4 0.00809 0.00000 0.49592
Xe1 0.00000 0.00000 -0.00003
Xe2 0.00000 0.00000 0.00007
Xe3 -0.00001 0.00000 -0.00025
Xe4 -0.00002 0.00000 -0.00025

O13 moved by -0.00324 0.00000 -0.01465; energy -54624.427449
O1 -0.00251 0.00001 0.05742
O2 0.00000 0.00000 -0.00152
O3 0.00000 -0.00001 -0.00922
O4 0.00000 0.00004 -0.00401
O5 0.00000 0.00000 -0.00399
O6 0.00000 0.00000 -0.00399
O7 0.00057 0.02233 -0.00955
O8 0.01786 -0.00998 -0.00734
O9 -0.02087 -0.01238 -0.01181
O10 -0.00039 0.00000 0.00384
O11 0.00000 0.00001 -0.00828
O12 -0.00042 0.00000 -0.00683
O13 0.01061 -0.00001 0.82960
O14 0.00126 -0.02770 -0.00872
O15 -0.02491 0.01511 -0.01238
O16 0.02312 0.01262 -0.00500
O17 0.00000 0.00006 -0.00358
O18 0.00008 -0.00005 -0.00361
O19 -0.00008 -0.00005 -0.00359
O20 0.00000 0.00000 0.00198
Al1 -0.00195 0.00005 -0.25323
Al2 0.00000 -0.00005 0.00788
Al3 -0.00001 0.00005 0.00986
Al4 0.00381 -0.00004 -0.06976
As1 0.00330 0.00001 -0.05576
As2 0.00000 -0.00001 0.01215
As3 0.00002 0.00001 0.00955
As4 -0.00951 0.00000 -0.45100
Xe1 0.00000 0.00000 -0.00006
Xe2 0.00000 0.00000 0.00033
Xe3 0.00001 0.00000 0.00019
Xe4 0.00002 0.00000 0.00023

O14 moved by -0.00750 0.01299 0.00000; energy -54624.429398
O1 0.00133 0.00857 -0.01841
O2 0.00000 0.00000 -0.00165
O3 0.00000 -0.00002 -0.00028
O4 0.00000 0.00034 -0.00003
O5 0.00026 -0.00015 -0.00001
O6 -0.00026 -0.00015 -0.00001
O7 0.00006 -0.00100 0.00074
O8 -0.00198 0.00080 0.00055
O9 0.00235 0.00094 0.00060
O10 0.00016 0.00012 0.00116
O11 0.00000 0.00003 0.00065
O12 -0.00136 0.00003 -0.00144
O13 0.00292 0.00690 0.02508
O14 0.02483 -0.62542 -0.05030
O15 -0.05171 0.07195 0.00589
O16 0.03833 0.03776 0.00223
O17 -0.00006 0.00033 0.00049
O18 0.00027 -0.00020 0.00037
O19 -0.00029 -0.00015 0.00039
O20 0.00000 0.00000 0.00186
Al1 0.00026 0.00184 -0.01151
Al2 0.00000 -0.00004 -0.00135
Al3 0.00000 0.00012 0.00070
Al4 0.00205 0.16710 -0.07761
As1 -0.00003 0.00119 0.00757
As2 0.00000 -0.00001 0.00070
As3 0.00004 -0.00012 -0.00203
As4 -0.01614 0.32920 0.11518
Xe1 0.00000 0.00000 -0.00004
Xe2 0.00000 0.00000 0.00020
Xe3 0.00000 0.00000 -0.00004
Xe4 -0.00102 0.00004 0.00002

O14 moved by 0.00750 -0.01299 0.00000; energy -54624.429330
O1 -0.00123 -0.00866 0.01926
O2 0.00000 0.00000 -0.00163
O3 0.00000 0.00000 -0.00082
O4 0.00000 0.00032 -0.00026
O5 0.00024 -0.00014 -0.00024
O6 -0.00024 -0.00014 -0.00024
O7 -0.00006 0.00297 0.00038
O8 0.00375 -0.00182 0.00055
O9 -0.00411 -0.00196 0.00048
O10 -0.00015 -0.00012 0.00201
O11 0.00000 -0.00001 0.00013
O12 0.00135 -0.00003 -0.00235
O13 -0.00310 -0.00682 -0.02538
O14 -0.02391 0.64037 0.06775
O15 0.05294 -0.07348 -0.00613
O16 -0.03918 -0.03829 -0.00247
O17 0.00006 0.00036 0.00011
O18 0.00039 -0.00018 0.00020
O19 -0.00037 -0.00024 0.00017
O20 0.00000 0.00000 0.00188
Al1 -0.00028 -0.00173 0.01203
Al2 0.00000 -0.00005 -0.00081
Al3 0.00000 -0.00003 0.00106
Al4 -0.00057 -0.15258 0.07011
As1 0.00005 -0.00120 -0.01151
As2 0.00000 0.00000 0.00140
As3 -0.00004 0.00014 -0.00110
As4 0.01344 -0.35663 -0.12497
Xe1 0.00000 0.00000 -0.00005
Xe2 0.00000 0.00000 0.00020
Xe3 0.00000 0.00000 -0.00003
Xe4 0.00102 -0.00004 -0.00004

O14 moved by 0.00000 0.00000 0.01500; energy -54624.432388
O1 0.00000 -0.01143 0.01061
O2 0.00000 0.00000 -0.00168
O3 0.00000 -0.00003 0.00340
O4 0.00000 0.00046 0.00162
O5 0.00037 -0.00021 0.00164
O6 -0.00037 -0.00021 0.00164
O7 0.00000 0.00120 0.00194
O8 0.00095 -0.00049 0.00317
O9 -0.00095 -0.00049 0.00317
O10 0.00000 0.00002 -0.00080
O11 0.00000 0.00006 0.00436
O12 0.00000 0.00007 0.00135
O13 0.00000 0.02008 0.00879
O14 0.00000 -0.06670 -0.15710
O15 0.00266 -0.00576 -0.01709
O16 -0.00266 -0.00576 -0.01709
O17 0.00000 0.00057 0.00223
O18 0.00044 -0.00023 0.00196
O19 -0.00044 -0.00023 0.00196
O20 0.00000 0.00000 0.00181
Al1 0.00000 0.00266 -0.00709
Al2 0.00000 -0.00004 -0.00517
Al3 0.00000 0.00024 -0.00328
Al4 0.00000 -0.07149 0.05850
As1 0.00000 -0.00257 -0.00899
As2 0.00000 -0.00001 -0.00400
As3 0.00000 -0.00036 -0.00663
As4 0.00000 0.14056 0.11882
Xe1 0.00000 0.00000 -0.00004
Xe2 0.00000 0.00000 0.00014
Xe3 0.00000 0.00000 -0.00009
Xe4 0.00000 0.00007 0.00163

O14 moved by 0.00000 0.00000 -0.01500; energy -54624.432400
O1 0.00000 0.01176 -0.00991
O2 0.00000 0.00000 -0.00158
O3 0.00000 0.00001 -0.00453
O4 0.00000 0.00019 -0.00192
O5 0.00014 -0.00008 -0.00190
O6 -0.00014 -0.00008 -0.00190
O7 0.00000 0.00078 -0.00082
O8 0.00083 -0.00054 -0.00211
O9 -0.00083 -0.00054 -0.00211
O10 0.00000 -0.00002 0.00399
O11 0.00000 -0.00003 -0.00360
O12 0.00000 -0.00007 -0.00514
O13 0.00000 -0.02091 -0.00944
O14 0.00000 0.06942 0.15514
O15 -0.00204 0.00541 0.01704
O16 0.00204 0.00541 0.01704
O17 0.00000 0.00012 -0.00165
O18 0.00022 -0.00016 -0.00141
O19 -0.00022 -0.00016 -0.00141
O20 0.00000 0.00000 0.00193
Al1 0.00000 -0.00261 0.00772
Al2 0.00000 -0.00005 0.00304
Al3 0.00000 -0.00015 0.00507
Al4 0.00000 0.07262 -0.05921
As1 0.00000 0.00262 0.00507
As2 0.00000 0.00000 0.00615
As3 0.00000 0.00037 0.00353
As4 0.00000 -0.14325 -0.11601
Xe1 0.00000 0.00000 -0.00005
Xe2 0.00000 0.00000 0.00026
Xe3 0.00000 0.00000 0.00003
Xe4 0.00000 -0.00006 -0.00160

O17 moved by -0.00750 0.01299 0.00000; energy -54624.429339
O1 0.00000 0.00000 0.00072
O2 0.00015 0.00012 -0.00205
O3 0.00123 0.00866 -0.01937
O4 0.00006 -0.00166 0.00004
O5 -0.00261 0.00117 -0.00013
O6 0.00297 0.00130 -0.00006
O7 0.00000 0.00100 0.00068
O8 0.00089 -0.00052 0.00066
O9 -0.00089 -0.00052 0.00066
O10 0.00000 0.00000 0.00159
O11 0.00310 0.00682 0.02579
O12 0.00000 0.00000 -0.00190
O13 0.00000 0.00001 0.00027
O14 -0.00006 0.00034 0.00009
O15 0.00021 -0.00016 0.00000
O16 -0.00023 -0.00011 0.00003
O17 0.02391 -0.63965 -0.06753
O18 -0.05233 0.07313 0.00633
O19 0.03857 0.03794 0.00267
O20 -0.00135 0.00003 0.00233
Al1 0.00000 0.00005 0.00001
Al2 0.00028 0.00173 -0.01282
Al3 0.00057 0.15260 -0.07008
Al4 0.00000 0.00003 -0.00103
As1 0.00000 0.00000 -0.00230
As2 -0.00005 0.00120 0.01060
As3 -0.01344 0.35660 0.12411
As4 0.00004 -0.00014 0.00025
Xe1 0.00000 0.00000 -0.00005
Xe2 0.00000 0.00000 0.00020
Xe3 0.00000 0.00000 -0.00004
Xe4 -0.00102 0.00004 0.00003

O17 moved by 0.00750 -0.01299 0.00000; energy -54624.429389
O1 0.00000 0.00002 0.00017
O2 -0.00016 -0.00012 -0.00121
O3 -0.00133 -0.00857 0.01831
O4 -0.00006 0.00232 -0.00032
O5 0.00312 -0.00146 -0.00014
O6 -0.00348 -0.00159 -0.00018
O7 0.00000 0.00097 0.00044
O8 0.00087 -0.00051 0.00042
O9 -0.00087 -0.00051 0.00042
O10 0.00000 0.00000 0.00160
O11 -0.00292 -0.00690 -0.02467
O12 0.00000 0.00000 -0.00189
O13 0.00000 -0.00003 -0.00024
O14 0.00006 0.00036 -0.00030
O15 0.00033 -0.00015 -0.00017
O16 -0.00031 -0.00020 -0.00019
O17 -0.02483 0.62610 0.05049
O18 0.05231 -0.07230 -0.00569
O19 -0.03894 -0.03811 -0.00203
O20 0.00136 -0.00003 0.00141
Al1 0.00000 0.00004 0.00056
Al2 -0.00026 -0.00184 0.01071
Al3 -0.00205 -0.16712 0.07764
Al4 0.00000 -0.00012 -0.00066
As1 0.00000 0.00001 -0.00161
As2 0.00003 -0.00119 -0.00847
As3 0.01614 -0.32916 -0.11603
As4 -0.00003 0.00012 0.00118
Xe1 0.00000 0.00000 -0.00005
Xe2 0.00000 0.00000 0.00020
Xe3 0.00000 0.00000 -0.00003
Xe4 0.00102 -0.00004 -0.00003

O17 moved by 0.00000 0.00000 0.01500; energy -54624.432403
O1 0.00000 -0.00001 0.00443
O2 0.00000 0.00002 -0.00403
O3 0.00000 -0.01176 0.00981
O4 0.00000 0.00053 0.00124
O5 0.00030 -0.00011 0.00253
O6 -0.00030 -0.00011 0.00253
O7 0.00000 0.00113 0.00233
O8 0.00101 -0.00058 0.00232
O9 -0.00101 -0.00058 0.00232
O10 0.00000 0.00000 0.00154
O11 0.00000 0.02091 0.00985
O12 0.00000 0.00000 -0.00194
O13 0.00000 0.00003 0.00401
O14 0.00000 0.00057 0.00184
O15 0.00038 -0.00019 0.00161
O16 -0.00038 -0.00019 0.00161
O17 0.00000 -0.06871 -0.15493
O18 0.00265 -0.00575 -0.01684
O19 -0.00265 -0.00575 -0.01684
O20 0.00000 0.00007 0.00513
Al1 0.00000 0.00005 -0.00385
Al2 0.00000 0.00261 -0.00849
Al3 0.00000 -0.07262 0.05924
Al4 0.00000 0.00015 -0.00504
As1 0.00000 0.00000 -0.00703
As2 0.00000 -0.00262 -0.00600
As3 0.00000 0.14324 0.11516
As4 0.00000 -0.00037 -0.00439
Xe1 0.00000 0.00000 -0.00004
Xe2 0.00000 0.00000 0.00014
Xe3 0.00000 0.00000 -0.00009
Xe4 0.00000 0.00006 0.00159

O17 moved by 0.00000 0.00000 -0.01500; energy -54624.432385
O1 0.00000 0.00003 -0.00351
O2 0.00000 -0.00002 0.00076
O3 0.00000 0.01143 -0.01071
O4 0.00000 0.00012 -0.00153
O5 0.00020 -0.00017 -0.00275
O6 -0.00020 -0.00017 -0.00275
O7 0.00000 0.00084 -0.00120
O8 0.00076 -0.00044 -0.00122
O9 -0.00076 -0.00044 -0.00122
O10 0.00000 0.00000 0.00164
O11 0.00000 -0.02008 -0.00838
O12 0.00000 0.00000 -0.00183
O13 0.00000 -0.00006 -0.00395
O14 0.00000 0.00013 -0.00203
O15 0.00016 -0.00012 -0.00176
O16 -0.00016 -0.00012 -0.00176
O17 0.00000 0.06738 0.15731
O18 -0.00206 0.00541 0.01729
O19 0.00206 0.00541 0.01729
O20 0.00000 -0.00007 -0.00138
Al1 0.00000 0.00004 0.00439
Al2 0.00000 -0.00266 0.00628
Al3 0.00000 0.07149 -0.05847
Al4 0.00000 -0.00024 0.00332
As1 0.00000 0.00001 0.00308
As2 0.00000 0.00257 0.00811
As3 0.00000 -0.14055 -0.11967
As4 0.00000 0.00036 0.00578
Xe1 0.00000 0.00000 -0.00005
Xe2 0.00000 0.00000 0.00026
Xe3 0.00000 0.00000 0.00003
Xe4 0.00000 -0.00007 -0.00165

O20 moved by 0.00324 0.00000 0.01465; energy -54624.425342
O1 0.00000 0.00001 0.00035
O2 -0.00274 0.00000 1.13905
O3 0.00038 -0.00001 -0.00296
O4 -0.00008 -0.00016 -0.00244
O5 -0.00016 0.00005 -0.00242
O6 0.00017 0.00014 -0.00243
O7 0.00000 0.00098 0.00052
O8 0.00088 -0.00051 0.00050
O9 -0.00088 -0.00051 0.00050
O10 0.00000 0.00000 0.00159
O11 0.00042 0.00001 0.00555
O12 0.00000 0.00000 -0.00189
O13 0.00000 -0.00001 -0.00007
O14 0.00000 0.00034 -0.00014
O15 0.00027 -0.00015 -0.00012
O16 -0.00027 -0.00015 -0.00012
O17 0.00059 0.00087 0.00342
O18 0.00094 -0.00020 0.00342
O19 -0.00063 -0.00071 0.00339
O20 0.00068 0.00000 -1.14380
Al1 0.00000 0.00005 0.00038
Al2 0.00026 -0.00004 0.00726
Al3 -0.00011 0.00005 -0.00765
Al4 0.00000 -0.00005 -0.00077
As1 0.00000 0.00001 -0.00183
As2 0.00026 -0.00001 0.01537
As3 0.00003 0.00001 -0.01610
As4 0.00000 -0.00001 0.00081
Xe1 0.00000 0.00000 -0.00005
Xe2 0.00000 0.00000 0.00036
Xe3 0.00000 0.00000 -0.00003
Xe4 0.00000 0.00000 -0.00024

O20 moved by -0.00324 0.00000 -0.01465; energy -54624.425813
O1 0.00000 0.00001 0.00057
O2 -0.00302 0.00000 -1.03365
O3 -0.00039 -0.00001 0.00188
O4 0.00005 0.00081 0.00219
O5 0.00066 -0.00035 0.00221
O6 -0.00068 -0.00042 0.00222
O7 0.00000 0.00099 0.00062
O8 0.00089 -0.00051 0.00060
O9 -0.00089 -0.00051 0.00060
O10 0.00000 0.00000 0.00162
O11 -0.00042 0.00001 -0.00481
O12 0.00000 0.00000 -0.00185
O13 0.00000 -0.00001 0.00014
O14 0.00000 0.00035 -0.00006
O15 0.00027 -0.00016 -0.00004
O16 -0.00027 -0.00016 -0.00004
O17 -0.00058 -0.00016 -0.00296
O18 -0.00026 -0.00018 -0.00299
O19 -0.00004 0.00031 -0.00296
O20 0.00512 0.00000 1.03837
Al1 0.00000 0.00005 0.00016
Al2 -0.00022 -0.00004 -0.00940
Al3 0.00007 0.00005 0.00964
Al4 0.00000 -0.00005 -0.00095
As1 0.00000 0.00001 -0.00212
As2 -0.00022 -0.00001 -0.01325
As3 -0.00009 0.00001 0.01328
As4 0.00000 -0.00001 0.00059
Xe1 0.00000 0.00000 -0.00005
Xe2 0.00000 0.00000 0.00002
Xe3 0.00000 0.00000 -0.00003
Xe4 0.00000 0.00000 0.00014

Al1 moved by 0.00324 0.00000 0.01465; energy -54624.430268
O1 -0.00388 0.00001 0.06986
O2 0.00000 0.00000 -0.00152
O3 0.00000 -0.00001 -0.00954
O4 0.00000 0.00003 -0.00416
O5 -0.00001 0.00001 -0.00414
O6 0.00001 0.00000 -0.00414
O7 -0.00040 -0.08195 0.05858
O8 -0.04214 0.02406 0.04520
O9 0.09911 0.05741 0.07161
O10 -0.00009 0.00000 -0.00717
O11 0.00000 0.00001 -0.00860
O12 0.00024 0.00000 0.00655
O13 0.00204 -0.00001 0.25371
O14 -0.00011 -0.01290 -0.00731
O15 -0.01090 0.00623 -0.00680
O16 0.01151 0.00671 -0.00777
O17 0.00000 0.00004 -0.00371
O18 0.00007 -0.00004 -0.00373
O19 -0.00006 -0.00004 -0.00373
O20 0.00000 0.00000 0.00198
Al1 -0.08509 0.00051 -0.43601
Al2 0.00000 -0.00005 0.00822
Al3 0.00000 0.00005 0.01018
Al4 -0.00033 -0.00005 -0.02743
As1 0.02886 -0.00002 -0.07886
As2 0.00000 -0.00001 0.01256
As3 0.00000 0.00001 0.00992
As4 0.00113 -0.00001 0.06464
Xe1 0.00000 0.00000 -0.00008
Xe2 0.00000 0.00000 0.00033
Xe3 0.00006 0.00000 0.00074
Xe4 0.00000 0.00000 0.00027

Al1 moved by -0.00324 0.00000 -0.01465; energy -54624.430385
O1 0.00388 0.00001 -0.06868
O2 0.00000 0.00000 -0.00173
O3 0.00000 -0.00001 0.00847
O4 0.00000 0.00063 0.00389
O5 0.00052 -0.00030 0.00391
O6 -0.00052 -0.00030 0.00391
O7 0.00068 0.08440 -0.05642
O8 0.04244 -0.02415 -0.04284
O9 -0.10444 -0.06073 -0.07032
O10 0.00009 0.00000 0.01002
O11 0.00000 0.00001 0.00942
O12 -0.00023 0.00000 -0.01010
O13 -0.00277 -0.00001 -0.23002
O14 0.00012 0.01363 0.00714
O15 0.01147 -0.00655 0.00666
O16 -0.01208 -0.00704 0.00766
O17 0.00000 0.00066 0.00432
O18 0.00060 -0.00035 0.00431
O19 -0.00060 -0.00035 0.00431
O20 0.00000 0.00000 0.00176
Al1 0.09084 0.00052 0.40965
Al2 0.00000 -0.00005 -0.01041
Al3 0.00000 0.00005 -0.00846
Al4 0.00036 -0.00005 0.02580
As1 -0.02909 -0.00003 0.07466
As2 0.00000 -0.00001 -0.01050
As3 0.00000 0.00001 -0.01310
As4 -0.00121 -0.00001 -0.06248
Xe1 0.00000 0.00000 -0.00001
Xe2 0.00000 0.00000 0.00008
Xe3 -0.00006 0.00000 -0.00081
Xe4 0.00000 0.00000 -0.00028

Al2 moved by 0.00324 0.00000 0.01465; energy -54624.430375
O1 0.00000 0.00001 -0.00854
O2 -0.00009 0.00000 -0.01006
O3 -0.00388 -0.00001 0.06861
O4 -0.00068 -0.08304 0.05685
O5 -0.04128 0.02347 0.04327
O6 0.10326 0.06005 0.07074
O7 0.00000 0.00066 -0.00345
O8 0.00061 -0.00035 -0.00347
O9 -0.00061 -0.00035 -0.00347
O10 0.00000 0.00000 0.00168
O11 0.00277 0.00001 0.23051
O12 0.00000 0.00000 -0.00179
O13 0.00000 -0.00001 -0.00897
O14 0.00000 0.00004 -0.00411
O15 0.00001 0.00000 -0.00409
O16 -0.00001 0.00000 -0.00409
O17 -0.00012 -0.01293 -0.00692
O18 -0.01087 0.00620 -0.00644
O19 0.01148 0.00669 -0.00744
O20 0.00023 0.00000 0.01008
Al1 0.00000 0.00005 0.00962
Al2 -0.09084 -0.00052 -0.41033
Al3 -0.00036 0.00005 -0.02580
Al4 0.00000 -0.00005 0.00846
As1 0.00000 0.00001 0.00950
As2 0.02909 0.00003 -0.07557
As3 0.00121 0.00001 0.06158
As4 0.00000 -0.00001 0.01219
Xe1 0.00000 0.00000 -0.00009
Xe2 0.00007 0.00000 0.00099
Xe3 0.00000 0.00000 0.00009
Xe4 0.00000 0.00000 0.00027

Al2 moved by -0.00324 0.00000 -0.01465; energy -54624.430280
O1 0.00000 0.00001 0.00940
O2 0.00009 0.00000 0.00713
O3 0.00388 -0.00001 -0.07000
O4 0.00040 0.08322 -0.05817
O5 0.04324 -0.02470 -0.04479
O6 -0.10021 -0.05805 -0.07119
O7 0.00000 0.00131 0.00455
O8 0.00116 -0.00067 0.00454
O9 -0.00116 -0.00067 0.00454
O10 0.00000 0.00000 0.00149
O11 -0.00204 0.00001 -0.25326
O12 0.00000 0.00000 -0.00199
O13 0.00000 -0.00001 0.00897
O14 0.00000 0.00066 0.00389
O15 0.00054 -0.00031 0.00391
O16 -0.00054 -0.00031 0.00391
O17 0.00011 0.01360 0.00749
O18 0.01150 -0.00658 0.00698
O19 -0.01211 -0.00706 0.00796
O20 -0.00024 0.00000 -0.00657
Al1 0.00000 0.00005 -0.00901
Al2 0.08509 -0.00051 0.43529
Al3 0.00033 0.00005 0.02750
Al4 0.00000 -0.00005 -0.01011
As1 0.00000 0.00001 -0.01337
As2 -0.02886 0.00002 0.07796
As3 -0.00113 0.00001 -0.06545
As4 0.00000 -0.00001 -0.01072
Xe1 0.00000 0.00000 0.00000
Xe2 -0.00007 0.00000 -0.00059
Xe3 0.00000 0.00000 -0.00015
Xe4 0.00000 0.00000 -0.00028

Al3 moved by 0.00324 0.00000 0.01465; energy -54624.430278
O1 0.00000 0.00001 -0.00854
O2 0.00024 0.00000 0.00687
O3 0.00204 -0.00001 0.25322
O4 -0.00011 -0.01291 -0.00735
O5 -0.01091 0.00623 -0.00684
O6 0.01151 0.00671 -0.00781
O7 0.00000 0.00066 -0.00343
O8 0.00061 -0.00035 -0.00345
O9 -0.00061 -0.00035 -0.00345
O10 0.00000 0.00000 0.00171
O11 -0.00387 0.00001 0.06978
O12 0.00000 0.00000 -0.00178
O13 0.00001 -0.00001 -0.00895
O14 0.00000 0.00014 -0.00417
O15 0.00011 -0.00006 -0.00411
O16 -0.00008 -0.00005 -0.00419
O17 -0.00041 -0.08260 0.05827
O18 -0.04269 0.02438 0.04490
O19 0.09967 0.05774 0.07130
O20 -0.00009 0.00000 -0.00693
Al1 0.00000 0.00005 0.00959
Al2 -0.00033 -0.00005 -0.02769
Al3 -0.08508 0.00051 -0.43532
Al4 0.00005 -0.00005 0.00832
As1 0.00000 0.00001 0.00947
As2 0.00113 -0.00001 0.06499
As3 0.02884 -0.00002 -0.07842
As4 -0.00008 -0.00001 0.01248
Xe1 0.00000 0.00000 -0.00006
Xe2 0.00000 0.00000 0.00034
Xe3 0.00000 0.00000 0.00010
Xe4 0.00007 0.00000 0.00094

Al3 moved by -0.00324 0.00000 -0.01465; energy -54624.430376
O1 0.00000 0.00001 0.00948
O2 -0.00023 0.00000 -0.00990
O3 -0.00277 -0.00001 -0.23059
O4 0.00012 0.01360 0.00709
O5 0.01144 -0.00654 0.00661
O6 -0.01205 -0.00703 0.00761
O7 0.00000 0.00131 0.00458
O8 0.00116 -0.00067 0.00456
O9 -0.00116 -0.00067 0.00456
O10 0.00000 0.00000 0.00147
O11 0.00387 0.00001 -0.06873
O12 0.00000 0.00000 -0.00198
O13 -0.00001 -0.00001 0.00903
O14 0.00000 0.00055 0.00399
O15 0.00044 -0.00025 0.00398
O16 -0.00046 -0.00027 0.00405
O17 0.00069 0.08376 -0.05665
O18 0.04189 -0.02382 -0.04307
O19 -0.10390 -0.06042 -0.07054
O20 0.00009 0.00000 0.01034
Al1 0.00000 0.00005 -0.00907
Al2 0.00036 -0.00005 0.02561
Al3 0.09083 0.00052 0.41030
Al4 -0.00005 -0.00005 -0.01006
As1 0.00000 0.00001 -0.01344
As2 -0.00121 -0.00001 -0.06213
As3 -0.02907 -0.00003 0.07502
As4 0.00008 -0.00001 -0.01113
Xe1 0.00000 0.00000 -0.00003
Xe2 0.00000 0.00000 0.00006
Xe3 0.00000 0.00000 -0.00016
Xe4 -0.00007 0.00000 -0.00096

Al4 moved by 0.00324 0.00000 0.01465; energy -54624.430377
O1 0.00277 0.00001 0.23054
O2 0.00000 0.00000 -0.00151
O3 0.00000 -0.00001 -0.00958
O4 0.00000 0.00002 -0.00417
O5 -0.00001 0.00001 -0.00415
O6 0.00001 0.00001 -0.00415
O7 -0.00012 -0.01230 -0.00667
O8 -0.01032 0.00589 -0.00619
O9 0.01093 0.00638 -0.00718
O10 0.00023 0.00000 0.00986
O11 0.00001 0.00001 -0.00863
O12 -0.00009 0.00000 -0.01034
O13 -0.00387 -0.00001 0.06914
O14 -0.00069 -0.08306 0.05685
O15 -0.04129 0.02348 0.04327
O16 0.10329 0.06007 0.07074
O17 0.00000 0.00014 -0.00379
O18 0.00017 -0.00010 -0.00378
O19 -0.00014 -0.00008 -0.00385
O20 0.00000 0.00000 0.00197
Al1 -0.00036 0.00005 -0.02636
Al2 0.00000 -0.00005 0.00823
Al3 0.00005 0.00005 0.01009
Al4 -0.09083 -0.00052 -0.41016
As1 0.00121 0.00001 0.06118
As2 0.00000 -0.00001 0.01259
As3 -0.00008 0.00001 0.01028
As4 0.02907 0.00003 -0.07587
Xe1 0.00000 0.00000 -0.00006
Xe2 0.00000 0.00000 0.00033
Xe3 0.00000 0.00000 0.00011
Xe4 0.00007 0.00000 0.00096

Al4 moved by -0.00324 0.00000 -0.01465; energy -54624.430277
O1 -0.00204 0.00001 -0.25323
O2 0.00000 0.00000 -0.00175
O3 0.00000 -0.00001 0.00843
O4 0.00000 0.00063 0.00386
O5 0.00051 -0.00030 0.00388
O6 -0.00051 -0.00030 0.00388
O7 0.00011 0.01424 0.00776
O8 0.01206 -0.00690 0.00725
O9 -0.01267 -0.00738 0.00823
O10 -0.00024 0.00000 -0.00691
O11 -0.00001 0.00001 0.00936
O12 0.00009 0.00000 0.00690
O13 0.00387 -0.00001 -0.06937
O14 0.00041 0.08329 -0.05807
O15 0.04330 -0.02473 -0.04470
O16 -0.10027 -0.05809 -0.07110
O17 0.00000 0.00055 0.00437
O18 0.00050 -0.00029 0.00431
O19 -0.00052 -0.00030 0.00438
O20 0.00000 0.00000 0.00176
Al1 0.00033 0.00005 0.02686
Al2 0.00000 -0.00005 -0.01034
Al3 -0.00005 0.00005 -0.00829
Al4 0.08508 -0.00051 0.43548
As1 -0.00113 0.00001 -0.06584
As2 0.00000 -0.00001 -0.01042
As3 0.00008 0.00001 -0.01334
As4 -0.02884 0.00002 0.07757
Xe1 0.00000 0.00000 -0.00003
Xe2 0.00000 0.00000 0.00007
Xe3 0.00000 0.00000 -0.00017
Xe4 -0.00007 0.00000 -0.00097

As1 moved by 0.00324 0.00000 0.01465; energy -54624.427125
O1 0.00811 0.00002 0.49588
O2 0.00000 0.00000 -0.00150
O3 0.00000 -0.00001 -0.01157
O4 0.00000 -0.00004 -0.00507
O5 -0.00007 0.00004 -0.00505
O6 0.00007 0.00004 -0.00505
O7 0.00666 0.13499 0.11583
O8 0.17959 -0.09977 0.14151
O9 -0.05310 -0.03443 0.08954
O10 0.00006 0.00000 -0.01334
O11 0.00000 0.00001 -0.01063
O12 0.00024 0.00000 0.01263
O13 -0.00327 -0.00002 0.05356
O14 0.00002 0.01111 -0.00694
O15 0.00981 -0.00565 -0.00740
O16 -0.00937 -0.00542 -0.00644
O17 0.00000 -0.00004 -0.00462
O18 0.00000 0.00000 -0.00464
O19 0.00000 0.00000 -0.00464
O20 0.00000 0.00000 0.00199
Al1 0.02888 0.00007 -0.07636
Al2 0.00000 -0.00005 0.01033
Al3 0.00000 0.00005 0.01230
Al4 0.00112 -0.00005 0.06295
As1 -0.16819 -0.00085 -0.84792
As2 0.00000 -0.00001 0.01517
As3 0.00000 0.00001 0.01249
As4 -0.00069 -0.00001 -0.01493
Xe1 -0.00001 0.00000 -0.00011
Xe2 0.00000 0.00000 0.00035
Xe3 0.00012 0.00000 0.00101
Xe4 0.00000 0.00000 0.00035

As1 moved by -0.00324 0.00000 -0.01465; energy -54624.427401
O1 -0.00950 0.00001 -0.45091
O2 0.00000 0.00000 -0.00175
O3 0.00000 -0.00001 0.01053
O4 0.00000 0.00070 0.00481
O5 0.00058 -0.00033 0.00483
O6 -0.00058 -0.00033 0.00483
O7 -0.00621 -0.13523 -0.11359
O8 -0.18587 0.10380 -0.14097
O9 0.04956 0.03227 -0.08684
O10 -0.00006 0.00000 0.01590
O11 0.00000 0.00001 0.01148
O12 -0.00024 0.00000 -0.01598
O13 0.00325 -0.00002 -0.05345
O14 -0.00001 -0.01040 0.00678
O15 -0.00927 0.00534 0.00729
O16 0.00880 0.00509 0.00630
O17 0.00000 0.00074 0.00524
O18 0.00067 -0.00039 0.00522
O19 -0.00067 -0.00039 0.00522
O20 0.00000 0.00000 0.00173
Al1 -0.02907 0.00008 0.07717
Al2 0.00000 -0.00005 -0.01255
Al3 0.00000 0.00005 -0.01060
Al4 -0.00122 -0.00005 -0.06406
As1 0.17922 -0.00091 0.79690
As2 0.00000 -0.00001 -0.01314
As3 0.00000 0.00001 -0.01570
As4 0.00073 -0.00001 0.01640
Xe1 0.00001 0.00000 0.00002
Xe2 0.00000 0.00000 0.00005
Xe3 -0.00012 0.00000 -0.00107
Xe4 0.00000 0.00000 -0.00036

As2 moved by 0.00324 0.00000 0.01465; energy -54624.427388
O1 0.00000 0.00001 -0.01069
O2 0.00006 0.00000 -0.01595
O3 0.00950 -0.00001 0.45080
O4 0.00621 0.13662 0.11399
O5 0.18709 -0.10451 0.14138
O6 -0.05074 -0.03295 0.08723
O7 0.00000 0.00059 -0.00441
O8 0.00054 -0.00031 -0.00443
O9 -0.00054 -0.00031 -0.00443
O10 0.00000 0.00000 0.00171
O11 -0.00325 0.00002 0.05381
O12 0.00000 0.00000 -0.00176
O13 0.00000 -0.00001 -0.01111
O14 0.00000 -0.00004 -0.00506
O15 -0.00007 0.00004 -0.00504
O16 0.00006 0.00004 -0.00504
O17 0.00001 0.01109 -0.00660
O18 0.00987 -0.00569 -0.00711
O19 -0.00940 -0.00543 -0.00613
O20 0.00024 0.00000 0.01597
Al1 0.00000 0.00005 0.01185
Al2 0.02907 -0.00008 -0.07795
Al3 0.00122 0.00005 0.06415
Al4 0.00000 -0.00005 0.01069
As1 0.00000 0.00001 0.01224
As2 -0.17926 0.00091 -0.79771
As3 -0.00073 0.00001 -0.01719
As4 0.00000 -0.00001 0.01490
Xe1 0.00000 0.00000 -0.00010
Xe2 0.00010 0.00000 0.00121
Xe3 0.00000 0.00000 0.00012
Xe4 0.00000 0.00000 0.00035

As2 moved by -0.00324 0.00000 -0.01465; energy -54624.427139
O1 0.00000 0.00001 0.01152
O2 -0.00006 0.00000 0.01330
O3 -0.00811 -0.00002 -0.49597
O4 -0.00666 -0.13375 -0.11539
O5 -0.17853 0.09916 -0.14108
O6 0.05200 0.03380 -0.08909
O7 0.00000 0.00138 0.00550
O8 0.00123 -0.00071 0.00548
O9 -0.00123 -0.00071 0.00548
O10 0.00000 0.00000 0.00146
O11 0.00327 0.00002 -0.05310
O12 0.00000 0.00000 -0.00201
O13 0.00000 -0.00001 0.01108
O14 0.00000 0.00074 0.00484
O15 0.00061 -0.00035 0.00486
O16 -0.00061 -0.00035 0.00486
O17 -0.00002 -0.01041 0.00716
O18 -0.00920 0.00530 0.00762
O19 0.00876 0.00507 0.00666
O20 -0.00024 0.00000 -0.01265
Al1 0.00000 0.00005 -0.01121
Al2 -0.02888 -0.00007 0.07557
Al3 -0.00112 0.00005 -0.06297
Al4 0.00000 -0.00005 -0.01232
As1 0.00000 0.00001 -0.01607
As2 0.16821 0.00085 0.84695
As3 0.00069 0.00001 0.01401
As4 0.00000 -0.00001 -0.01340
Xe1 0.00000 0.00000 0.00000
Xe2 -0.00011 0.00000 -0.00082
Xe3 0.00000 0.00000 -0.00018
Xe4 0.00000 0.00000 -0.00036

As3 moved by 0.00324 0.00000 0.01465; energy -54624.427131
O1 0.00001 0.00001 -0.01059
O2 0.00024 0.00000 0.01295
O3 -0.00327 -0.00002 0.05294
O4 0.00002 0.01110 -0.00700
O5 0.00980 -0.00565 -0.00746
O6 -0.00936 -0.00542 -0.00651
O7 0.00000 0.00059 -0.00436
O8 0.00055 -0.00032 -0.00438
O9 -0.00055 -0.00032 -0.00438
O10 0.00000 0.00000 0.00174
O11 0.00810 0.00002 0.49588
O12 0.00000 0.00000 -0.00175
O13 -0.00002 -0.00001 -0.01108
O14 -0.00002 -0.00017 -0.00505
O15 -0.00021 0.00011 -0.00510
O16 0.00015 0.00010 -0.00496
O17 0.00665 0.13442 0.11549
O18 0.17910 -0.09950 0.14117
O19 -0.05260 -0.03413 0.08920
O20 0.00006 0.00000 -0.01313
Al1 0.00000 0.00005 0.01176
Al2 0.00112 -0.00005 0.06273
Al3 0.02886 0.00007 -0.07571
Al4 -0.00008 -0.00005 0.01093
As1 0.00000 0.00001 0.01209
As2 -0.00069 -0.00001 -0.01451
As3 -0.16816 -0.00085 -0.84752
As4 0.00016 -0.00001 0.01457
Xe1 0.00000 0.00000 -0.00007
Xe2 0.00000 0.00000 0.00038
Xe3 0.00000 0.00000 0.00013
Xe4 0.00013 0.00000 0.00124

As3 moved by -0.00324 0.00000 -0.01465; energy -54624.427395
O1 -0.00001 0.00001 0.01156
O2 -0.00024 0.00000 -0.01581
O3 0.00325 -0.00002 -0.05398
O4 -0.00001 -0.01043 0.00675
O5 -0.00930 0.00536 0.00726
O6 0.00883 0.00510 0.00627
O7 0.00000 0.00138 0.00551
O8 0.00123 -0.00071 0.00549
O9 -0.00123 -0.00071 0.00549
O10 0.00000 0.00000 0.00145
O11 -0.00949 0.00001 -0.45104
O12 0.00000 0.00000 -0.00200
O13 0.00002 -0.00001 0.01119
O14 0.00002 0.00088 0.00489
O15 0.00076 -0.00043 0.00497
O16 -0.00070 -0.00041 0.00484
O17 -0.00619 -0.13594 -0.11378
O18 -0.18648 0.10417 -0.14116
O19 0.05016 0.03261 -0.08703
O20 -0.00006 0.00000 0.01623
Al1 0.00000 0.00005 -0.01126
Al2 -0.00122 -0.00005 -0.06430
Al3 -0.02905 0.00008 0.07772
Al4 0.00008 -0.00005 -0.01270
As1 0.00000 0.00001 -0.01610
As2 0.00073 -0.00001 0.01668
As3 0.17920 -0.00091 0.79728
As4 -0.00016 -0.00001 -0.01323
Xe1 0.00000 0.00000 -0.00002
Xe2 0.00000 0.00000 0.00002
Xe3 0.00000 0.00000 -0.00019
Xe4 -0.00013 0.00000 -0.00125

As4 moved by 0.00324 0.00000 0.01465; energy -54624.427382
O1 -0.00325 0.00002 0.05387
O2 0.00000 0.00000 -0.00149
O3 0.00001 -0.00001 -0.01165
O4 0.00000 -0.00004 -0.00510
O5 -0.00007 0.00004 -0.00508
O6 0.00007 0.00004 -0.00508
O7 0.00001 0.01172 -0.00632
O8 0.01041 -0.00600 -0.00683
O9 -0.00994 -0.00575 -0.00585
O10 0.00024 0.00000 0.01577
O11 -0.00002 0.00001 -0.01078
O12 0.00006 0.00000 -0.01623
O13 0.00949 -0.00001 0.45145
O14 0.00619 0.13664 0.11398
O15 0.18710 -0.10453 0.14136
O16 -0.05077 -0.03296 0.08723
O17 -0.00002 -0.00018 -0.00469
O18 -0.00016 0.00008 -0.00477
O19 0.00010 0.00007 -0.00464
O20 0.00000 0.00000 0.00198
Al1 0.00122 0.00005 0.06356
Al2 0.00000 -0.00005 0.01042
Al3 -0.00008 0.00005 0.01273
Al4 0.02905 -0.00008 -0.07769
As1 -0.00073 0.00001 -0.01764
As2 0.00000 -0.00001 0.01526
As3 0.00016 0.00001 0.01238
As4 -0.17921 0.00091 -0.79813
Xe1 0.00000 0.00000 -0.00007
Xe2 0.00000 0.00000 0.00036
Xe3 0.00000 0.00000 0.00015
Xe4 0.00013 0.00000 0.00126

As4 moved by -0.00324 0.00000 -0.01465; energy -54624.427144
O1 0.00327 0.00002 -0.05304
O2 0.00000 0.00000 -0.00178
O3 -0.00001 -0.00001 0.01048
O4 0.00000 0.00069 0.00478
O5 0.00057 -0.00033 0.00480
O6 -0.00057 -0.00033 0.00480
O7 -0.00002 -0.00976 0.00741
O8 -0.00864 0.00498 0.00787
O9 0.00820 0.00475 0.00692
O10 -0.00024 0.00000 -0.01300
O11 0.00002 0.00001 0.01149
O12 -0.00006 0.00000 0.01309
O13 -0.00810 -0.00002 -0.49547
O14 -0.00664 -0.13373 -0.11529
O15 -0.17851 0.09916 -0.14097
O16 0.05200 0.03379 -0.08900
O17 0.00002 0.00087 0.00525
O18 0.00081 -0.00046 0.00529
O19 -0.00076 -0.00045 0.00516
O20 0.00000 0.00000 0.00172
Al1 -0.00112 0.00005 -0.06358
Al2 0.00000 -0.00005 -0.01250
Al3 0.00008 0.00005 -0.01089
Al4 -0.02886 -0.00007 0.07575
As1 0.00069 0.00001 0.01367
As2 0.00000 -0.00001 -0.01306
As3 -0.00016 0.00001 -0.01542
As4 0.16817 0.00085 0.84666
Xe1 0.00000 0.00000 -0.00002
Xe2 0.00000 0.00000 0.00004
Xe3 0.00000 0.00000 -0.00021
Xe4 -0.00013 0.00000 -0.00127

Xe1 moved by 0.00324 0.00000 0.01465; energy -54624.433519
O1 0.00000 0.00001 0.00046
O2 0.00000 0.00000 -0.00166
O3 0.00000 -0.00001 -0.00054
O4 0.00001 0.00034 -0.00019
O5 0.00026 -0.00015 -0.00017
O6 -0.00026 -0.00016 -0.00017
O7 0.00001 0.00096 0.00053
O8 0.00086 -0.00049 0.00051
O9 -0.00086 -0.00050 0.00051
O10 0.00000 0.00000 0.00158
O11 0.00000 0.00001 0.00040
O12 0.00000 0.00000 -0.00188
O13 0.00000 -0.00001 0.00004
O14 0.00000 0.00035 -0.00009
O15 0.00027 -0.00016 -0.00007
O16 -0.00027 -0.00016 -0.00007
O17 0.00000 0.00035 0.00031
O18 0.00033 -0.00019 0.00029
O19 -0.00033 -0.00019 0.00029
O20 0.00000 0.00000 0.00188
Al1 0.00000 0.00005 0.00025
Al2 0.00000 -0.00005 -0.00112
Al3 0.00000 0.00005 0.00086
Al4 0.00000 -0.00005 -0.00087
As1 -0.00001 0.00001 -0.00202
As2 0.00000 -0.00001 0.00101
As3 0.00000 0.00001 -0.00159
As4 0.00000 -0.00001 0.00068
Xe1 -0.00083 0.00000 -0.00600
Xe2 0.00040 0.00000 0.00335
Xe3 0.00042 0.00000 0.00321
Xe4 0.00000 0.00000 -0.00001

Xe1 moved by -0.00324 0.00000 -0.01465; energy -54624.433521
O1 0.00000 0.00001 0.00044
O2 0.00000 0.00000 -0.00161
O3 0.00000 -0.00001 -0.00057
O4 -0.00001 0.00032 -0.00010
O5 0.00024 -0.00014 -0.00008
O6 -0.00024 -0.00014 -0.00008
O7 -0.00001 0.00101 0.00060
O8 0.00090 -0.00053 0.00058
O9 -0.00091 -0.00052 0.00058
O10 0.00000 0.00000 0.00161
O11 0.00000 0.00001 0.00038
O12 0.00000 0.00000 -0.00190
O13 0.00000 -0.00001 0.00001
O14 0.00000 0.00035 -0.00011
O15 0.00027 -0.00016 -0.00009
O16 -0.00027 -0.00016 -0.00009
O17 0.00000 0.00035 0.00029
O18 0.00033 -0.00019 0.00027
O19 -0.00033 -0.00019 0.00027
O20 0.00000 0.00000 0.00187
Al1 0.00000 0.00005 0.00032
Al2 0.00000 -0.00005 -0.00103
Al3 0.00000 0.00005 0.00090
Al4 0.00000 -0.00005 -0.00083
As1 0.00001 0.00001 -0.00190
As2 0.00000 -0.00001 0.00111
As3 0.00000 0.00001 -0.00154
As4 0.00000 -0.00001 0.00074
Xe1 0.00083 0.00000 0.00591
Xe2 -0.00043 0.00000 -0.00305
Xe3 -0.00039 0.00000 -0.00317
Xe4 0.00000 0.00000 0.00000

Xe2 moved by 0.00324 0.00000 0.01465; energy -54624.433499
O1 0.00000 0.00001 0.00033
O2 0.00000 0.00000 -0.00190
O3 -0.00002 -0.00001 -0.00065
O4 0.00039 0.00035 0.00134
O5 0.00038 0.00001 0.00138
O6 -0.00017 -0.00032 0.00135
O7 0.00000 0.00098 0.00051
O8 0.00088 -0.00051 0.00049
O9 -0.00088 -0.00051 0.00049
O10 0.00000 0.00000 0.00160
O11 -0.00001 0.00001 0.00017
O12 0.00000 0.00000 -0.00189
O13 0.00000 -0.00001 -0.00010
O14 0.00000 0.00034 -0.00016
O15 0.00027 -0.00015 -0.00014
O16 -0.00027 -0.00015 -0.00014
O17 0.00000 0.00034 0.00024
O18 0.00033 -0.00019 0.00022
O19 -0.00033 -0.00019 0.00022
O20 0.00000 0.00000 0.00204
Al1 0.00000 0.00005 0.00041
Al2 0.00006 -0.00005 -0.00030
Al3 0.00000 0.00005 0.00102
Al4 0.00000 -0.00005 -0.00072
As1 0.00000 0.00001 -0.00180
As2 0.00010 -0.00001 0.00205
As3 0.00000 0.00001 -0.00138
As4 0.00000 -0.00001 0.00087
Xe1 0.00043 0.00000 0.00321
Xe2 -0.00118 0.00000 -0.00896
Xe3 0.00000 0.00000 -0.00022
Xe4 0.00000 0.00000 -0.00001

Xe2 moved by -0.00324 0.00000 -0.01465; energy -54624.433492
O1 0.00000 0.00001 0.00058
O2 0.00000 0.00000 -0.00140
O3 0.00002 -0.00001 -0.00045
O4 -0.00043 0.00030 -0.00169
O5 0.00011 -0.00031 -0.00169
O6 -0.00034 0.00005 -0.00165
O7 0.00000 0.00099 0.00062
O8 0.00089 -0.00051 0.00060
O9 -0.00089 -0.00051 0.00060
O10 0.00000 0.00000 0.00159
O11 0.00001 0.00001 0.00061
O12 0.00000 0.00000 -0.00189
O13 0.00000 -0.00001 0.00015
O14 0.00000 0.00035 -0.00004
O15 0.00028 -0.00016 -0.00002
O16 -0.00028 -0.00016 -0.00002
O17 0.00000 0.00035 0.00036
O18 0.00034 -0.00020 0.00034
O19 -0.00034 -0.00019 0.00034
O20 0.00000 0.00000 0.00169
Al1 0.00000 0.00005 0.00016
Al2 -0.00007 -0.00005 -0.00188
Al3 0.00000 0.00005 0.00074
Al4 0.00000 -0.00005 -0.00098
As1 0.00000 0.00001 -0.00212
As2 -0.00011 -0.00001 0.00002
As3 0.00000 0.00001 -0.00174
As4 0.00000 -0.00001 0.00055
Xe1 -0.00040 0.00000 -0.00320
Xe2 0.00121 0.00000 0.00949
Xe3 0.00000 0.00000 0.00015
Xe4 0.00000 0.00000 0.00000

Xe3 moved by 0.00324 0.00000 0.01465; energy -54624.433496
O1 -0.00002 0.00001 0.00034
O2 0.00000 0.00000 -0.00164
O3 0.00000 -0.00001 -0.00067
O4 0.00000 0.00032 -0.00021
O5 0.00025 -0.00014 -0.00019
O6 -0.00025 -0.00014 -0.00019
O7 0.00042 0.00102 0.00210
O8 0.00103 -0.00035 0.00208
O9 -0.00080 -0.00071 0.00207
O10 0.00000 0.00000 0.00149
O11 0.00000 0.00001 0.00026
O12 0.00000 0.00000 -0.00171
O13 -0.00001 -0.00001 -0.00020
O14 0.00000 0.00034 -0.00016
O15 0.00027 -0.00015 -0.00014
O16 -0.00027 -0.00015 -0.00014
O17 0.00000 0.00034 0.00025
O18 0.00033 -0.00019 0.00023
O19 -0.00033 -0.00019 0.00023
O20 0.00000 0.00000 0.00187
Al1 0.00006 0.00005 0.00107
Al2 0.00000 -0.00005 -0.00095
Al3 0.00000 0.00005 0.00101
Al4 0.00000 -0.00005 -0.00071
As1 0.00013 0.00001 -0.00089
As2 0.00000 -0.00001 0.00120
As3 0.00000 0.00001 -0.00141
As4 0.00000 -0.00001 0.00089
Xe1 0.00039 0.00000 0.00309
Xe2 0.00000 0.00000 0.00002
Xe3 -0.00120 0.00000 -0.00918
Xe4 0.00000 0.00000 -0.00001

Xe3 moved by -0.00324 0.00000 -0.01465; energy -54624.433497
O1 0.00002 0.00001 0.00055
O2 0.00000 0.00000 -0.00163
O3 0.00000 -0.00001 -0.00043
O4 0.00000 0.00033 -0.00009
O5 0.00026 -0.00015 -0.00007
O6 -0.00026 -0.00015 -0.00007
O7 -0.00039 0.00095 -0.00092
O8 0.00075 -0.00066 -0.00094
O9 -0.00096 -0.00033 -0.00093
O10 0.00000 0.00000 0.00184
O11 0.00000 0.00001 0.00051
O12 0.00000 0.00000 -0.00207
O13 0.00001 -0.00001 0.00023
O14 0.00000 0.00035 -0.00004
O15 0.00028 -0.00016 -0.00002
O16 -0.00028 -0.00016 -0.00002
O17 0.00000 0.00035 0.00035
O18 0.00034 -0.00019 0.00034
O19 -0.00034 -0.00019 0.00034
O20 0.00000 0.00000 0.00187
Al1 -0.00005 0.00005 -0.00047
Al2 0.00000 -0.00005 -0.00120
Al3 0.00000 0.00005 0.00075
Al4 0.00000 -0.00005 -0.00098
As1 -0.00012 0.00001 -0.00298
As2 0.00000 -0.00001 0.00091
As3 0.00000 0.00001 -0.00172
As4 0.00000 -0.00001 0.00053
Xe1 -0.00042 0.00000 -0.00328
Xe2 0.00000 0.00000 0.00039
Xe3 0.00117 0.00000 0.00908
Xe4 0.00000 0.00000 0.00000

Xe4 moved by 0.00324 0.00000 0.01465; energy -54624.433465
O1 -0.00001 0.00001 0.00010
O2 0.00000 0.00000 -0.00143
O3 -0.00001 -0.00001 -0.00090
O4 0.00000 0.00032 -0.00026
O5 0.00024 -0.00014 -0.00024
O6 -0.00024 -0.00014 -0.00024
O7 0.00000 0.00098 0.00044
O8 0.00087 -0.00051 0.00043
O9 -0.00088 -0.00051 0.00043
O10 0.00000 0.00000 0.00179
O11 -0.00002 0.00001 0.00016
O12 0.00000 0.00000 -0.00196
O13 -0.00002 -0.00001 -0.00022
O14 0.00042 0.00038 0.00144
O15 0.00041 0.00001 0.00148
O16 -0.00019 -0.00035 0.00145
O17 0.00046 0.00038 0.00191
O18 0.00049 -0.00001 0.00190
O19 -0.00024 -0.00041 0.00188
O20 0.00000 0.00000 0.00163
Al1 0.00000 0.00005 0.00056
Al2 0.00000 -0.00005 -0.00081
Al3 0.00007 0.00005 0.00185
Al4 0.00007 -0.00005 0.00011
As1 0.00000 0.00001 -0.00161
As2 0.00000 -0.00001 0.00141
As3 0.00013 0.00001 -0.00030
As4 0.00012 -0.00001 0.00196
Xe1 0.00000 0.00000 -0.00005
Xe2 0.00000 0.00000 0.00020
Xe3 0.00000 0.00000 -0.00003
Xe4 -0.00170 0.00000 -0.01335

Xe4 moved by -0.00324 0.00000 -0.01465; energy -54624.433465
O1 0.00001 0.00001 0.00080
O2 0.00000 0.00000 -0.00182
O3 0.00001 -0.00001 -0.00020
O4 0.00000 0.00034 -0.00003
O5 0.00026 -0.00015 -0.00001
O6 -0.00026 -0.00015 -0.00001
O7 0.00000 0.00100 0.00068
O8 0.00090 -0.00052 0.00066
O9 -0.00089 -0.00052 0.00066
O10 0.00000 0.00000 0.00139
O11 0.00002 0.00001 0.00062
O12 0.00000 0.00000 -0.00174
O13 0.00002 -0.00001 0.00025
O14 -0.00046 0.00031 -0.00171
O15 0.00012 -0.00033 -0.00170
O16 -0.00036 0.00006 -0.00167
O17 -0.00042 0.00031 -0.00125
O18 0.00019 -0.00035 -0.00128
O19 -0.00042 0.00000 -0.00126
O20 0.00000 0.00000 0.00204
Al1 0.00000 0.00005 0.00001
Al2 0.00000 -0.00005 -0.00135
Al3 -0.00007 0.00005 -0.00007
Al4 -0.00007 -0.00005 -0.00182
As1 0.00000 0.00001 -0.00231
As2 0.00000 -0.00001 0.00071
As3 -0.00012 0.00001 -0.00281
As4 -0.00013 -0.00001 -0.00057
Xe1 0.00000 0.00000 -0.00004
Xe2 0.00000 0.00000 0.00020
Xe3 0.00000 0.00000 -0.00003
Xe4 0.00170 0.00000 0.01334
```

The force constants are Φ(iα, jβ) = −ΔF(jβ)/Δu(iα), with the forces at rest taken off. In the first cell the force on O1 changes by -0.81219 eV/Å along its shift, so its spring that way is 0.81219/0.015 = 54.146 eV/Å² from this one sense. The two senses are averaged, and symmetry supplies the other atoms.

An exact Φ is symmetric, and each row sums to zero over the atoms, since moving the whole crystal costs nothing. The raw one is asymmetric by 0.0011 eV/Å² in root mean square and 0.012 at most, and its sums miss zero by up to 0.009. Both faults were taken out. That repair, weighted by the masses and applied to a mode's eigenvector, measures the mode's noise, which is taken as no less than the root-mean-square asymmetry divided by the mode's mean mass, weighted by the squared displacements. For the lowest mode its size is 0.000182 eV/Å²/amu, which is worth 521.47 × √0.000182 = 7.0 cm⁻¹. A mode whose frequency is under its own noise can't be told from zero.

Each site's own block of Φ gives the springs that hold it when all other atoms stand still, and the frequencies at which it would rattle alone:

| Site | Atoms | Principal springs (eV/Å²) | Lone frequencies (cm⁻¹) |
| --- | --- | --- | --- |
| O1 | 1 | 3.20 3.20 57.37 | 233 233 987 |
| O2 | 1 | 0.68 0.68 74.50 | 108 108 1125 |
| O3 | 1 | 3.20 3.20 57.37 | 233 233 988 |
| O4 | 3 | 3.24 9.88 49.26 | 235 410 915 |
| O7 | 3 | 3.24 9.88 49.25 | 235 410 915 |
| O10 | 1 | 0.69 0.69 74.50 | 108 108 1125 |
| O11 | 1 | 3.20 3.20 57.37 | 233 233 987 |
| O12 | 1 | 0.69 0.69 74.49 | 108 108 1125 |
| O13 | 1 | 3.20 3.20 57.38 | 233 233 988 |
| O14 | 3 | 3.25 9.88 49.25 | 235 410 915 |
| O17 | 3 | 3.25 9.88 49.25 | 235 410 915 |
| O20 | 1 | 0.69 0.69 74.50 | 108 108 1125 |
| Al1 | 1 | 27.16 27.16 28.87 | 523 523 539 |
| Al2 | 1 | 27.16 27.16 28.87 | 523 523 539 |
| Al3 | 1 | 27.15 27.15 28.87 | 523 523 539 |
| Al4 | 1 | 27.15 27.15 28.87 | 523 523 539 |
| As1 | 1 | 53.63 53.63 56.15 | 441 441 451 |
| As2 | 1 | 53.63 53.63 56.15 | 441 441 451 |
| As3 | 1 | 53.62 53.62 56.15 | 441 441 451 |
| As4 | 1 | 53.62 53.62 56.15 | 441 441 451 |
| Xe1 | 1 | 0.26 0.26 0.41 | 23 23 29 |
| Xe2 | 1 | 0.37 0.37 0.63 | 28 28 36 |
| Xe3 | 1 | 0.37 0.37 0.62 | 28 28 36 |
| Xe4 | 1 | 0.52 0.52 0.91 | 33 33 43 |

### The modes

Dividing Φ by the square roots of the two masses gives the dynamical matrix, whose eigenvalues are the squared frequencies. Three are the crystal's rigid translations, which leaves 93 optical modes. The matrix was first split by the point group's representations, so that each mode has a label however close two frequencies lie. By symmetry the optical modes are 27A1 + 31E, allowed in both Raman and infrared spectra; 4A2, allowed in neither.

For the highest mode the eigenvalue is 9.2940 eV/Å²/amu, and 521.47 × √9.2940 = 1589.8 cm⁻¹. These are transverse frequencies, without the field of a long polar wave. The number of atoms that take part is the inverse of the sum of the squares of their shares of the kinetic energy.

| Mode | cm⁻¹ | THz | Symmetry | Allowed in | Atoms taking part | Kinetic energy and motion |
| --- | --- | --- | --- | --- | --- | --- |
| 1 | 14.3 | 0.43 | E | Raman and infrared | 16.3 | O 34%, As 31%, Xe 23% |
| 2 | 18.0 | 0.54 | A1 | Raman and infrared | 16.4 | O 34%, As 31%, Xe 23% |
| 3 | 18.2 | 0.55 | E | Raman and infrared | 3.0 | Xe 81% |
| 4 | 23.2 | 0.69 | A1 | Raman and infrared | 2.5 | Xe 81% |
| 5 | 29.9 | 0.90 | E | Raman and infrared | 3.4 | Xe 76% |
| 6 | 31.5 | 0.95 | E | Raman and infrared | 4.0 | Xe 99% |
| 7 | 36.2 | 1.09 | E | Raman and infrared | 2.9 | Xe 77% |
| 8 | 39.3 | 1.18 | A1 | Raman and infrared | 3.4 | Xe 76% |
| 9 | 42.2 | 1.26 | A1 | Raman and infrared | 3.9 | Xe 100% |
| 10 | 47.1 | 1.41 | A2 | silent | 3.0 | O 100% |
| 11 | 47.2 | 1.41 | A2 | silent | 3.0 | O 100% |
| 12 | 48.2 | 1.45 | A1 | Raman and infrared | 2.4 | Xe 77% |
| 13 | 50.0 | 1.50 | A2 | silent | 5.9 | O 100% |
| 14 | 50.2 | 1.51 | A2 | silent | 5.9 | O 100% |
| 15 | 77.7 | 2.33 | A1 | Raman and infrared | 2.6 | O 93%; shifts O₂ groups |
| 16 | 78.2 | 2.34 | A1 | Raman and infrared | 2.6 | O 92%; shifts O₂ groups |
| 17 | 83.9 | 2.52 | E | Raman and infrared | 13.9 | As 48%, O 40% |
| 18 | 84.1 | 2.52 | E | Raman and infrared | 14.2 | As 48%, O 40% |
| 19 | 107.6 | 3.23 | E | Raman and infrared | 4.9 | O 93%; shifts O₂ groups |
| 20 | 107.7 | 3.23 | E | Raman and infrared | 4.9 | O 93%; shifts O₂ groups |
| 21 | 111.1 | 3.33 | E | Raman and infrared | 3.2 | O 97%; turns O₂ groups |
| 22 | 111.1 | 3.33 | E | Raman and infrared | 3.2 | O 97%; turns O₂ groups |
| 23 | 122.0 | 3.66 | E | Raman and infrared | 13.4 | O 87% |
| 24 | 122.2 | 3.66 | E | Raman and infrared | 13.3 | O 87% |
| 25 | 186.8 | 5.60 | E | Raman and infrared | 6.7 | O 97% |
| 26 | 186.8 | 5.60 | E | Raman and infrared | 6.7 | O 97% |
| 27 | 195.4 | 5.86 | A1 | Raman and infrared | 7.9 | As 69%, O 17% |
| 28 | 195.9 | 5.87 | A1 | Raman and infrared | 7.9 | As 69%, O 17% |
| 29 | 303.6 | 9.10 | E | Raman and infrared | 18.6 | O 79% |
| 30 | 303.6 | 9.10 | E | Raman and infrared | 18.7 | O 79% |
| 31 | 314.1 | 9.42 | E | Raman and infrared | 17.3 | O 80% |
| 32 | 314.4 | 9.42 | E | Raman and infrared | 17.3 | O 80% |
| 33 | 317.9 | 9.53 | E | Raman and infrared | 19.7 | O 81% |
| 34 | 318.1 | 9.54 | E | Raman and infrared | 19.7 | O 81% |
| 35 | 334.6 | 10.03 | A1 | Raman and infrared | 14.9 | O 60%, Al 39% |
| 36 | 334.9 | 10.04 | A1 | Raman and infrared | 14.9 | O 60%, Al 39% |
| 37 | 362.1 | 10.86 | E | Raman and infrared | 12.3 | O 88% |
| 38 | 362.1 | 10.86 | E | Raman and infrared | 12.3 | O 88% |
| 39 | 449.9 | 13.49 | A1 | Raman and infrared | 11.5 | As 43%, Al 39%, O 19% |
| 40 | 450.2 | 13.50 | A1 | Raman and infrared | 11.0 | Al 42%, As 41%, O 16% |
| 41 | 530.6 | 15.91 | A1 | Raman and infrared | 16.9 | O 63%, Al 35% |
| 42 | 561.4 | 16.83 | A1 | Raman and infrared | 18.5 | O 67%, Al 30% |
| 43 | 602.6 | 18.06 | E | Raman and infrared | 6.3 | Al 55%, O 23%, As 22% |
| 44 | 603.0 | 18.08 | E | Raman and infrared | 6.5 | Al 55%, O 23%, As 22% |
| 45 | 603.1 | 18.08 | E | Raman and infrared | 6.2 | Al 55%, O 23%, As 22% |
| 46 | 603.6 | 18.09 | E | Raman and infrared | 6.6 | Al 55%, O 23%, As 22% |
| 47 | 643.4 | 19.29 | A1 | Raman and infrared | 14.5 | Al 43%, O 36%, As 21% |
| 48 | 643.5 | 19.29 | A1 | Raman and infrared | 14.5 | Al 43%, O 36%, As 21% |
| 49 | 947.5 | 28.40 | E | Raman and infrared | 12.5 | O 84%; stretches As–O and Al–O |
| 50 | 947.5 | 28.41 | E | Raman and infrared | 9.7 | O 84%; stretches As–O and Al–O |
| 51 | 947.6 | 28.41 | E | Raman and infrared | 9.4 | O 84%; stretches As–O and Al–O |
| 52 | 947.7 | 28.41 | E | Raman and infrared | 13.1 | O 84%; stretches As–O and Al–O |
| 53 | 984.6 | 29.52 | A1 | Raman and infrared | 9.3 | O 87%; stretches As–O and Al–O |
| 54 | 984.6 | 29.52 | A1 | Raman and infrared | 9.3 | O 87%; stretches As–O and Al–O |
| 55 | 1031.1 | 30.91 | A1 | Raman and infrared | 14.4 | O 100%; stretches As–O and Al–O |
| 56 | 1031.1 | 30.91 | A1 | Raman and infrared | 14.4 | O 100%; stretches As–O and Al–O |
| 57 | 1032.5 | 30.95 | A1 | Raman and infrared | 14.4 | O 94%; stretches As–O and Al–O |
| 58 | 1033.8 | 30.99 | A1 | Raman and infrared | 13.6 | O 94%; stretches As–O and Al–O |
| 59 | 1085.4 | 32.54 | A1 | Raman and infrared | 5.8 | O 86%; stretches Al–O and As–O |
| 60 | 1116.0 | 33.46 | A1 | Raman and infrared | 5.7 | O 84%; stretches As–O and Al–O |
| 61 | 1589.7 | 47.66 | A1 | Raman and infrared | 2.0 | O 100%; stretches O–O |
| 62 | 1589.8 | 47.66 | A1 | Raman and infrared | 2.0 | O 100%; stretches O–O |

The eigenvectors of the lowest and highest modes follow, weighted by mass and of unit length, with one partner of any degenerate set:

| Atom | 14 cm⁻¹ (E) | 18 cm⁻¹ (A1) | 18 cm⁻¹ (E) | 1590 cm⁻¹ (A1) | 1590 cm⁻¹ (A1) |
| --- | --- | --- | --- | --- | --- |
| O1 | 0.022 0.131 0.000 | 0.000 0.000 0.128 | -0.019 0.061 0.000 | 0.000 0.000 0.004 | 0.000 0.000 0.000 |
| O2 | -0.023 -0.132 0.000 | 0.000 0.000 -0.136 | -0.019 0.061 0.000 | 0.000 0.000 0.071 | 0.000 0.000 -0.704 |
| O3 | -0.022 -0.130 0.000 | 0.000 0.000 -0.131 | -0.019 0.061 0.000 | 0.000 0.000 0.000 | 0.000 0.000 0.004 |
| O4 | -0.023 -0.132 0.000 | 0.000 0.000 -0.131 | -0.016 0.055 0.000 | 0.000 0.000 0.000 | 0.000 0.001 0.002 |
| O5 | -0.023 -0.132 0.000 | 0.000 0.000 -0.131 | -0.019 0.052 0.000 | 0.000 0.000 0.000 | 0.000 0.000 0.002 |
| O6 | -0.022 -0.132 0.000 | 0.000 0.000 -0.131 | -0.015 0.051 0.000 | 0.000 0.000 0.000 | 0.000 0.000 0.002 |
| O7 | 0.023 0.132 0.000 | 0.000 0.000 0.129 | -0.015 0.054 0.000 | 0.000 0.001 0.002 | 0.000 0.000 0.000 |
| O8 | 0.023 0.132 0.000 | 0.000 0.000 0.129 | -0.019 0.051 0.000 | 0.000 0.000 0.002 | 0.000 0.000 0.000 |
| O9 | 0.022 0.132 0.000 | 0.000 0.000 0.129 | -0.014 0.050 0.000 | 0.000 0.000 0.002 | 0.000 0.000 0.000 |
| O10 | 0.023 0.132 0.000 | 0.000 0.000 0.137 | -0.019 0.060 0.000 | 0.000 0.000 -0.704 | 0.000 0.000 -0.071 |
| O11 | -0.022 -0.128 0.000 | 0.000 0.000 -0.130 | -0.020 0.065 0.000 | 0.000 0.000 0.000 | 0.000 0.000 -0.004 |
| O12 | 0.022 0.129 0.000 | 0.000 0.000 0.137 | -0.020 0.065 0.000 | 0.000 0.000 0.703 | 0.000 0.000 0.071 |
| O13 | 0.022 0.129 0.000 | 0.000 0.000 0.128 | -0.020 0.064 0.000 | 0.000 0.000 -0.004 | 0.000 0.000 0.000 |
| O14 | 0.020 0.124 0.000 | 0.000 0.000 0.127 | -0.021 0.067 0.000 | 0.000 -0.001 -0.002 | 0.000 0.000 0.000 |
| O15 | 0.019 0.120 0.000 | 0.000 0.000 0.127 | -0.020 0.068 0.000 | 0.000 0.000 -0.002 | 0.000 0.000 0.000 |
| O16 | 0.023 0.121 0.000 | 0.000 0.000 0.127 | -0.022 0.069 0.000 | 0.000 0.000 -0.002 | 0.000 0.000 0.000 |
| O17 | -0.020 -0.123 0.000 | 0.000 0.000 -0.129 | -0.022 0.068 0.000 | 0.000 0.000 0.000 | 0.000 -0.001 -0.002 |
| O18 | -0.019 -0.120 0.000 | 0.000 0.000 -0.129 | -0.020 0.069 0.000 | 0.000 0.000 0.000 | 0.000 0.000 -0.002 |
| O19 | -0.023 -0.121 0.000 | 0.000 0.000 -0.129 | -0.022 0.069 0.000 | 0.000 0.000 0.000 | 0.000 0.000 -0.002 |
| O20 | -0.022 -0.128 0.000 | 0.000 0.000 -0.136 | -0.021 0.066 0.000 | 0.000 0.000 -0.071 | 0.000 0.000 0.703 |
| Al1 | 0.029 0.171 0.000 | 0.000 0.000 0.166 | -0.022 0.071 0.000 | 0.000 0.000 -0.005 | 0.000 0.000 0.000 |
| Al2 | -0.029 -0.171 0.000 | 0.000 0.000 -0.169 | -0.022 0.072 0.000 | 0.000 0.000 0.000 | 0.000 0.000 -0.005 |
| Al3 | -0.027 -0.160 0.000 | 0.000 0.000 -0.169 | -0.027 0.088 0.000 | 0.000 0.000 0.000 | 0.000 0.000 0.005 |
| Al4 | 0.028 0.161 0.000 | 0.000 0.000 0.166 | -0.027 0.087 0.000 | 0.000 0.000 0.005 | 0.000 0.000 0.000 |
| As1 | 0.049 0.286 0.000 | 0.000 0.000 0.279 | -0.037 0.118 0.000 | 0.000 0.000 -0.005 | 0.000 0.000 -0.001 |
| As2 | -0.049 -0.285 0.000 | 0.000 0.000 -0.283 | -0.037 0.119 0.000 | 0.000 0.000 0.001 | 0.000 0.000 -0.005 |
| As3 | -0.046 -0.267 0.000 | 0.000 0.000 -0.281 | -0.046 0.147 0.000 | 0.000 0.000 -0.001 | 0.000 0.000 0.005 |
| As4 | 0.046 0.268 0.000 | 0.000 0.000 0.276 | -0.045 0.145 0.000 | 0.000 0.000 0.005 | 0.000 0.000 0.001 |
| Xe1 | -0.001 -0.003 0.000 | 0.000 0.000 0.009 | 0.222 -0.716 0.000 | 0.000 0.000 0.000 | 0.000 0.000 0.000 |
| Xe2 | -0.058 -0.337 0.000 | 0.000 0.000 -0.338 | 0.084 -0.269 0.000 | 0.000 0.000 0.000 | 0.000 0.000 0.000 |
| Xe3 | 0.058 0.337 0.000 | 0.000 0.000 0.347 | 0.084 -0.272 0.000 | 0.000 0.000 0.000 | 0.000 0.000 0.000 |
| Xe4 | 0.000 0.001 0.000 | 0.000 0.000 -0.001 | -0.089 0.285 0.000 | 0.000 0.000 0.000 | 0.000 0.000 0.000 |

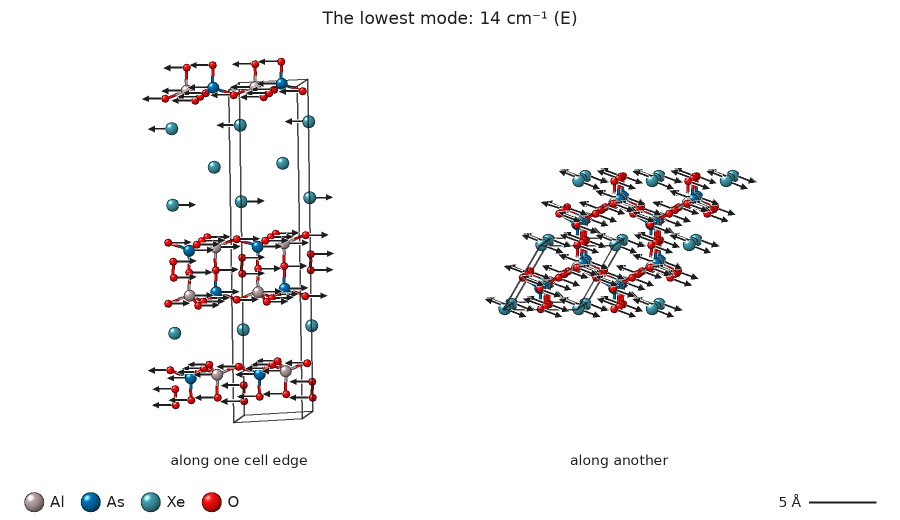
The lowest mode of polymorph S16 of AlAsXeO5, at 14 cm⁻¹ (E). Its kinetic energy and motion: O 34%, As 31%, Xe 23%. One of its partners is drawn. The arrows give the atoms' displacements, much enlarged and seen along two edges of the cell. Those under 15% of the largest are left out.

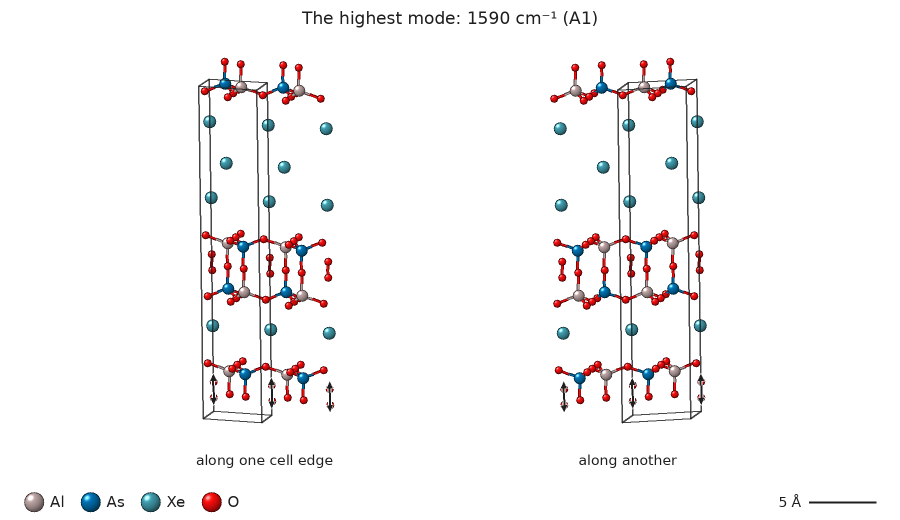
The highest mode of polymorph S16 of AlAsXeO5, at 1590 cm⁻¹ (A1). Its kinetic energy and motion: O 100%; stretches O–O. The arrows give the atoms' displacements, much enlarged and seen along two edges of the cell. Those under 15% of the largest are left out.

### Convergence and error bars

To test the settings, a mode was frozen in, by 0.03 Å for the atom that moves most, in both senses. The table has its normal coordinate Q in Å √amu, and the returned forces projected on it, in eV/(Å √amu). The frequency is 521.47 times the root of (F₋ − F₊)/2Q.

| Mode | k-mesh | Cutoff (eV) | Q | F₊ | F₋ | cm⁻¹ |
| --- | --- | --- | --- | --- | --- | --- |
| 318 cm⁻¹ (E) | 6×6×2 | 500 | 0.34682 | -0.129388 | 0.129386 | 318.51 |
| 318 cm⁻¹ (E) | 7×7×2 | 500 | 0.34682 | -0.129387 | 0.129386 | 318.51 |
| 318 cm⁻¹ (E) | 6×6×2 | 650 | 0.34682 | -0.129433 | 0.129432 | 318.57 |
| 1590 cm⁻¹ (A1) | 6×6×2 | 500 | 0.17056 | -1.952300 | 1.298416 | 1609.76 |
| 1590 cm⁻¹ (A1) | 7×7×2 | 500 | 0.17056 | -1.952315 | 1.298409 | 1609.76 |
| 1590 cm⁻¹ (A1) | 6×6×2 | 650 | 0.17056 | -1.936702 | 1.299777 | 1606.23 |

So the mode at 318 cm⁻¹ (E) moves by 0.00 for the finer mesh, 0.06 for the higher cutoff, 0.62 for freezing the mode in place of single atoms and 0.15 for the noise in the force constants, which add in quadrature to ±0.7 cm⁻¹.

So the mode at 1590 cm⁻¹ (A1) moves by 0.00 for the finer mesh, 3.53 for the higher cutoff, 20.00 for freezing the mode in place of single atoms and 0.01 for the noise in the force constants, which add in quadrature to ±20.4 cm⁻¹.

A frozen mode moves its atoms further than the force constants' step does, so in a stiff bond the change from freezing it is largely that longer step's anharmonicity, and overstates the error.

The error bars are numerical, and rounded up. They leave out the functional's own error, which is usually the larger, and all effects of temperature.

### Against the learned potential

The search kept no frequencies for this cell, so they can't be compared.


```
Our DFT code, r²SCAN+rVV10 with spin, a relaxation of the cell and the atoms: 32 atoms (P3m1 at rest), 6×6×2 k-points, 500 eV, 20 s on one NVIDIA GB200 GPU
Our DFT code, r²SCAN+rVV10 with spin, the forces and stress at rest: 32 atoms (P3m1 at rest), 6×6×2 k-points, 500 eV, 8 s on one NVIDIA GB200 GPU
Our DFT code, r²SCAN+rVV10 with spin, the forces of a displaced cell: 32 atoms (P3m1 at rest), 6×6×2 k-points, 500 eV, 12 s (median of 56 runs) on one NVIDIA GB200 GPU
Our DFT code, r²SCAN+rVV10 with spin, the forces of a frozen mode: 32 atoms (P3m1 at rest), 6×6×2 k-points, 500 eV, 11 s (median of 4 runs) on one NVIDIA GB200 GPU
Our DFT code, r²SCAN+rVV10 with spin, the forces of a frozen mode: 32 atoms (P3m1 at rest), 7×7×2 k-points, 500 eV, 12 s (median of 4 runs) on one NVIDIA GB200 GPU
Our DFT code, r²SCAN+rVV10 with spin, the forces of a frozen mode: 32 atoms (P3m1 at rest), 6×6×2 k-points, 650 eV, 16 s (median of 4 runs) on one NVIDIA GB200 GPU
```

### Limits

Only Γ was calculated, so these modes say nothing of distortions that enlarge the cell. They are harmonic, at 0 K.

## The vibrations under pressure: polymorph S16 of AlAsXeO5

The modes are from r²SCAN+rVV10, in our DFT code. The log of the vibrations tells of the spins.

Pressure shortens bonds and usually raises their frequencies, and a mode that falls instead may point to a coming distortion. The elastic constants and the atoms' shifts under strain, from strained cells, gave the cell and the atoms for a small pressure of each sign. Each of those cells then had its force constants calculated as the relaxed one had, by displacements of 0.015 Å in r²SCAN+rVV10, in our DFT code.

### The squeezed cell

Its vectors, as rows in Å, are:

```
 5.5366   0.0000   0.0000
-2.7683   4.7948   0.0000
 0.0000   0.0000  24.7474
```

It returned this stress in GPa, positive in tension:

```
-0.0816   0.0000   0.0000
 0.0000  -0.0816   0.0000
 0.0000   0.0000  -0.0787
```

So its pressure is +0.0812 GPa from the relaxed cell's -0.0006, at a volume -1.20% from it. The largest force left on an atom is 1.8 meV/Å. Its displaced cells returned these forces in eV/Å, with the shifts in Å:

```
at rest
O1 0.00000 0.00000 0.00039
O2 0.00000 0.00000 -0.00079
O3 0.00000 0.00000 -0.00044
O4 0.00000 0.00031 -0.00029
O5 0.00026 -0.00015 -0.00029
O6 -0.00026 -0.00015 -0.00029
O7 0.00000 0.00098 0.00069
O8 0.00085 -0.00049 0.00069
O9 -0.00085 -0.00049 0.00069
O10 0.00000 0.00000 0.00098
O11 0.00000 0.00000 0.00035
O12 0.00000 0.00000 -0.00134
O13 0.00000 0.00000 -0.00010
O14 0.00000 0.00036 -0.00023
O15 0.00031 -0.00018 -0.00023
O16 -0.00031 -0.00018 -0.00023
O17 0.00000 0.00033 0.00044
O18 0.00029 -0.00017 0.00044
O19 -0.00029 -0.00017 0.00044
O20 0.00000 0.00000 0.00116
Al1 0.00000 0.00000 0.00024
Al2 0.00000 0.00000 -0.00118
Al3 0.00000 0.00000 0.00117
Al4 0.00000 0.00000 -0.00109
As1 0.00000 0.00000 -0.00176
As2 0.00000 0.00000 0.00084
As3 0.00000 0.00000 -0.00132
As4 0.00000 0.00000 0.00045
Xe1 0.00000 0.00000 -0.00001
Xe2 0.00000 0.00000 -0.00003
Xe3 0.00000 0.00000 0.00052
Xe4 0.00000 0.00000 -0.00009

O1 moved by 0.00327 0.00000 0.01464
O1 -0.01072 0.00001 -0.82934
O2 0.00000 0.00000 -0.00088
O3 0.00000 -0.00001 0.00839
O4 0.00000 0.00062 0.00364
O5 0.00051 -0.00029 0.00366
O6 -0.00051 -0.00029 0.00366
O7 -0.00127 0.02901 0.00939
O8 0.02606 -0.01578 0.01309
O9 -0.02425 -0.01326 0.00564
O10 0.00042 0.00000 0.00591
O11 0.00000 0.00001 0.00919
O12 0.00040 0.00000 -0.00358
O13 0.00254 -0.00001 -0.05687
O14 -0.00058 -0.02095 0.00996
O15 -0.01665 0.00928 0.00773
O16 0.01970 0.01171 0.01225
O17 0.00000 0.00062 0.00439
O18 0.00057 -0.00033 0.00436
O19 -0.00057 -0.00033 0.00437
O20 0.00000 0.00000 0.00105
Al1 -0.00385 0.00004 0.06894
Al2 0.00000 -0.00005 -0.01031
Al3 0.00000 0.00005 -0.00800
Al4 0.00196 -0.00005 0.25266
As1 0.00961 0.00000 0.44984
As2 0.00000 -0.00001 -0.01047
As3 0.00001 0.00001 -0.01259
As4 -0.00334 -0.00001 0.05395
Xe1 0.00000 0.00000 -0.00001
Xe2 0.00000 0.00000 -0.00017
Xe3 -0.00002 0.00000 0.00041
Xe4 -0.00001 0.00000 -0.00046

O1 moved by -0.00327 0.00000 -0.01464
O1 0.01022 0.00000 0.85158
O2 0.00000 0.00000 -0.00068
O3 0.00000 -0.00001 -0.00928
O4 0.00000 0.00003 -0.00425
O5 0.00000 0.00000 -0.00423
O6 0.00000 0.00000 -0.00423
O7 0.00136 -0.02790 -0.00854
O8 -0.02517 0.01532 -0.01260
O9 0.02309 0.01255 -0.00454
O10 -0.00043 0.00000 -0.00440
O11 0.00000 0.00001 -0.00850
O12 -0.00038 0.00000 0.00130
O13 -0.00252 -0.00001 0.05649
O14 0.00054 0.02149 -0.01023
O15 0.01713 -0.00958 -0.00809
O16 -0.02004 -0.01188 -0.01234
O17 0.00000 0.00000 -0.00350
O18 0.00003 -0.00002 -0.00352
O19 -0.00003 -0.00002 -0.00352
O20 0.00000 0.00000 0.00127
Al1 0.00399 0.00004 -0.06914
Al2 0.00000 -0.00005 0.00796
Al3 0.00000 0.00005 0.01035
Al4 -0.00290 -0.00004 -0.23149
As1 -0.00817 0.00000 -0.49683
As2 0.00000 -0.00001 0.01217
As3 -0.00001 0.00001 0.00996
As4 0.00325 0.00000 -0.05246
Xe1 0.00000 0.00000 -0.00002
Xe2 0.00000 0.00000 0.00010
Xe3 0.00002 0.00000 0.00063
Xe4 0.00001 0.00000 0.00028

O2 moved by 0.00327 0.00000 0.01464
O1 0.00000 0.00001 0.00027
O2 -0.00517 0.00000 -1.03681
O3 0.00043 -0.00001 0.00474
O4 0.00058 0.00084 0.00294
O5 0.00085 -0.00016 0.00297
O6 -0.00054 -0.00065 0.00295
O7 0.00000 0.00095 0.00066
O8 0.00086 -0.00049 0.00064
O9 -0.00086 -0.00049 0.00064
O10 0.00000 0.00000 0.00101
O11 0.00040 0.00001 -0.00212
O12 0.00000 0.00000 -0.00134
O13 0.00000 -0.00001 -0.00022
O14 0.00000 0.00038 -0.00030
O15 0.00030 -0.00017 -0.00028
O16 -0.00030 -0.00017 -0.00028
O17 -0.00006 -0.00017 -0.00193
O18 -0.00011 0.00003 -0.00194
O19 0.00013 0.00010 -0.00195
O20 0.00305 0.00000 1.03247
Al1 0.00000 0.00005 0.00036
Al2 -0.00007 -0.00005 -0.00991
Al3 0.00022 0.00004 0.00958
Al4 0.00000 -0.00005 -0.00095
As1 0.00000 0.00001 -0.00162
As2 0.00009 -0.00001 -0.01398
As3 0.00022 0.00001 0.01310
As4 0.00000 -0.00001 0.00061
Xe1 0.00000 0.00000 -0.00003
Xe2 0.00000 0.00000 -0.00026
Xe3 0.00000 0.00000 0.00052
Xe4 0.00000 0.00000 0.00014

O2 moved by -0.00327 0.00000 -0.01464
O1 0.00000 0.00001 0.00049
O2 -0.00068 0.00000 1.14409
O3 -0.00042 -0.00001 -0.00559
O4 -0.00059 -0.00019 -0.00341
O5 -0.00035 -0.00014 -0.00340
O6 0.00005 0.00037 -0.00338
O7 0.00000 0.00096 0.00075
O8 0.00086 -0.00050 0.00073
O9 -0.00086 -0.00050 0.00073
O10 0.00000 0.00000 0.00098
O11 -0.00039 0.00001 0.00279
O12 0.00000 0.00000 -0.00134
O13 0.00000 -0.00001 0.00001
O14 0.00000 0.00038 -0.00019
O15 0.00030 -0.00017 -0.00017
O16 -0.00030 -0.00017 -0.00017
O17 0.00008 0.00080 0.00278
O18 0.00072 -0.00037 0.00276
O19 -0.00073 -0.00047 0.00276
O20 0.00277 0.00000 -1.13873
Al1 0.00000 0.00005 0.00014
Al2 0.00011 -0.00005 0.00732
Al3 -0.00026 0.00004 -0.00724
Al4 0.00000 -0.00005 -0.00121
As1 0.00000 0.00001 -0.00188
As2 -0.00003 -0.00001 0.01533
As3 -0.00027 0.00001 -0.01574
As4 0.00000 -0.00001 0.00030
Xe1 0.00000 0.00000 0.00000
Xe2 0.00000 0.00000 0.00017
Xe3 0.00000 0.00000 0.00052
Xe4 0.00000 0.00000 -0.00029

O3 moved by 0.00327 0.00000 0.01464
O1 0.00000 0.00001 0.00923
O2 0.00043 0.00000 0.00461
O3 -0.01022 0.00000 -0.85181
O4 -0.00136 0.02916 0.00895
O5 0.02626 -0.01595 0.01301
O6 -0.02419 -0.01318 0.00495
O7 0.00000 0.00127 0.00464
O8 0.00113 -0.00065 0.00463
O9 -0.00113 -0.00065 0.00463
O10 0.00000 0.00000 0.00088
O11 0.00252 0.00001 -0.05624
O12 0.00000 0.00000 -0.00144
O13 0.00000 -0.00001 0.00874
O14 0.00000 0.00070 0.00370
O15 0.00057 -0.00033 0.00372
O16 -0.00057 -0.00033 0.00373
O17 -0.00054 -0.02080 0.01044
O18 -0.01653 0.00923 0.00829
O19 0.01944 0.01154 0.01255
O20 0.00038 0.00000 -0.00147
Al1 0.00000 0.00005 -0.00894
Al2 -0.00399 -0.00004 0.06825
Al3 0.00290 0.00004 0.23146
Al4 0.00000 -0.00005 -0.01026
As1 0.00000 0.00001 -0.01303
As2 0.00817 0.00000 0.49591
As3 -0.00325 0.00000 0.05159
As4 0.00001 -0.00001 -0.01083
Xe1 0.00000 0.00000 0.00000
Xe2 -0.00002 0.00000 -0.00014
Xe3 0.00000 0.00000 0.00039
Xe4 -0.00001 0.00000 -0.00046

O3 moved by -0.00327 0.00000 -0.01464
O1 0.00000 0.00001 -0.00844
O2 -0.00042 0.00000 -0.00572
O3 0.01072 -0.00001 0.82940
O4 0.00127 -0.02770 -0.00899
O5 -0.02493 0.01512 -0.01270
O6 0.02312 0.01261 -0.00524
O7 0.00000 0.00064 -0.00323
O8 0.00058 -0.00034 -0.00325
O9 -0.00058 -0.00034 -0.00325
O10 0.00000 0.00000 0.00107
O11 -0.00254 0.00001 0.05712
O12 0.00000 0.00000 -0.00122
O13 0.00000 -0.00001 -0.00893
O14 0.00000 0.00007 -0.00418
O15 0.00003 -0.00002 -0.00416
O16 -0.00003 -0.00002 -0.00416
O17 0.00058 0.02165 -0.00976
O18 0.01725 -0.00963 -0.00752
O19 -0.02030 -0.01206 -0.01205
O20 -0.00040 0.00000 0.00340
Al1 0.00000 0.00005 0.00941
Al2 0.00385 -0.00004 -0.06993
Al3 -0.00196 0.00005 -0.25253
Al4 0.00000 -0.00005 0.00808
As1 0.00000 0.00001 0.00948
As2 -0.00961 0.00000 -0.45076
As3 0.00334 0.00001 -0.05483
As4 -0.00001 -0.00001 0.01170
Xe1 0.00000 0.00000 -0.00003
Xe2 0.00002 0.00000 0.00007
Xe3 0.00000 0.00000 0.00064
Xe4 0.00001 0.00000 0.00028

O4 moved by -0.00750 0.01299 0.00000
O1 0.00000 0.00001 0.00065
O2 -0.00134 0.00003 -0.00034
O3 0.00292 0.00690 0.02462
O4 0.02481 -0.62641 -0.05056
O5 -0.05175 0.07204 0.00569
O6 0.03836 0.03779 0.00203
O7 0.00000 0.00096 0.00082
O8 0.00087 -0.00050 0.00081
O9 -0.00087 -0.00050 0.00081
O10 0.00000 0.00000 0.00098
O11 0.00133 0.00857 -0.01852
O12 0.00000 0.00000 -0.00135
O13 0.00000 -0.00001 0.00017
O14 0.00000 0.00039 -0.00013
O15 0.00031 -0.00018 -0.00011
O16 -0.00031 -0.00018 -0.00011
O17 0.00006 -0.00168 0.00062
O18 -0.00257 0.00114 0.00044
O19 0.00293 0.00127 0.00048
O20 0.00016 0.00012 0.00072
Al1 0.00000 0.00005 -0.00003
Al2 0.00206 0.16749 -0.07811
Al3 0.00026 0.00184 -0.01061
Al4 0.00000 -0.00005 -0.00136
As1 0.00000 0.00001 -0.00210
As2 -0.01613 0.32965 0.11552
As3 -0.00003 0.00119 0.00820
As4 0.00000 -0.00001 0.00011
Xe1 -0.00002 -0.00001 0.00000
Xe2 -0.00106 0.00005 -0.00001
Xe3 0.00000 0.00000 0.00051
Xe4 0.00000 0.00000 -0.00010

O4 moved by 0.00750 -0.01299 0.00000
O1 0.00000 0.00001 0.00013
O2 0.00133 -0.00004 -0.00123
O3 -0.00310 -0.00682 -0.02584
O4 -0.02389 0.64132 0.06763
O5 0.05294 -0.07354 -0.00634
O6 -0.03917 -0.03830 -0.00267
O7 0.00000 0.00095 0.00059
O8 0.00085 -0.00049 0.00057
O9 -0.00085 -0.00049 0.00057
O10 0.00000 0.00000 0.00098
O11 -0.00123 -0.00866 0.01917
O12 0.00000 0.00000 -0.00133
O13 0.00000 -0.00001 -0.00036
O14 0.00000 0.00037 -0.00036
O15 0.00029 -0.00017 -0.00034
O16 -0.00029 -0.00017 -0.00034
O17 -0.00006 0.00230 0.00027
O18 0.00316 -0.00149 0.00043
O19 -0.00352 -0.00162 0.00037
O20 -0.00015 -0.00012 0.00160
Al1 0.00000 0.00005 0.00051
Al2 -0.00058 -0.15296 0.06993
Al3 -0.00028 -0.00173 0.01291
Al4 0.00000 -0.00005 -0.00082
As1 0.00000 0.00001 -0.00144
As2 0.01343 -0.35711 -0.12507
As3 0.00005 -0.00120 -0.01087
As4 0.00000 -0.00001 0.00077
Xe1 0.00002 0.00001 -0.00003
Xe2 0.00105 -0.00005 -0.00006
Xe3 0.00000 0.00000 0.00052
Xe4 0.00000 0.00000 -0.00008

O4 moved by 0.00000 0.00000 0.01500
O1 0.00000 0.00001 0.00442
O2 0.00000 0.00007 0.00247
O3 0.00000 0.02009 0.00841
O4 0.00000 -0.06680 -0.15745
O5 0.00264 -0.00575 -0.01727
O6 -0.00264 -0.00575 -0.01727
O7 0.00000 0.00110 0.00250
O8 0.00098 -0.00057 0.00248
O9 -0.00098 -0.00057 0.00248
O10 0.00000 0.00000 0.00093
O11 0.00000 -0.01144 0.01059
O12 0.00000 0.00000 -0.00138
O13 0.00000 -0.00001 0.00393
O14 0.00000 0.00052 0.00155
O15 0.00042 -0.00024 0.00157
O16 -0.00042 -0.00024 0.00157
O17 0.00000 0.00052 0.00186
O18 0.00036 -0.00015 0.00309
O19 -0.00036 -0.00015 0.00309
O20 0.00000 0.00002 -0.00121
Al1 0.00000 0.00005 -0.00394
Al2 0.00000 -0.07168 0.05816
Al3 0.00000 0.00266 -0.00627
Al4 0.00000 -0.00005 -0.00526
As1 0.00000 0.00001 -0.00690
As2 0.00000 0.14082 0.11893
As3 0.00000 -0.00257 -0.00846
As4 0.00000 0.00000 -0.00469
Xe1 0.00000 0.00000 -0.00006
Xe2 0.00000 0.00010 0.00169
Xe3 0.00000 0.00000 0.00046
Xe4 0.00000 0.00000 -0.00022

O4 moved by 0.00000 0.00000 -0.01500
O1 0.00000 0.00001 -0.00366
O2 0.00000 -0.00007 -0.00404
O3 0.00000 -0.02092 -0.00998
O4 0.00000 0.06948 0.15507
O5 -0.00206 0.00542 0.01682
O6 0.00206 0.00542 0.01682
O7 0.00000 0.00081 -0.00110
O8 0.00073 -0.00042 -0.00112
O9 -0.00073 -0.00042 -0.00112
O10 0.00000 0.00000 0.00102
O11 0.00000 0.01177 -0.01010
O12 0.00000 0.00000 -0.00129
O13 0.00000 -0.00001 -0.00415
O14 0.00000 0.00024 -0.00205
O15 0.00018 -0.00010 -0.00203
O16 -0.00018 -0.00010 -0.00203
O17 0.00000 0.00010 -0.00097
O18 0.00024 -0.00020 -0.00226
O19 -0.00024 -0.00020 -0.00226
O20 0.00000 -0.00002 0.00355
Al1 0.00000 0.00005 0.00445
Al2 0.00000 0.07281 -0.05953
Al3 0.00000 -0.00261 0.00867
Al4 0.00000 -0.00004 0.00311
As1 0.00000 0.00001 0.00340
As2 0.00000 -0.14351 -0.11585
As3 0.00000 0.00262 0.00582
As4 0.00000 -0.00001 0.00562
Xe1 0.00000 0.00000 0.00004
Xe2 0.00000 -0.00010 -0.00170
Xe3 0.00000 0.00000 0.00058
Xe4 0.00000 0.00000 0.00004

O7 moved by -0.00750 0.01299 0.00000
O1 0.00310 0.00683 0.02581
O2 0.00000 0.00000 -0.00078
O3 0.00000 -0.00001 -0.00016
O4 0.00000 0.00034 -0.00018
O5 0.00026 -0.00015 -0.00016
O6 -0.00026 -0.00015 -0.00016
O7 0.02389 -0.63992 -0.06711
O8 -0.05183 0.07290 0.00675
O9 0.03806 0.03766 0.00308
O10 -0.00134 0.00004 0.00143
O11 0.00000 0.00001 0.00063
O12 0.00015 0.00012 -0.00176
O13 0.00123 0.00866 -0.01890
O14 0.00006 -0.00161 -0.00005
O15 -0.00256 0.00114 -0.00022
O16 0.00292 0.00127 -0.00015
O17 0.00000 0.00032 0.00057
O18 0.00031 -0.00018 0.00055
O19 -0.00031 -0.00018 0.00055
O20 0.00000 0.00000 0.00116
Al1 0.00058 0.15298 -0.07092
Al2 0.00000 -0.00005 -0.00147
Al3 0.00000 0.00005 0.00088
Al4 0.00028 0.00173 -0.01284
As1 -0.01343 0.35699 0.12406
As2 0.00000 -0.00001 0.00048
As3 0.00000 0.00001 -0.00168
As4 -0.00005 0.00120 0.00997
Xe1 -0.00002 -0.00001 -0.00004
Xe2 0.00000 0.00000 -0.00004
Xe3 -0.00104 0.00003 0.00056
Xe4 0.00000 0.00000 -0.00010

O7 moved by 0.00750 -0.01299 0.00000
O1 -0.00292 -0.00690 -0.02469
O2 0.00000 0.00000 -0.00079
O3 0.00000 -0.00001 -0.00072
O4 0.00000 0.00032 -0.00043
O5 0.00025 -0.00014 -0.00041
O6 -0.00025 -0.00014 -0.00041
O7 -0.02481 0.62758 0.05086
O8 0.05286 -0.07268 -0.00529
O9 -0.03947 -0.03843 -0.00163
O10 0.00134 -0.00003 0.00053
O11 0.00000 0.00001 0.00006
O12 -0.00016 -0.00012 -0.00089
O13 -0.00133 -0.00857 0.01875
O14 -0.00006 0.00237 -0.00043
O15 0.00317 -0.00149 -0.00024
O16 -0.00353 -0.00162 -0.00028
O17 0.00000 0.00030 0.00032
O18 0.00029 -0.00017 0.00030
O19 -0.00029 -0.00017 0.00030
O20 0.00000 0.00000 0.00117
Al1 -0.00206 -0.16751 0.07722
Al2 0.00000 -0.00005 -0.00089
Al3 0.00000 0.00005 0.00147
Al4 -0.00026 -0.00184 0.01071
As1 0.01613 -0.32953 -0.11637
As2 0.00000 -0.00001 0.00120
As3 0.00000 0.00001 -0.00096
As4 0.00003 -0.00119 -0.00905
Xe1 0.00002 0.00001 0.00001
Xe2 0.00000 0.00000 -0.00003
Xe3 0.00105 -0.00003 0.00048
Xe4 0.00000 0.00000 -0.00008

O7 moved by 0.00000 0.00000 0.01500
O1 0.00000 0.02091 0.00993
O2 0.00000 0.00000 -0.00082
O3 0.00000 -0.00001 0.00361
O4 0.00000 0.00046 0.00151
O5 0.00037 -0.00021 0.00152
O6 -0.00037 -0.00021 0.00152
O7 0.00000 -0.06807 -0.15467
O8 0.00318 -0.00606 -0.01642
O9 -0.00318 -0.00606 -0.01642
O10 0.00000 0.00007 0.00423
O11 0.00000 0.00001 0.00440
O12 0.00000 0.00002 -0.00372
O13 0.00000 -0.01177 0.01034
O14 0.00000 0.00059 0.00117
O15 0.00036 -0.00014 0.00246
O16 -0.00036 -0.00014 0.00246
O17 0.00000 0.00045 0.00225
O18 0.00042 -0.00024 0.00223
O19 -0.00042 -0.00024 0.00223
O20 0.00000 0.00000 0.00112
Al1 0.00000 -0.07284 0.05858
Al2 0.00000 -0.00005 -0.00537
Al3 0.00000 0.00004 -0.00302
Al4 0.00000 0.00261 -0.00858
As1 0.00000 0.14347 0.11495
As2 0.00000 -0.00001 -0.00434
As3 0.00000 0.00001 -0.00649
As4 0.00000 -0.00262 -0.00669
Xe1 0.00000 0.00001 -0.00005
Xe2 0.00000 0.00000 -0.00009
Xe3 0.00000 0.00004 0.00217
Xe4 0.00000 0.00000 -0.00022

O7 moved by 0.00000 0.00000 -0.01500
O1 0.00000 -0.02009 -0.00845
O2 0.00000 0.00000 -0.00073
O3 0.00000 -0.00001 -0.00446
O4 0.00000 0.00019 -0.00210
O5 0.00014 -0.00008 -0.00208
O6 -0.00014 -0.00008 -0.00208
O7 0.00000 0.06795 0.15787
O8 -0.00154 0.00511 0.01767
O9 0.00154 0.00511 0.01767
O10 0.00000 -0.00007 -0.00227
O11 0.00000 0.00001 -0.00367
O12 0.00000 -0.00002 0.00104
O13 0.00000 0.01144 -0.01033
O14 0.00000 0.00017 -0.00165
O15 0.00024 -0.00020 -0.00288
O16 -0.00024 -0.00020 -0.00288
O17 0.00000 0.00017 -0.00134
O18 0.00018 -0.00010 -0.00136
O19 -0.00018 -0.00010 -0.00136
O20 0.00000 0.00000 0.00121
Al1 0.00000 0.07171 -0.05909
Al2 0.00000 -0.00005 0.00298
Al3 0.00000 0.00005 0.00534
Al4 0.00000 -0.00266 0.00635
As1 0.00000 -0.14077 -0.11987
As2 0.00000 -0.00001 0.00599
As3 0.00000 0.00000 0.00381
As4 0.00000 0.00257 0.00758
Xe1 0.00000 0.00000 0.00003
Xe2 0.00000 0.00000 0.00003
Xe3 0.00000 -0.00004 -0.00118
Xe4 0.00000 0.00000 0.00004

O10 moved by 0.00327 0.00000 0.01464
O1 0.00042 0.00001 0.00554
O2 0.00000 0.00000 -0.00077
O3 0.00000 -0.00001 -0.00053
O4 0.00000 0.00032 -0.00034
O5 0.00025 -0.00014 -0.00032
O6 -0.00025 -0.00014 -0.00032
O7 0.00059 0.00148 0.00381
O8 0.00146 -0.00050 0.00380
O9 -0.00116 -0.00101 0.00378
O10 0.00068 0.00000 -1.14364
O11 0.00000 0.00001 0.00025
O12 -0.00277 0.00000 1.13855
O13 0.00039 -0.00001 -0.00254
O14 -0.00008 -0.00011 -0.00257
O15 -0.00012 0.00002 -0.00255
O16 0.00013 0.00012 -0.00255
O17 0.00000 0.00031 0.00040
O18 0.00030 -0.00017 0.00038
O19 -0.00030 -0.00017 0.00038
O20 0.00000 0.00000 0.00117
Al1 -0.00011 0.00005 -0.00825
Al2 0.00000 -0.00005 -0.00109
Al3 0.00000 0.00005 0.00129
Al4 0.00026 -0.00004 0.00732
As1 0.00003 0.00001 -0.01625
As2 0.00000 -0.00001 0.00096
As3 0.00000 0.00001 -0.00118
As4 0.00027 -0.00001 0.01486
Xe1 0.00000 0.00000 -0.00003
Xe2 0.00000 0.00000 -0.00003
Xe3 0.00000 0.00000 0.00045
Xe4 0.00000 0.00000 0.00011

O10 moved by -0.00327 0.00000 -0.01464
O1 -0.00043 0.00001 -0.00479
O2 0.00000 0.00000 -0.00080
O3 0.00000 -0.00001 -0.00032
O4 0.00000 0.00033 -0.00025
O5 0.00026 -0.00015 -0.00023
O6 -0.00026 -0.00015 -0.00023
O7 -0.00058 0.00044 -0.00254
O8 0.00026 -0.00048 -0.00257
O9 -0.00057 0.00001 -0.00254
O10 0.00517 0.00000 1.03698
O11 0.00000 0.00001 0.00047
O12 -0.00305 0.00000 -1.03266
O13 -0.00040 -0.00001 0.00237
O14 0.00006 0.00087 0.00213
O15 0.00071 -0.00038 0.00215
O16 -0.00073 -0.00045 0.00216
O17 0.00000 0.00031 0.00050
O18 0.00030 -0.00017 0.00048
O19 -0.00030 -0.00017 0.00048
O20 0.00000 0.00000 0.00117
Al1 0.00007 0.00005 0.00897
Al2 0.00000 -0.00005 -0.00130
Al3 0.00000 0.00005 0.00104
Al4 -0.00022 -0.00004 -0.00949
As1 -0.00009 0.00001 0.01305
As2 0.00000 -0.00001 0.00069
As3 0.00000 0.00001 -0.00149
As4 -0.00022 -0.00001 -0.01397
Xe1 0.00000 0.00000 0.00000
Xe2 0.00000 0.00000 -0.00003
Xe3 0.00000 0.00000 0.00070
Xe4 0.00000 0.00000 -0.00032

O11 moved by 0.00327 0.00000 0.01464
O1 0.00000 0.00001 0.00922
O2 0.00040 0.00000 -0.00303
O3 0.00254 -0.00001 -0.05721
O4 -0.00058 -0.02102 0.00990
O5 -0.01671 0.00932 0.00766
O6 0.01976 0.01174 0.01219
O7 0.00000 0.00127 0.00464
O8 0.00113 -0.00065 0.00462
O9 -0.00113 -0.00065 0.00462
O10 0.00000 0.00000 0.00087
O11 -0.01072 0.00001 -0.82948
O12 0.00000 0.00000 -0.00144
O13 0.00000 -0.00001 0.00873
O14 0.00000 0.00068 0.00371
O15 0.00056 -0.00032 0.00374
O16 -0.00055 -0.00032 0.00372
O17 -0.00127 0.02836 0.00914
O18 0.02550 -0.01545 0.01284
O19 -0.02369 -0.01294 0.00539
O20 0.00042 0.00000 0.00612
Al1 0.00000 0.00005 -0.00892
Al2 0.00196 -0.00005 0.25243
Al3 -0.00385 0.00004 0.06986
Al4 0.00001 -0.00005 -0.01023
As1 0.00000 0.00001 -0.01301
As2 -0.00334 -0.00001 0.05434
As3 0.00961 0.00000 0.45035
As4 -0.00002 -0.00001 -0.01088
Xe1 0.00000 0.00000 0.00000
Xe2 -0.00001 0.00000 -0.00026
Xe3 0.00000 0.00000 0.00039
Xe4 -0.00002 0.00000 -0.00033

O11 moved by -0.00327 0.00000 -0.01464
O1 0.00000 0.00001 -0.00846
O2 -0.00039 0.00000 0.00187
O3 -0.00252 -0.00001 0.05616
O4 0.00054 0.02145 -0.01029
O5 0.01709 -0.00956 -0.00814
O6 -0.02001 -0.01186 -0.01240
O7 0.00000 0.00064 -0.00324
O8 0.00058 -0.00034 -0.00326
O9 -0.00058 -0.00034 -0.00326
O10 0.00000 0.00000 0.00108
O11 0.01022 0.00000 0.85169
O12 0.00000 0.00000 -0.00123
O13 0.00000 -0.00001 -0.00895
O14 0.00000 0.00009 -0.00420
O15 0.00004 -0.00003 -0.00419
O16 -0.00005 -0.00003 -0.00417
O17 0.00136 -0.02854 -0.00881
O18 -0.02573 0.01564 -0.01286
O19 0.02365 0.01287 -0.00481
O20 -0.00043 0.00000 -0.00424
Al1 0.00000 0.00005 0.00942
Al2 -0.00290 -0.00004 -0.23147
Al3 0.00398 0.00004 -0.06821
Al4 -0.00001 -0.00005 0.00808
As1 0.00000 0.00001 0.00950
As2 0.00325 -0.00001 -0.05207
As3 -0.00817 0.00000 -0.49649
As4 0.00002 -0.00001 0.01180
Xe1 0.00000 0.00000 -0.00002
Xe2 0.00001 0.00000 0.00020
Xe3 0.00000 0.00000 0.00065
Xe4 0.00002 0.00000 0.00016

O12 moved by 0.00327 0.00000 0.01464
O1 0.00040 0.00001 -0.00206
O2 0.00000 0.00000 -0.00080
O3 0.00000 -0.00001 -0.00055
O4 0.00000 0.00033 -0.00035
O5 0.00025 -0.00015 -0.00033
O6 -0.00025 -0.00015 -0.00033
O7 -0.00006 0.00047 -0.00165
O8 0.00044 -0.00029 -0.00166
O9 -0.00043 -0.00022 -0.00167
O10 0.00305 0.00000 1.03230
O11 0.00000 0.00001 0.00024
O12 -0.00518 0.00000 -1.03712
O13 0.00043 -0.00001 0.00509
O14 0.00059 0.00090 0.00302
O15 0.00090 -0.00018 0.00305
O16 -0.00059 -0.00068 0.00303
O17 0.00000 0.00030 0.00040
O18 0.00029 -0.00017 0.00038
O19 -0.00029 -0.00017 0.00038
O20 0.00000 0.00000 0.00117
Al1 0.00022 0.00004 0.00859
Al2 0.00000 -0.00005 -0.00106
Al3 0.00000 0.00005 0.00127
Al4 -0.00007 -0.00005 -0.00985
As1 0.00022 0.00001 0.01259
As2 0.00000 -0.00001 0.00099
As3 0.00000 0.00001 -0.00120
As4 0.00009 -0.00001 -0.01442
Xe1 0.00000 0.00000 -0.00001
Xe2 0.00000 0.00000 -0.00003
Xe3 0.00000 0.00000 0.00073
Xe4 0.00000 0.00000 -0.00017

O12 moved by -0.00327 0.00000 -0.01464
O1 -0.00039 0.00001 0.00281
O2 0.00000 0.00000 -0.00078
O3 0.00000 -0.00001 -0.00034
O4 0.00000 0.00033 -0.00026
O5 0.00026 -0.00015 -0.00024
O6 -0.00026 -0.00015 -0.00024
O7 0.00008 0.00144 0.00301
O8 0.00127 -0.00069 0.00299
O9 -0.00128 -0.00079 0.00300
O10 0.00277 0.00000 -1.13886
O11 0.00000 0.00001 0.00044
O12 -0.00068 0.00000 1.14346
O13 -0.00042 -0.00001 -0.00527
O14 -0.00060 -0.00014 -0.00337
O15 -0.00031 -0.00017 -0.00337
O16 0.00000 0.00034 -0.00334
O17 0.00000 0.00032 0.00049
O18 0.00031 -0.00018 0.00047
O19 -0.00031 -0.00018 0.00047
O20 0.00000 0.00000 0.00117
Al1 -0.00026 0.00004 -0.00812
Al2 0.00000 -0.00005 -0.00129
Al3 0.00000 0.00005 0.00109
Al4 0.00011 -0.00005 0.00746
As1 -0.00026 0.00001 -0.01612
As2 0.00000 -0.00001 0.00071
As3 0.00000 0.00001 -0.00142
As4 -0.00004 -0.00001 0.01501
Xe1 0.00000 0.00000 -0.00002
Xe2 0.00000 0.00000 -0.00003
Xe3 0.00000 0.00000 0.00033
Xe4 0.00000 0.00000 0.00011

O13 moved by 0.00327 0.00000 0.01464
O1 0.00252 0.00001 -0.05621
O2 0.00000 0.00000 -0.00088
O3 0.00000 -0.00001 0.00840
O4 0.00000 0.00062 0.00365
O5 0.00051 -0.00029 0.00367
O6 -0.00051 -0.00029 0.00367
O7 -0.00054 -0.02014 0.01069
O8 -0.01596 0.00890 0.00854
O9 0.01887 0.01121 0.01280
O10 0.00039 0.00000 -0.00168
O11 0.00000 0.00001 0.00920
O12 0.00043 0.00000 0.00406
O13 -0.01022 0.00000 -0.85144
O14 -0.00136 0.02924 0.00901
O15 0.02633 -0.01599 0.01307
O16 -0.02426 -0.01322 0.00501
O17 0.00000 0.00060 0.00440
O18 0.00056 -0.00032 0.00439
O19 -0.00055 -0.00032 0.00438
O20 0.00000 0.00000 0.00106
Al1 0.00290 0.00004 0.23062
Al2 0.00000 -0.00005 -0.01032
Al3 0.00001 0.00005 -0.00799
Al4 -0.00398 -0.00004 0.06830
As1 -0.00325 0.00001 0.05119
As2 0.00000 -0.00001 -0.01048
As3 -0.00002 0.00001 -0.01267
As4 0.00817 0.00000 0.49562
Xe1 0.00000 0.00000 0.00000
Xe2 0.00000 0.00000 -0.00017
Xe3 -0.00001 0.00000 0.00029
Xe4 -0.00002 0.00000 -0.00034

O13 moved by -0.00327 0.00000 -0.01464
O1 -0.00254 0.00001 0.05716
O2 0.00000 0.00000 -0.00067
O3 0.00000 -0.00001 -0.00927
O4 0.00000 0.00003 -0.00424
O5 0.00000 0.00000 -0.00422
O6 0.00000 0.00000 -0.00422
O7 0.00058 0.02228 -0.00949
O8 0.01780 -0.00995 -0.00725
O9 -0.02085 -0.01237 -0.01178
O10 -0.00040 0.00000 0.00323
O11 0.00000 0.00001 -0.00848
O12 -0.00042 0.00000 -0.00629
O13 0.01072 -0.00001 0.82975
O14 0.00127 -0.02767 -0.00894
O15 -0.02490 0.01511 -0.01264
O16 0.02309 0.01259 -0.00518
O17 0.00000 0.00002 -0.00350
O18 0.00004 -0.00002 -0.00353
O19 -0.00005 -0.00003 -0.00351
O20 0.00000 0.00000 0.00127
Al1 -0.00196 0.00005 -0.25351
Al2 0.00000 -0.00005 0.00794
Al3 -0.00001 0.00005 0.01031
Al4 0.00385 -0.00004 -0.06978
As1 0.00334 0.00001 -0.05531
As2 0.00000 -0.00001 0.01214
As3 0.00002 0.00001 0.01000
As4 -0.00961 0.00000 -0.45125
Xe1 0.00000 0.00000 -0.00003
Xe2 0.00000 0.00000 0.00010
Xe3 0.00001 0.00000 0.00075
Xe4 0.00002 0.00000 0.00015

O14 moved by -0.00750 0.01299 0.00000
O1 0.00133 0.00857 -0.01847
O2 0.00000 0.00000 -0.00080
O3 0.00000 -0.00002 -0.00016
O4 0.00000 0.00034 -0.00018
O5 0.00026 -0.00015 -0.00016
O6 -0.00026 -0.00015 -0.00016
O7 0.00006 -0.00103 0.00088
O8 -0.00201 0.00082 0.00070
O9 0.00237 0.00095 0.00074
O10 0.00016 0.00012 0.00055
O11 0.00000 0.00003 0.00061
O12 -0.00136 0.00003 -0.00088
O13 0.00292 0.00691 0.02498
O14 0.02487 -0.62628 -0.05047
O15 -0.05171 0.07195 0.00574
O16 0.03832 0.03778 0.00209
O17 -0.00007 0.00029 0.00065
O18 0.00023 -0.00018 0.00052
O19 -0.00026 -0.00012 0.00054
O20 0.00000 0.00000 0.00115
Al1 0.00026 0.00185 -0.01155
Al2 0.00000 -0.00004 -0.00146
Al3 0.00000 0.00012 0.00099
Al4 0.00208 0.16752 -0.07806
As1 -0.00003 0.00119 0.00775
As2 0.00000 -0.00001 0.00048
As3 0.00004 -0.00014 -0.00181
As4 -0.01609 0.32962 0.11513
Xe1 0.00000 0.00000 -0.00001
Xe2 0.00000 0.00000 -0.00004
Xe3 0.00000 0.00000 0.00051
Xe4 -0.00113 0.00004 -0.00006

O14 moved by 0.00750 -0.01299 0.00000
O1 -0.00123 -0.00866 0.01920
O2 0.00000 0.00000 -0.00077
O3 0.00000 0.00000 -0.00071
O4 0.00000 0.00032 -0.00042
O5 0.00024 -0.00014 -0.00040
O6 -0.00024 -0.00014 -0.00040
O7 -0.00006 0.00294 0.00052
O8 0.00372 -0.00181 0.00068
O9 -0.00408 -0.00194 0.00062
O10 -0.00015 -0.00012 0.00140
O11 0.00000 -0.00001 0.00009
O12 0.00135 -0.00003 -0.00179
O13 -0.00310 -0.00683 -0.02552
O14 -0.02395 0.64130 0.06765
O15 0.05300 -0.07350 -0.00628
O16 -0.03922 -0.03834 -0.00262
O17 0.00007 0.00033 0.00025
O18 0.00037 -0.00016 0.00035
O19 -0.00034 -0.00022 0.00032
O20 0.00000 0.00000 0.00117
Al1 -0.00028 -0.00173 0.01199
Al2 0.00000 -0.00005 -0.00091
Al3 0.00000 -0.00003 0.00135
Al4 -0.00060 -0.15299 0.07007
As1 0.00005 -0.00120 -0.01130
As2 0.00000 0.00000 0.00119
As3 -0.00004 0.00015 -0.00085
As4 0.01338 -0.35708 -0.12545
Xe1 0.00000 0.00000 -0.00001
Xe2 0.00000 0.00000 -0.00003
Xe3 0.00000 0.00000 0.00052
Xe4 0.00112 -0.00004 -0.00013

O14 moved by 0.00000 0.00000 0.01500
O1 0.00000 -0.01144 0.01064
O2 0.00000 0.00000 -0.00083
O3 0.00000 -0.00003 0.00359
O4 0.00000 0.00046 0.00150
O5 0.00037 -0.00021 0.00152
O6 -0.00037 -0.00021 0.00152
O7 0.00000 0.00117 0.00212
O8 0.00093 -0.00047 0.00334
O9 -0.00093 -0.00047 0.00334
O10 0.00000 0.00002 -0.00143
O11 0.00000 0.00006 0.00440
O12 0.00000 0.00007 0.00193
O13 0.00000 0.02009 0.00876
O14 0.00000 -0.06670 -0.15742
O15 0.00269 -0.00578 -0.01720
O16 -0.00269 -0.00578 -0.01720
O17 0.00000 0.00054 0.00243
O18 0.00041 -0.00021 0.00213
O19 -0.00041 -0.00021 0.00213
O20 0.00000 0.00000 0.00110
Al1 0.00000 0.00266 -0.00721
Al2 0.00000 -0.00004 -0.00535
Al3 0.00000 0.00026 -0.00308
Al4 0.00000 -0.07167 0.05821
As1 0.00000 -0.00257 -0.00889
As2 0.00000 -0.00001 -0.00432
As3 0.00000 -0.00039 -0.00649
As4 0.00000 0.14077 0.11849
Xe1 0.00000 0.00000 0.00000
Xe2 0.00000 0.00000 -0.00009
Xe3 0.00000 0.00000 0.00045
Xe4 0.00000 0.00007 0.00168

O14 moved by 0.00000 0.00000 -0.01500
O1 0.00000 0.01177 -0.01007
O2 0.00000 0.00000 -0.00073
O3 0.00000 0.00001 -0.00449
O4 0.00000 0.00019 -0.00211
O5 0.00014 -0.00008 -0.00209
O6 -0.00014 -0.00008 -0.00209
O7 0.00000 0.00074 -0.00071
O8 0.00080 -0.00052 -0.00200
O9 -0.00080 -0.00052 -0.00200
O10 0.00000 -0.00002 0.00339
O11 0.00000 -0.00004 -0.00371
O12 0.00000 -0.00007 -0.00460
O13 0.00000 -0.02092 -0.00965
O14 0.00000 0.06949 0.15514
O15 -0.00202 0.00539 0.01686
O16 0.00202 0.00539 0.01686
O17 0.00000 0.00008 -0.00154
O18 0.00019 -0.00014 -0.00129
O19 -0.00019 -0.00014 -0.00129
O20 0.00000 0.00000 0.00122
Al1 0.00000 -0.00261 0.00776
Al2 0.00000 -0.00005 0.00300
Al3 0.00000 -0.00016 0.00544
Al4 0.00000 0.07280 -0.05939
As1 0.00000 0.00262 0.00537
As2 0.00000 0.00000 0.00603
As3 0.00000 0.00040 0.00387
As4 0.00000 -0.14347 -0.11620
Xe1 0.00000 0.00000 -0.00002
Xe2 0.00000 0.00000 0.00003
Xe3 0.00000 0.00000 0.00058
Xe4 0.00000 -0.00007 -0.00181

O17 moved by -0.00750 0.01299 0.00000
O1 0.00000 0.00000 0.00066
O2 0.00015 0.00012 -0.00120
O3 0.00123 0.00866 -0.01925
O4 0.00006 -0.00166 -0.00012
O5 -0.00261 0.00117 -0.00028
O6 0.00297 0.00130 -0.00022
O7 0.00000 0.00097 0.00082
O8 0.00087 -0.00050 0.00081
O9 -0.00087 -0.00050 0.00081
O10 0.00000 0.00000 0.00097
O11 0.00310 0.00683 0.02577
O12 0.00000 0.00000 -0.00134
O13 0.00000 0.00001 0.00016
O14 -0.00007 0.00037 -0.00004
O15 0.00023 -0.00018 -0.00014
O16 -0.00026 -0.00012 -0.00012
O17 0.02395 -0.64059 -0.06744
O18 -0.05240 0.07316 0.00648
O19 0.03862 0.03799 0.00282
O20 -0.00135 0.00003 0.00162
Al1 0.00000 0.00005 -0.00003
Al2 0.00028 0.00173 -0.01293
Al3 0.00060 0.15301 -0.06999
Al4 0.00000 0.00003 -0.00126
As1 0.00000 0.00000 -0.00211
As2 -0.00005 0.00120 0.01038
As3 -0.01339 0.35704 0.12457
As4 0.00004 -0.00015 -0.00003
Xe1 0.00000 0.00000 -0.00001
Xe2 0.00000 0.00000 -0.00004
Xe3 0.00000 0.00000 0.00051
Xe4 -0.00112 0.00004 -0.00005

O17 moved by 0.00750 -0.01299 0.00000
O1 0.00000 0.00002 0.00011
O2 -0.00016 -0.00012 -0.00036
O3 -0.00133 -0.00857 0.01842
O4 -0.00006 0.00232 -0.00048
O5 0.00312 -0.00146 -0.00030
O6 -0.00348 -0.00159 -0.00034
O7 0.00000 0.00094 0.00058
O8 0.00085 -0.00049 0.00056
O9 -0.00085 -0.00049 0.00056
O10 0.00000 0.00000 0.00099
O11 -0.00292 -0.00691 -0.02472
O12 0.00000 0.00000 -0.00133
O13 0.00000 -0.00003 -0.00036
O14 0.00007 0.00040 -0.00045
O15 0.00037 -0.00016 -0.00031
O16 -0.00035 -0.00022 -0.00034
O17 -0.02488 0.62696 0.05066
O18 0.05231 -0.07229 -0.00554
O19 -0.03892 -0.03812 -0.00188
O20 0.00136 -0.00003 0.00070
Al1 0.00000 0.00004 0.00052
Al2 -0.00026 -0.00185 0.01061
Al3 -0.00208 -0.16754 0.07814
Al4 0.00000 -0.00012 -0.00090
As1 0.00000 0.00001 -0.00141
As2 0.00003 -0.00119 -0.00868
As3 0.01609 -0.32958 -0.11600
As4 -0.00004 0.00014 0.00094
Xe1 0.00000 0.00000 -0.00001
Xe2 0.00000 0.00000 -0.00003
Xe3 0.00000 0.00000 0.00052
Xe4 0.00113 -0.00004 -0.00012

O17 moved by 0.00000 0.00000 0.01500
O1 0.00000 -0.00001 0.00444
O2 0.00000 0.00002 -0.00319
O3 0.00000 -0.01177 0.01001
O4 0.00000 0.00053 0.00112
O5 0.00031 -0.00011 0.00241
O6 -0.00031 -0.00011 0.00241
O7 0.00000 0.00110 0.00251
O8 0.00098 -0.00057 0.00249
O9 -0.00098 -0.00057 0.00249
O10 0.00000 0.00000 0.00093
O11 0.00000 0.02091 0.00990
O12 0.00000 0.00000 -0.00139
O13 0.00000 0.00004 0.00396
O14 0.00000 0.00062 0.00175
O15 0.00041 -0.00021 0.00149
O16 -0.00041 -0.00021 0.00149
O17 0.00000 -0.06879 -0.15495
O18 0.00262 -0.00573 -0.01666
O19 -0.00262 -0.00573 -0.01666
O20 0.00000 0.00007 0.00443
Al1 0.00000 0.00005 -0.00397
Al2 0.00000 0.00261 -0.00868
Al3 0.00000 -0.07281 0.05947
Al4 0.00000 0.00016 -0.00535
As1 0.00000 0.00000 -0.00692
As2 0.00000 -0.00262 -0.00632
As3 0.00000 0.14346 0.11532
As4 0.00000 -0.00040 -0.00474
Xe1 0.00000 0.00000 0.00000
Xe2 0.00000 0.00000 -0.00010
Xe3 0.00000 0.00000 0.00046
Xe4 0.00000 0.00007 0.00163

O17 moved by 0.00000 0.00000 -0.01500
O1 0.00000 0.00003 -0.00364
O2 0.00000 -0.00002 0.00163
O3 0.00000 0.01144 -0.01068
O4 0.00000 0.00012 -0.00172
O5 0.00019 -0.00017 -0.00294
O6 -0.00019 -0.00017 -0.00294
O7 0.00000 0.00081 -0.00109
O8 0.00073 -0.00042 -0.00111
O9 -0.00073 -0.00042 -0.00111
O10 0.00000 0.00000 0.00103
O11 0.00000 -0.02009 -0.00850
O12 0.00000 0.00000 -0.00128
O13 0.00000 -0.00006 -0.00414
O14 0.00000 0.00015 -0.00222
O15 0.00019 -0.00014 -0.00193
O16 -0.00019 -0.00014 -0.00193
O17 0.00000 0.06738 0.15762
O18 -0.00209 0.00543 0.01740
O19 0.00209 0.00543 0.01740
O20 0.00000 -0.00007 -0.00210
Al1 0.00000 0.00004 0.00443
Al2 0.00000 -0.00266 0.00625
Al3 0.00000 0.07167 -0.05813
Al4 0.00000 -0.00026 0.00316
As1 0.00000 0.00001 0.00337
As2 0.00000 0.00257 0.00799
As3 0.00000 -0.14077 -0.11936
As4 0.00000 0.00039 0.00561
Xe1 0.00000 0.00000 -0.00002
Xe2 0.00000 0.00000 0.00003
Xe3 0.00000 0.00000 0.00058
Xe4 0.00000 -0.00007 -0.00186

O20 moved by 0.00327 0.00000 0.01464
O1 0.00000 0.00001 0.00030
O2 -0.00277 0.00000 1.13906
O3 0.00039 -0.00001 -0.00286
O4 -0.00008 -0.00016 -0.00261
O5 -0.00016 0.00005 -0.00258
O6 0.00017 0.00014 -0.00259
O7 0.00000 0.00095 0.00066
O8 0.00086 -0.00050 0.00065
O9 -0.00086 -0.00050 0.00065
O10 0.00000 0.00000 0.00098
O11 0.00042 0.00001 0.00552
O12 0.00000 0.00000 -0.00133
O13 0.00000 -0.00001 -0.00018
O14 0.00000 0.00038 -0.00028
O15 0.00029 -0.00017 -0.00026
O16 -0.00029 -0.00017 -0.00026
O17 0.00060 0.00083 0.00358
O18 0.00091 -0.00018 0.00357
O19 -0.00060 -0.00069 0.00355
O20 0.00068 0.00000 -1.14349
Al1 0.00000 0.00005 0.00034
Al2 0.00026 -0.00004 0.00717
Al3 -0.00011 0.00005 -0.00738
Al4 0.00000 -0.00005 -0.00101
As1 0.00000 0.00001 -0.00164
As2 0.00026 -0.00001 0.01518
As3 0.00004 0.00001 -0.01588
As4 0.00000 -0.00001 0.00054
Xe1 0.00000 0.00000 -0.00001
Xe2 0.00000 0.00000 0.00015
Xe3 0.00000 0.00000 0.00052
Xe4 0.00000 0.00000 -0.00017

O20 moved by -0.00327 0.00000 -0.01464
O1 0.00000 0.00001 0.00051
O2 -0.00305 0.00000 -1.03209
O3 -0.00040 -0.00001 0.00201
O4 0.00006 0.00082 0.00205
O5 0.00067 -0.00035 0.00207
O6 -0.00068 -0.00043 0.00208
O7 0.00000 0.00096 0.00076
O8 0.00086 -0.00050 0.00074
O9 -0.00086 -0.00050 0.00074
O10 0.00000 0.00000 0.00100
O11 -0.00043 0.00001 -0.00485
O12 0.00000 0.00000 -0.00136
O13 0.00000 -0.00001 0.00002
O14 0.00000 0.00039 -0.00019
O15 0.00031 -0.00018 -0.00017
O16 -0.00031 -0.00018 -0.00017
O17 -0.00059 -0.00020 -0.00282
O18 -0.00030 -0.00017 -0.00285
O19 -0.00001 0.00033 -0.00283
O20 0.00518 0.00000 1.03715
Al1 0.00000 0.00005 0.00011
Al2 -0.00022 -0.00004 -0.00953
Al3 0.00007 0.00005 0.00996
Al4 0.00000 -0.00005 -0.00119
As1 0.00000 0.00001 -0.00192
As2 -0.00022 -0.00001 -0.01352
As3 -0.00009 0.00001 0.01356
As4 0.00000 -0.00001 0.00032
Xe1 0.00000 0.00000 -0.00002
Xe2 0.00000 0.00000 -0.00024
Xe3 0.00000 0.00000 0.00052
Xe4 0.00000 0.00000 0.00015

Al1 moved by 0.00327 0.00000 0.01464
O1 -0.00392 0.00001 0.06957
O2 0.00000 0.00000 -0.00067
O3 0.00000 -0.00001 -0.00959
O4 0.00000 0.00002 -0.00439
O5 -0.00001 0.00001 -0.00437
O6 0.00001 0.00001 -0.00437
O7 -0.00041 -0.08217 0.05863
O8 -0.04194 0.02394 0.04507
O9 0.09968 0.05776 0.07184
O10 -0.00009 0.00000 -0.00779
O11 0.00000 0.00001 -0.00880
O12 0.00024 0.00000 0.00713
O13 0.00206 -0.00001 0.25376
O14 -0.00012 -0.01287 -0.00752
O15 -0.01087 0.00621 -0.00701
O16 0.01148 0.00670 -0.00800
O17 0.00000 0.00000 -0.00363
O18 0.00003 -0.00002 -0.00365
O19 -0.00003 -0.00002 -0.00365
O20 0.00000 0.00000 0.00127
Al1 -0.08616 0.00052 -0.43614
Al2 0.00000 -0.00005 0.00828
Al3 0.00000 0.00005 0.01064
Al4 -0.00034 -0.00005 -0.02745
As1 0.02918 -0.00003 -0.07842
As2 0.00000 -0.00001 0.01256
As3 0.00000 0.00001 0.01037
As4 0.00114 -0.00001 0.06458
Xe1 0.00000 0.00000 -0.00005
Xe2 0.00000 0.00000 0.00010
Xe3 0.00006 0.00000 0.00136
Xe4 0.00000 0.00000 0.00020

Al1 moved by -0.00327 0.00000 -0.01464
O1 0.00392 0.00001 -0.06852
O2 0.00000 0.00000 -0.00088
O3 0.00000 -0.00001 0.00875
O4 0.00000 0.00064 0.00381
O5 0.00052 -0.00030 0.00383
O6 -0.00052 -0.00030 0.00383
O7 0.00071 0.08456 -0.05619
O8 0.04218 -0.02398 -0.04243
O9 -0.10501 -0.06107 -0.07028
O10 0.00009 0.00000 0.00942
O11 0.00000 0.00001 0.00955
O12 -0.00023 0.00000 -0.00957
O13 -0.00280 -0.00001 -0.23033
O14 0.00012 0.01366 0.00707
O15 0.01149 -0.00657 0.00659
O16 -0.01211 -0.00706 0.00760
O17 0.00000 0.00063 0.00455
O18 0.00057 -0.00033 0.00453
O19 -0.00057 -0.00033 0.00453
O20 0.00000 0.00000 0.00105
Al1 0.09198 0.00053 0.40964
Al2 0.00000 -0.00005 -0.01069
Al3 0.00000 0.00005 -0.00834
Al4 0.00036 -0.00005 0.02535
As1 -0.02941 -0.00003 0.07462
As2 0.00000 -0.00001 -0.01094
As3 0.00000 0.00001 -0.01307
As4 -0.00122 -0.00001 -0.06295
Xe1 0.00000 0.00000 0.00003
Xe2 0.00000 0.00000 -0.00016
Xe3 -0.00006 0.00000 -0.00032
Xe4 0.00000 0.00000 -0.00038

Al2 moved by 0.00327 0.00000 0.01464
O1 0.00000 0.00001 -0.00876
O2 -0.00009 0.00000 -0.00923
O3 -0.00392 -0.00001 0.06852
O4 -0.00071 -0.08323 0.05660
O5 -0.04103 0.02332 0.04285
O6 0.10385 0.06041 0.07069
O7 0.00000 0.00063 -0.00338
O8 0.00057 -0.00033 -0.00340
O9 -0.00057 -0.00033 -0.00340
O10 0.00000 0.00000 0.00107
O11 0.00280 0.00001 0.23049
O12 0.00000 0.00000 -0.00123
O13 0.00000 -0.00001 -0.00925
O14 0.00000 0.00007 -0.00432
O15 0.00003 -0.00002 -0.00430
O16 -0.00003 -0.00002 -0.00430
O17 -0.00012 -0.01297 -0.00685
O18 -0.01089 0.00622 -0.00636
O19 0.01151 0.00672 -0.00737
O20 0.00023 0.00000 0.00939
Al1 0.00000 0.00005 0.00974
Al2 -0.09198 -0.00053 -0.41076
Al3 -0.00036 0.00005 -0.02531
Al4 0.00000 -0.00005 0.00838
As1 0.00000 0.00001 0.00990
As2 0.02941 0.00003 -0.07555
As3 0.00122 0.00001 0.06201
As4 0.00000 -0.00001 0.01213
Xe1 0.00000 0.00000 -0.00007
Xe2 0.00008 0.00000 0.00083
Xe3 0.00000 0.00000 0.00064
Xe4 0.00000 0.00000 0.00020

Al2 moved by -0.00327 0.00000 -0.01464
O1 0.00000 0.00001 0.00950
O2 0.00009 0.00000 0.00800
O3 0.00392 -0.00001 -0.06967
O4 0.00042 0.08341 -0.05824
O5 0.04301 -0.02456 -0.04468
O6 -0.10075 -0.05837 -0.07144
O7 0.00000 0.00128 0.00477
O8 0.00114 -0.00066 0.00475
O9 -0.00114 -0.00066 0.00475
O10 0.00000 0.00000 0.00088
O11 -0.00206 0.00001 -0.25347
O12 0.00000 0.00000 -0.00144
O13 0.00000 -0.00001 0.00901
O14 0.00000 0.00069 0.00382
O15 0.00057 -0.00033 0.00384
O16 -0.00057 -0.00033 0.00384
O17 0.00012 0.01356 0.00771
O18 0.01146 -0.00655 0.00720
O19 -0.01208 -0.00704 0.00818
O20 -0.00024 0.00000 -0.00730
Al1 0.00000 0.00005 -0.00922
Al2 0.08616 -0.00052 0.43524
Al3 0.00034 0.00005 0.02758
Al4 0.00000 -0.00005 -0.01051
As1 0.00000 0.00001 -0.01337
As2 -0.02918 0.00003 0.07750
As3 -0.00114 0.00001 -0.06540
As4 0.00000 -0.00001 -0.01119
Xe1 0.00000 0.00000 0.00004
Xe2 -0.00008 0.00000 -0.00089
Xe3 0.00000 0.00000 0.00039
Xe4 0.00000 0.00000 -0.00038

Al3 moved by 0.00327 0.00000 0.01464
O1 0.00000 0.00001 -0.00877
O2 0.00025 0.00000 0.00775
O3 0.00206 -0.00001 0.25338
O4 -0.00012 -0.01290 -0.00758
O5 -0.01090 0.00623 -0.00706
O6 0.01151 0.00671 -0.00805
O7 0.00000 0.00063 -0.00336
O8 0.00057 -0.00033 -0.00338
O9 -0.00057 -0.00033 -0.00338
O10 0.00000 0.00000 0.00109
O11 -0.00392 0.00001 0.06952
O12 0.00000 0.00000 -0.00122
O13 0.00001 -0.00001 -0.00923
O14 0.00000 0.00018 -0.00439
O15 0.00014 -0.00008 -0.00433
O16 -0.00011 -0.00006 -0.00441
O17 -0.00042 -0.08282 0.05834
O18 -0.04249 0.02425 0.04478
O19 0.10024 0.05809 0.07154
O20 -0.00009 0.00000 -0.00766
Al1 0.00000 0.00005 0.00971
Al2 -0.00034 -0.00005 -0.02760
Al3 -0.08615 0.00052 -0.43532
Al4 0.00005 -0.00005 0.00824
As1 0.00000 0.00001 0.00987
As2 0.00114 -0.00001 0.06498
As3 0.02916 -0.00003 -0.07794
As4 -0.00009 -0.00001 0.01246
Xe1 0.00000 0.00000 -0.00004
Xe2 0.00000 0.00000 0.00012
Xe3 0.00000 0.00000 0.00065
Xe4 0.00008 0.00000 0.00093

Al3 moved by -0.00327 0.00000 -0.01464
O1 0.00000 0.00001 0.00959
O2 -0.00023 0.00000 -0.00908
O3 -0.00279 -0.00001 -0.23067
O4 0.00012 0.01359 0.00701
O5 0.01143 -0.00653 0.00652
O6 -0.01205 -0.00703 0.00753
O7 0.00000 0.00129 0.00479
O8 0.00114 -0.00066 0.00477
O9 -0.00114 -0.00066 0.00477
O10 0.00000 0.00000 0.00085
O11 0.00392 0.00001 -0.06854
O12 0.00000 0.00000 -0.00143
O13 -0.00001 -0.00001 0.00907
O14 0.00000 0.00059 0.00393
O15 0.00046 -0.00027 0.00391
O16 -0.00049 -0.00028 0.00399
O17 0.00072 0.08392 -0.05641
O18 0.04161 -0.02365 -0.04265
O19 -0.10445 -0.06076 -0.07050
O20 0.00009 0.00000 0.00965
Al1 0.00000 0.00005 -0.00927
Al2 0.00036 -0.00005 0.02529
Al3 0.09198 0.00053 0.41064
Al4 -0.00005 -0.00005 -0.01045
As1 0.00000 0.00001 -0.01345
As2 -0.00122 -0.00001 -0.06256
As3 -0.02939 -0.00003 0.07501
As4 0.00009 -0.00001 -0.01163
Xe1 0.00000 0.00000 0.00001
Xe2 0.00000 0.00000 -0.00018
Xe3 0.00000 0.00000 0.00038
Xe4 -0.00008 0.00000 -0.00112

Al4 moved by 0.00327 0.00000 0.01464
O1 0.00280 0.00001 0.23061
O2 0.00000 0.00000 -0.00065
O3 0.00000 -0.00001 -0.00964
O4 0.00000 0.00002 -0.00439
O5 -0.00001 0.00001 -0.00437
O6 0.00001 0.00001 -0.00437
O7 -0.00012 -0.01233 -0.00660
O8 -0.01034 0.00590 -0.00611
O9 0.01096 0.00640 -0.00712
O10 0.00023 0.00000 0.00927
O11 0.00001 0.00001 -0.00883
O12 -0.00009 0.00000 -0.00981
O13 -0.00392 -0.00001 0.06880
O14 -0.00071 -0.08322 0.05662
O15 -0.04101 0.02330 0.04286
O16 0.10385 0.06041 0.07070
O17 0.00000 0.00011 -0.00372
O18 0.00014 -0.00008 -0.00370
O19 -0.00011 -0.00006 -0.00378
O20 0.00000 0.00000 0.00126
Al1 -0.00036 0.00005 -0.02619
Al2 0.00000 -0.00005 0.00829
Al3 0.00005 0.00005 0.01053
Al4 -0.09197 -0.00053 -0.41051
As1 0.00122 0.00001 0.06157
As2 0.00000 -0.00001 0.01259
As3 -0.00009 0.00001 0.01076
As4 0.02939 0.00003 -0.07590
Xe1 0.00000 0.00000 -0.00003
Xe2 0.00000 0.00000 0.00011
Xe3 0.00000 0.00000 0.00066
Xe4 0.00008 0.00000 0.00094

Al4 moved by -0.00327 0.00000 -0.01464
O1 -0.00206 0.00001 -0.25350
O2 0.00000 0.00000 -0.00090
O3 0.00000 -0.00001 0.00871
O4 0.00000 0.00063 0.00377
O5 0.00052 -0.00030 0.00379
O6 -0.00052 -0.00030 0.00379
O7 0.00012 0.01421 0.00797
O8 0.01203 -0.00688 0.00746
O9 -0.01264 -0.00737 0.00845
O10 -0.00025 0.00000 -0.00755
O11 -0.00001 0.00001 0.00949
O12 0.00009 0.00000 0.00748
O13 0.00392 -0.00001 -0.06928
O14 0.00042 0.08351 -0.05813
O15 0.04310 -0.02460 -0.04458
O16 -0.10084 -0.05843 -0.07134
O17 0.00000 0.00051 0.00460
O18 0.00046 -0.00027 0.00454
O19 -0.00049 -0.00028 0.00462
O20 0.00000 0.00000 0.00105
Al1 0.00034 0.00005 0.02660
Al2 0.00000 -0.00005 -0.01061
Al3 -0.00005 0.00005 -0.00815
Al4 0.08615 -0.00052 0.43526
As1 -0.00114 0.00001 -0.06584
As2 0.00000 -0.00001 -0.01085
As3 0.00009 0.00001 -0.01334
As4 -0.02916 0.00003 0.07707
Xe1 0.00000 0.00000 0.00000
Xe2 0.00000 0.00000 -0.00017
Xe3 0.00000 0.00000 0.00037
Xe4 -0.00008 0.00000 -0.00112

As1 moved by 0.00327 0.00000 0.01464
O1 0.00819 0.00002 0.49575
O2 0.00000 0.00000 -0.00065
O3 0.00000 -0.00001 -0.01166
O4 0.00000 -0.00005 -0.00531
O5 -0.00007 0.00004 -0.00529
O6 0.00007 0.00004 -0.00529
O7 0.00672 0.13512 0.11584
O8 0.18046 -0.10024 0.14184
O9 -0.05243 -0.03408 0.08921
O10 0.00006 0.00000 -0.01397
O11 0.00000 0.00001 -0.01087
O12 0.00025 0.00000 0.01322
O13 -0.00330 -0.00002 0.05319
O14 0.00002 0.01113 -0.00718
O15 0.00983 -0.00566 -0.00764
O16 -0.00938 -0.00543 -0.00667
O17 0.00000 -0.00008 -0.00455
O18 -0.00004 0.00002 -0.00457
O19 0.00004 0.00002 -0.00457
O20 0.00000 0.00000 0.00128
Al1 0.02920 0.00008 -0.07616
Al2 0.00000 -0.00005 0.01042
Al3 0.00000 0.00005 0.01279
Al4 0.00113 -0.00005 0.06291
As1 -0.17017 -0.00087 -0.84754
As2 0.00000 -0.00001 0.01521
As3 0.00000 0.00001 0.01298
As4 -0.00069 -0.00001 -0.01490
Xe1 -0.00001 0.00000 -0.00009
Xe2 0.00000 0.00000 0.00013
Xe3 0.00014 0.00000 0.00165
Xe4 0.00000 0.00000 0.00028

As1 moved by -0.00327 0.00000 -0.01464
O1 -0.00960 0.00001 -0.45093
O2 0.00000 0.00000 -0.00090
O3 0.00000 -0.00001 0.01084
O4 0.00000 0.00071 0.00474
O5 0.00058 -0.00033 0.00476
O6 -0.00058 -0.00033 0.00476
O7 -0.00625 -0.13543 -0.11331
O8 -0.18688 0.10436 -0.14104
O9 0.04891 0.03193 -0.08623
O10 -0.00006 0.00000 0.01531
O11 0.00000 0.00001 0.01164
O12 -0.00024 0.00000 -0.01546
O13 0.00328 -0.00002 -0.05332
O14 -0.00001 -0.01035 0.00673
O15 -0.00923 0.00532 0.00725
O16 0.00875 0.00506 0.00625
O17 0.00000 0.00071 0.00548
O18 0.00064 -0.00037 0.00546
O19 -0.00064 -0.00037 0.00546
O20 0.00000 0.00000 0.00102
Al1 -0.02939 0.00008 0.07688
Al2 0.00000 -0.00005 -0.01285
Al3 0.00000 0.00005 -0.01052
Al4 -0.00123 -0.00005 -0.06450
As1 0.18133 -0.00093 0.79695
As2 0.00000 -0.00001 -0.01361
As3 0.00000 0.00001 -0.01571
As4 0.00074 -0.00001 0.01584
Xe1 0.00001 0.00000 0.00006
Xe2 0.00000 0.00000 -0.00019
Xe3 -0.00014 0.00000 -0.00061
Xe4 0.00000 0.00000 -0.00046

As2 moved by 0.00327 0.00000 0.01464
O1 0.00000 0.00001 -0.01096
O2 0.00006 0.00000 -0.01513
O3 0.00960 -0.00001 0.45088
O4 0.00625 0.13680 0.11369
O5 0.18809 -0.10506 0.14143
O6 -0.05007 -0.03260 0.08660
O7 0.00000 0.00055 -0.00436
O8 0.00050 -0.00029 -0.00438
O9 -0.00050 -0.00029 -0.00438
O10 0.00000 0.00000 0.00109
O11 -0.00328 0.00002 0.05352
O12 0.00000 0.00000 -0.00120
O13 0.00000 -0.00001 -0.01144
O14 0.00000 -0.00001 -0.00530
O15 -0.00004 0.00002 -0.00528
O16 0.00004 0.00002 -0.00528
O17 0.00001 0.01104 -0.00655
O18 0.00983 -0.00567 -0.00707
O19 -0.00935 -0.00541 -0.00607
O20 0.00024 0.00000 0.01529
Al1 0.00000 0.00005 0.01202
Al2 0.02939 -0.00008 -0.07783
Al3 0.00123 0.00005 0.06464
Al4 0.00000 -0.00005 0.01067
As1 0.00000 0.00001 0.01269
As2 -0.18137 0.00093 -0.79779
As3 -0.00074 0.00001 -0.01665
As4 0.00000 -0.00001 0.01491
Xe1 0.00000 0.00000 -0.00007
Xe2 0.00012 0.00000 0.00106
Xe3 0.00000 0.00000 0.00067
Xe4 0.00000 0.00000 0.00028

As2 moved by -0.00327 0.00000 -0.01464
O1 0.00000 0.00001 0.01167
O2 -0.00006 0.00000 0.01418
O3 -0.00819 -0.00002 -0.49581
O4 -0.00671 -0.13392 -0.11541
O5 -0.17945 0.09966 -0.14142
O6 0.05137 0.03346 -0.08878
O7 0.00000 0.00136 0.00573
O8 0.00121 -0.00070 0.00571
O9 -0.00121 -0.00070 0.00571
O10 0.00000 0.00000 0.00086
O11 0.00330 0.00002 -0.05289
O12 0.00000 0.00000 -0.00145
O13 0.00000 -0.00001 0.01117
O14 0.00000 0.00078 0.00478
O15 0.00064 -0.00037 0.00480
O16 -0.00064 -0.00037 0.00480
O17 -0.00002 -0.01043 0.00741
O18 -0.00923 0.00531 0.00787
O19 0.00878 0.00508 0.00691
O20 -0.00025 0.00000 -0.01339
Al1 0.00000 0.00005 -0.01147
Al2 -0.02920 -0.00008 0.07522
Al3 -0.00113 0.00005 -0.06289
Al4 0.00000 -0.00005 -0.01277
As1 0.00000 0.00001 -0.01613
As2 0.17020 0.00087 0.84655
As3 0.00069 0.00001 0.01395
As4 0.00000 -0.00001 -0.01393
Xe1 0.00000 0.00000 0.00004
Xe2 -0.00012 0.00000 -0.00113
Xe3 0.00000 0.00000 0.00036
Xe4 0.00000 0.00000 -0.00046

As3 moved by 0.00327 0.00000 0.01464
O1 0.00001 0.00001 -0.01085
O2 0.00025 0.00000 0.01385
O3 -0.00330 -0.00002 0.05281
O4 0.00002 0.01108 -0.00725
O5 0.00979 -0.00564 -0.00771
O6 -0.00935 -0.00541 -0.00675
O7 0.00000 0.00056 -0.00431
O8 0.00051 -0.00030 -0.00432
O9 -0.00051 -0.00030 -0.00433
O10 0.00000 0.00000 0.00112
O11 0.00818 0.00002 0.49579
O12 0.00000 0.00000 -0.00119
O13 -0.00002 -0.00001 -0.01141
O14 -0.00002 -0.00016 -0.00528
O15 -0.00020 0.00011 -0.00534
O16 0.00014 0.00009 -0.00519
O17 0.00670 0.13455 0.11551
O18 0.17997 -0.09997 0.14151
O19 -0.05193 -0.03378 0.08889
O20 0.00006 0.00000 -0.01387
Al1 0.00000 0.00005 0.01193
Al2 0.00113 -0.00005 0.06282
Al3 0.02918 0.00008 -0.07519
Al4 -0.00009 -0.00005 0.01093
As1 0.00000 0.00001 0.01254
As2 -0.00069 -0.00001 -0.01443
As3 -0.17014 -0.00087 -0.84712
As4 0.00017 -0.00001 0.01454
Xe1 0.00000 0.00000 -0.00004
Xe2 0.00000 0.00000 0.00016
Xe3 0.00000 0.00000 0.00068
Xe4 0.00014 0.00000 0.00125

As3 moved by -0.00327 0.00000 -0.01464
O1 -0.00001 0.00001 0.01170
O2 -0.00024 0.00000 -0.01500
O3 0.00328 -0.00002 -0.05361
O4 -0.00001 -0.01042 0.00669
O5 -0.00929 0.00535 0.00720
O6 0.00881 0.00510 0.00621
O7 0.00000 0.00136 0.00574
O8 0.00121 -0.00070 0.00572
O9 -0.00121 -0.00070 0.00572
O10 0.00000 0.00000 0.00084
O11 -0.00959 0.00001 -0.45105
O12 0.00000 0.00000 -0.00144
O13 0.00002 -0.00001 0.01128
O14 0.00002 0.00093 0.00483
O15 0.00081 -0.00046 0.00493
O16 -0.00074 -0.00044 0.00478
O17 -0.00623 -0.13615 -0.11350
O18 -0.18751 0.10474 -0.14122
O19 0.04953 0.03227 -0.08641
O20 -0.00006 0.00000 0.01555
Al1 0.00000 0.00005 -0.01152
Al2 -0.00123 -0.00005 -0.06460
Al3 -0.02937 0.00008 0.07776
Al4 0.00009 -0.00005 -0.01317
As1 0.00000 0.00001 -0.01615
As2 0.00074 -0.00001 0.01616
As3 0.18131 -0.00093 0.79740
As4 -0.00018 -0.00001 -0.01373
Xe1 0.00000 0.00000 0.00001
Xe2 0.00000 0.00000 -0.00023
Xe3 0.00000 0.00000 0.00035
Xe4 -0.00014 0.00000 -0.00143

As4 moved by 0.00327 0.00000 0.01464
O1 -0.00328 0.00002 0.05356
O2 0.00000 0.00000 -0.00064
O3 0.00001 -0.00001 -0.01174
O4 0.00000 -0.00004 -0.00534
O5 -0.00007 0.00004 -0.00532
O6 0.00007 0.00004 -0.00533
O7 0.00001 0.01167 -0.00628
O8 0.01037 -0.00598 -0.00679
O9 -0.00990 -0.00572 -0.00580
O10 0.00024 0.00000 0.01519
O11 -0.00002 0.00001 -0.01103
O12 0.00006 0.00000 -0.01571
O13 0.00959 -0.00001 0.45131
O14 0.00623 0.13685 0.11370
O15 0.18812 -0.10509 0.14143
O16 -0.05013 -0.03262 0.08662
O17 -0.00002 -0.00024 -0.00463
O18 -0.00021 0.00011 -0.00472
O19 0.00014 0.00009 -0.00457
O20 0.00000 0.00000 0.00127
Al1 0.00123 0.00005 0.06372
Al2 0.00000 -0.00005 0.01051
Al3 -0.00009 0.00005 0.01326
Al4 0.02937 -0.00008 -0.07768
As1 -0.00074 0.00001 -0.01716
As2 0.00000 -0.00001 0.01531
As3 0.00018 0.00001 0.01286
As4 -0.18132 0.00093 -0.79828
Xe1 0.00000 0.00000 -0.00004
Xe2 0.00000 0.00000 0.00014
Xe3 0.00000 0.00000 0.00071
Xe4 0.00014 0.00000 0.00125

As4 moved by -0.00327 0.00000 -0.01464
O1 0.00330 0.00002 -0.05285
O2 0.00000 0.00000 -0.00093
O3 -0.00001 -0.00001 0.01079
O4 0.00000 0.00070 0.00472
O5 0.00057 -0.00033 0.00473
O6 -0.00057 -0.00033 0.00474
O7 -0.00002 -0.00977 0.00765
O8 -0.00865 0.00498 0.00811
O9 0.00821 0.00475 0.00715
O10 -0.00025 0.00000 -0.01364
O11 0.00002 0.00001 0.01166
O12 -0.00006 0.00000 0.01368
O13 -0.00818 -0.00002 -0.49556
O14 -0.00670 -0.13387 -0.11531
O15 -0.17938 0.09963 -0.14131
O16 0.05133 0.03343 -0.08868
O17 0.00002 0.00085 0.00549
O18 0.00080 -0.00045 0.00554
O19 -0.00074 -0.00044 0.00539
O20 0.00000 0.00000 0.00102
Al1 -0.00113 0.00005 -0.06382
Al2 0.00000 -0.00005 -0.01281
Al3 0.00009 0.00005 -0.01084
Al4 -0.02918 -0.00008 0.07527
As1 0.00069 0.00001 0.01358
As2 0.00000 -0.00001 -0.01354
As3 -0.00017 0.00001 -0.01542
As4 0.17015 0.00087 0.84625
Xe1 0.00000 0.00000 0.00002
Xe2 0.00000 0.00000 -0.00020
Xe3 0.00000 0.00000 0.00033
Xe4 -0.00014 0.00000 -0.00144

Xe1 moved by 0.00327 0.00000 0.01464
O1 0.00000 0.00001 0.00040
O2 0.00000 0.00000 -0.00081
O3 0.00000 -0.00001 -0.00042
O4 0.00001 0.00034 -0.00035
O5 0.00027 -0.00015 -0.00033
O6 -0.00027 -0.00016 -0.00033
O7 0.00001 0.00093 0.00067
O8 0.00083 -0.00048 0.00065
O9 -0.00083 -0.00049 0.00065
O10 0.00000 0.00000 0.00097
O11 0.00000 0.00001 0.00036
O12 0.00000 0.00000 -0.00133
O13 0.00000 -0.00001 -0.00008
O14 0.00000 0.00038 -0.00023
O15 0.00030 -0.00017 -0.00022
O16 -0.00030 -0.00017 -0.00022
O17 0.00000 0.00031 0.00046
O18 0.00030 -0.00017 0.00044
O19 -0.00030 -0.00017 0.00044
O20 0.00000 0.00000 0.00117
Al1 0.00000 0.00005 0.00020
Al2 0.00000 -0.00005 -0.00124
Al3 0.00000 0.00005 0.00115
Al4 0.00000 -0.00005 -0.00111
As1 -0.00001 0.00001 -0.00183
As2 0.00000 -0.00001 0.00078
As3 0.00000 0.00001 -0.00135
As4 0.00000 -0.00001 0.00042
Xe1 -0.00103 0.00000 -0.00696
Xe2 0.00049 0.00000 0.00365
Xe3 0.00053 0.00000 0.00429
Xe4 0.00000 0.00000 -0.00010

Xe1 moved by -0.00327 0.00000 -0.01464
O1 0.00000 0.00001 0.00038
O2 0.00000 0.00000 -0.00078
O3 0.00000 -0.00001 -0.00045
O4 -0.00001 0.00032 -0.00025
O5 0.00024 -0.00014 -0.00023
O6 -0.00024 -0.00013 -0.00023
O7 -0.00001 0.00098 0.00075
O8 0.00088 -0.00051 0.00073
O9 -0.00088 -0.00050 0.00073
O10 0.00000 0.00000 0.00100
O11 0.00000 0.00001 0.00034
O12 0.00000 0.00000 -0.00135
O13 0.00000 -0.00001 -0.00011
O14 0.00000 0.00038 -0.00025
O15 0.00030 -0.00017 -0.00024
O16 -0.00030 -0.00017 -0.00024
O17 0.00000 0.00031 0.00044
O18 0.00030 -0.00017 0.00042
O19 -0.00030 -0.00017 0.00042
O20 0.00000 0.00000 0.00115
Al1 0.00000 0.00005 0.00028
Al2 0.00000 -0.00005 -0.00113
Al3 0.00000 0.00005 0.00119
Al4 0.00000 -0.00005 -0.00106
As1 0.00001 0.00001 -0.00169
As2 0.00000 -0.00001 0.00089
As3 0.00000 0.00001 -0.00130
As4 0.00000 -0.00001 0.00048
Xe1 0.00103 0.00000 0.00693
Xe2 -0.00053 0.00000 -0.00382
Xe3 -0.00049 0.00000 -0.00315
Xe4 0.00000 0.00000 -0.00009

Xe2 moved by 0.00327 0.00000 0.01464
O1 0.00000 0.00001 0.00026
O2 0.00000 0.00000 -0.00103
O3 -0.00002 -0.00001 -0.00055
O4 0.00044 0.00036 0.00132
O5 0.00040 0.00002 0.00136
O6 -0.00016 -0.00035 0.00132
O7 0.00000 0.00095 0.00064
O8 0.00085 -0.00049 0.00063
O9 -0.00085 -0.00049 0.00063
O10 0.00000 0.00000 0.00099
O11 -0.00001 0.00001 0.00013
O12 0.00000 0.00000 -0.00134
O13 0.00000 -0.00001 -0.00023
O14 0.00000 0.00038 -0.00030
O15 0.00030 -0.00017 -0.00028
O16 -0.00030 -0.00017 -0.00028
O17 0.00000 0.00030 0.00039
O18 0.00029 -0.00017 0.00037
O19 -0.00030 -0.00017 0.00037
O20 0.00000 0.00000 0.00135
Al1 0.00000 0.00005 0.00037
Al2 0.00007 -0.00005 -0.00034
Al3 0.00000 0.00005 0.00131
Al4 0.00000 -0.00005 -0.00095
As1 0.00000 0.00001 -0.00160
As2 0.00011 -0.00001 0.00192
As3 0.00000 0.00001 -0.00114
As4 0.00000 -0.00001 0.00061
Xe1 0.00053 0.00000 0.00378
Xe2 -0.00138 0.00000 -0.01026
Xe3 0.00000 0.00000 0.00030
Xe4 0.00000 0.00000 -0.00009

Xe2 moved by -0.00327 0.00000 -0.01464
O1 0.00000 0.00001 0.00052
O2 0.00000 0.00000 -0.00055
O3 0.00002 -0.00001 -0.00033
O4 -0.00048 0.00029 -0.00198
O5 0.00009 -0.00033 -0.00198
O6 -0.00035 0.00007 -0.00194
O7 0.00000 0.00096 0.00077
O8 0.00086 -0.00050 0.00075
O9 -0.00086 -0.00050 0.00075
O10 0.00000 0.00000 0.00098
O11 0.00001 0.00001 0.00058
O12 0.00000 0.00000 -0.00134
O13 0.00000 -0.00001 0.00003
O14 0.00000 0.00039 -0.00018
O15 0.00030 -0.00018 -0.00016
O16 -0.00030 -0.00018 -0.00016
O17 0.00000 0.00032 0.00051
O18 0.00031 -0.00018 0.00049
O19 -0.00031 -0.00018 0.00049
O20 0.00000 0.00000 0.00096
Al1 0.00000 0.00005 0.00011
Al2 -0.00008 -0.00005 -0.00206
Al3 0.00000 0.00005 0.00102
Al4 0.00000 -0.00005 -0.00122
As1 0.00000 0.00001 -0.00193
As2 -0.00012 -0.00001 -0.00028
As3 0.00000 0.00001 -0.00152
As4 0.00000 -0.00001 0.00028
Xe1 -0.00049 0.00000 -0.00370
Xe2 0.00141 0.00000 0.01034
Xe3 0.00000 0.00000 0.00074
Xe4 0.00000 0.00000 -0.00009

Xe3 moved by 0.00327 0.00000 0.01464
O1 -0.00002 0.00001 0.00028
O2 0.00000 0.00000 -0.00079
O3 0.00000 -0.00001 -0.00057
O4 0.00000 0.00032 -0.00036
O5 0.00025 -0.00014 -0.00034
O6 -0.00025 -0.00014 -0.00034
O7 0.00048 0.00100 0.00237
O8 0.00102 -0.00032 0.00236
O9 -0.00077 -0.00072 0.00234
O10 0.00000 0.00000 0.00092
O11 0.00000 0.00001 0.00022
O12 0.00000 0.00000 -0.00113
O13 -0.00001 -0.00001 -0.00033
O14 0.00000 0.00038 -0.00031
O15 0.00029 -0.00017 -0.00029
O16 -0.00030 -0.00017 -0.00029
O17 0.00000 0.00031 0.00039
O18 0.00030 -0.00017 0.00037
O19 -0.00030 -0.00017 0.00037
O20 0.00000 0.00000 0.00116
Al1 0.00007 0.00005 0.00110
Al2 0.00000 -0.00005 -0.00106
Al3 0.00000 0.00005 0.00130
Al4 0.00000 -0.00005 -0.00094
As1 0.00014 0.00001 -0.00061
As2 0.00000 -0.00001 0.00099
As3 0.00000 0.00001 -0.00116
As4 0.00000 -0.00001 0.00064
Xe1 0.00049 0.00000 0.00365
Xe2 0.00000 0.00000 -0.00025
Xe3 -0.00140 0.00000 -0.00966
Xe4 0.00000 0.00000 -0.00010

Xe3 moved by -0.00327 0.00000 -0.01464
O1 0.00002 0.00001 0.00050
O2 0.00000 0.00000 -0.00078
O3 0.00000 -0.00001 -0.00031
O4 0.00000 0.00033 -0.00024
O5 0.00026 -0.00015 -0.00022
O6 -0.00026 -0.00015 -0.00022
O7 -0.00044 0.00091 -0.00090
O8 0.00071 -0.00066 -0.00093
O9 -0.00094 -0.00029 -0.00092
O10 0.00000 0.00000 0.00114
O11 0.00000 0.00001 0.00048
O12 0.00000 0.00000 -0.00153
O13 0.00001 -0.00001 0.00013
O14 0.00000 0.00039 -0.00018
O15 0.00031 -0.00018 -0.00016
O16 -0.00031 -0.00018 -0.00016
O17 0.00000 0.00032 0.00051
O18 0.00030 -0.00018 0.00049
O19 -0.00030 -0.00018 0.00049
O20 0.00000 0.00000 0.00117
Al1 -0.00006 0.00005 -0.00058
Al2 0.00000 -0.00005 -0.00131
Al3 0.00000 0.00005 0.00104
Al4 0.00000 -0.00005 -0.00123
As1 -0.00013 0.00001 -0.00288
As2 0.00000 -0.00001 0.00068
As3 0.00000 0.00001 -0.00149
As4 0.00000 -0.00001 0.00026
Xe1 -0.00053 0.00000 -0.00378
Xe2 0.00000 0.00000 0.00019
Xe3 0.00136 0.00000 0.01062
Xe4 0.00000 0.00000 -0.00009

Xe4 moved by 0.00327 0.00000 0.01464
O1 -0.00001 0.00001 0.00002
O2 0.00000 0.00000 -0.00055
O3 -0.00001 -0.00001 -0.00081
O4 0.00000 0.00032 -0.00042
O5 0.00024 -0.00014 -0.00040
O6 -0.00024 -0.00014 -0.00041
O7 0.00000 0.00094 0.00058
O8 0.00085 -0.00049 0.00056
O9 -0.00085 -0.00049 0.00056
O10 0.00000 0.00000 0.00119
O11 -0.00002 0.00001 0.00011
O12 0.00000 0.00000 -0.00142
O13 -0.00002 -0.00001 -0.00035
O14 0.00047 0.00042 0.00142
O15 0.00046 0.00001 0.00146
O16 -0.00021 -0.00039 0.00143
O17 0.00051 0.00035 0.00218
O18 0.00047 0.00002 0.00217
O19 -0.00020 -0.00041 0.00214
O20 0.00000 0.00000 0.00106
Al1 0.00000 0.00005 0.00053
Al2 0.00000 -0.00005 -0.00090
Al3 0.00008 0.00005 0.00221
Al4 0.00008 -0.00005 -0.00007
As1 0.00000 0.00001 -0.00140
As2 0.00000 -0.00001 0.00121
As3 0.00015 0.00001 0.00004
As4 0.00014 -0.00001 0.00178
Xe1 0.00000 0.00000 -0.00002
Xe2 0.00000 0.00000 -0.00003
Xe3 0.00000 0.00000 0.00051
Xe4 -0.00189 0.00000 -0.01444

Xe4 moved by -0.00327 0.00000 -0.01464
O1 0.00001 0.00001 0.00076
O2 0.00000 0.00000 -0.00100
O3 0.00001 -0.00001 -0.00007
O4 0.00000 0.00034 -0.00018
O5 0.00026 -0.00015 -0.00016
O6 -0.00026 -0.00015 -0.00016
O7 0.00000 0.00097 0.00083
O8 0.00087 -0.00050 0.00081
O9 -0.00087 -0.00050 0.00081
O10 0.00000 0.00000 0.00076
O11 0.00002 0.00001 0.00059
O12 0.00000 0.00000 -0.00113
O13 0.00002 -0.00001 0.00015
O14 -0.00051 0.00034 -0.00198
O15 0.00013 -0.00037 -0.00197
O16 -0.00040 0.00007 -0.00194
O17 -0.00047 0.00027 -0.00122
O18 0.00014 -0.00035 -0.00125
O19 -0.00039 0.00005 -0.00123
O20 0.00000 0.00000 0.00140
Al1 0.00000 0.00005 -0.00005
Al2 0.00000 -0.00005 -0.00147
Al3 -0.00008 0.00005 0.00016
Al4 -0.00008 -0.00005 -0.00212
As1 0.00000 0.00001 -0.00213
As2 0.00000 -0.00001 0.00046
As3 -0.00014 0.00001 -0.00265
As4 -0.00015 -0.00001 -0.00092
Xe1 0.00000 0.00000 -0.00001
Xe2 0.00000 0.00000 -0.00003
Xe3 0.00000 0.00000 0.00052
Xe4 0.00189 0.00000 0.01445
```

### The stretched cell

Its vectors, as rows in Å, are:

```
 5.5387   0.0000   0.0000
-2.7693   4.7966   0.0000
 0.0000   0.0000  25.3293
```

It returned this stress in GPa, positive in tension:

```
0.0739  0.0000  0.0000
0.0000  0.0739  0.0000
0.0000  0.0000  0.0765
```

So its pressure is -0.0742 GPa from the relaxed cell's -0.0006, at a volume +1.20% from it. The largest force left on an atom is 2.5 meV/Å. Its displaced cells returned these forces in eV/Å, with the shifts in Å:

```
at rest
O1 0.00000 0.00000 0.00053
O2 0.00000 0.00000 -0.00247
O3 0.00000 0.00000 -0.00055
O4 0.00000 0.00027 -0.00023
O5 0.00023 -0.00013 -0.00023
O6 -0.00023 -0.00013 -0.00023
O7 0.00000 0.00102 0.00065
O8 0.00088 -0.00051 0.00065
O9 -0.00088 -0.00051 0.00065
O10 0.00000 0.00000 0.00216
O11 0.00000 0.00000 0.00050
O12 0.00000 0.00000 -0.00228
O13 0.00000 0.00000 0.00015
O14 0.00000 0.00028 -0.00018
O15 0.00024 -0.00014 -0.00018
O16 -0.00024 -0.00014 -0.00018
O17 0.00000 0.00042 0.00039
O18 0.00037 -0.00021 0.00039
O19 -0.00037 -0.00021 0.00039
O20 0.00000 0.00000 0.00233
Al1 0.00000 0.00000 0.00051
Al2 0.00000 0.00000 -0.00099
Al3 0.00000 0.00000 0.00089
Al4 0.00000 0.00000 -0.00071
As1 0.00000 0.00000 -0.00201
As2 0.00000 0.00000 0.00110
As3 0.00000 0.00000 -0.00164
As4 0.00000 0.00000 0.00080
Xe1 0.00000 0.00000 -0.00007
Xe2 0.00000 0.00000 -0.00058
Xe3 0.00000 0.00000 0.00047
Xe4 0.00000 0.00000 0.00002

O1 moved by 0.00320 0.00000 0.01465
O1 -0.01050 0.00001 -0.82864
O2 0.00000 0.00000 -0.00255
O3 0.00000 -0.00001 0.00795
O4 0.00000 0.00058 0.00356
O5 0.00047 -0.00027 0.00358
O6 -0.00047 -0.00027 0.00358
O7 -0.00124 0.02903 0.00920
O8 0.02606 -0.01576 0.01281
O9 -0.02429 -0.01330 0.00552
O10 0.00041 0.00000 0.00706
O11 0.00000 0.00001 0.00901
O12 0.00039 0.00000 -0.00451
O13 0.00248 -0.00001 -0.05702
O14 -0.00056 -0.02107 0.00985
O15 -0.01679 0.00937 0.00766
O16 0.01977 0.01174 0.01208
O17 0.00000 0.00070 0.00420
O18 0.00063 -0.00037 0.00418
O19 -0.00064 -0.00037 0.00418
O20 0.00000 0.00000 0.00222
Al1 -0.00377 0.00004 0.06963
Al2 0.00000 -0.00004 -0.00980
Al3 0.00000 0.00004 -0.00795
Al4 0.00193 -0.00005 0.25273
As1 0.00942 0.00000 0.44965
As2 0.00000 -0.00001 -0.00979
As3 0.00001 0.00001 -0.01250
As4 -0.00326 -0.00001 0.05480
Xe1 0.00000 0.00000 -0.00007
Xe2 0.00000 0.00000 -0.00070
Xe3 -0.00002 0.00000 0.00038
Xe4 -0.00001 0.00000 -0.00031

O1 moved by -0.00320 0.00000 -0.01465
O1 0.01002 0.00000 0.85128
O2 0.00000 0.00000 -0.00236
O3 0.00000 -0.00001 -0.00908
O4 0.00000 0.00000 -0.00405
O5 -0.00003 0.00002 -0.00403
O6 0.00003 0.00002 -0.00403
O7 0.00133 -0.02784 -0.00843
O8 -0.02509 0.01526 -0.01240
O9 0.02307 0.01255 -0.00452
O10 -0.00042 0.00000 -0.00322
O11 0.00000 0.00001 -0.00803
O12 -0.00037 0.00000 0.00034
O13 -0.00246 -0.00001 0.05713
O14 0.00053 0.02144 -0.01002
O15 0.01712 -0.00958 -0.00793
O16 -0.01997 -0.01183 -0.01208
O17 0.00000 0.00010 -0.00341
O18 0.00011 -0.00007 -0.00342
O19 -0.00011 -0.00007 -0.00343
O20 0.00000 0.00000 0.00244
Al1 0.00390 0.00004 -0.06932
Al2 0.00000 -0.00004 0.00783
Al3 0.00000 0.00005 0.00974
Al4 -0.00285 -0.00004 -0.23074
As1 -0.00802 0.00000 -0.49719
As2 0.00000 -0.00001 0.01202
As3 -0.00001 0.00001 0.00924
As4 0.00318 -0.00001 -0.05260
Xe1 0.00000 0.00000 -0.00008
Xe2 0.00000 0.00000 -0.00047
Xe3 0.00002 0.00000 0.00058
Xe4 0.00001 0.00000 0.00036

O2 moved by 0.00320 0.00000 0.01465
O1 0.00000 0.00001 0.00042
O2 -0.00506 0.00000 -1.03966
O3 0.00042 -0.00001 0.00460
O4 0.00057 0.00080 0.00298
O5 0.00081 -0.00014 0.00301
O6 -0.00051 -0.00062 0.00298
O7 0.00000 0.00100 0.00062
O8 0.00089 -0.00052 0.00060
O9 -0.00089 -0.00052 0.00060
O10 0.00000 0.00000 0.00218
O11 0.00039 0.00001 -0.00197
O12 0.00000 0.00000 -0.00224
O13 0.00000 -0.00001 0.00004
O14 0.00000 0.00029 -0.00025
O15 0.00022 -0.00013 -0.00024
O16 -0.00022 -0.00013 -0.00023
O17 -0.00006 -0.00008 -0.00195
O18 -0.00003 -0.00001 -0.00197
O19 0.00005 0.00006 -0.00198
O20 0.00299 0.00000 1.03506
Al1 0.00000 0.00004 0.00062
Al2 -0.00007 -0.00005 -0.00967
Al3 0.00022 0.00004 0.00925
Al4 0.00000 -0.00004 -0.00057
As1 0.00000 0.00001 -0.00188
As2 0.00008 -0.00001 -0.01363
As3 0.00022 0.00001 0.01271
As4 0.00000 -0.00001 0.00096
Xe1 0.00000 0.00000 -0.00008
Xe2 0.00000 0.00000 -0.00071
Xe3 0.00000 0.00000 0.00048
Xe4 0.00000 0.00000 0.00020

O2 moved by -0.00320 0.00000 -0.01465
O1 0.00000 0.00001 0.00063
O2 -0.00068 0.00000 1.14390
O3 -0.00041 -0.00001 -0.00569
O4 -0.00058 -0.00023 -0.00333
O5 -0.00038 -0.00011 -0.00332
O6 0.00008 0.00038 -0.00330
O7 0.00000 0.00100 0.00071
O8 0.00090 -0.00052 0.00069
O9 -0.00090 -0.00052 0.00069
O10 0.00000 0.00000 0.00215
O11 -0.00038 0.00001 0.00292
O12 0.00000 0.00000 -0.00229
O13 0.00000 -0.00001 0.00025
O14 0.00000 0.00030 -0.00014
O15 0.00023 -0.00013 -0.00012
O16 -0.00023 -0.00013 -0.00012
O17 0.00008 0.00088 0.00270
O18 0.00079 -0.00041 0.00268
O19 -0.00080 -0.00051 0.00269
O20 0.00271 0.00000 -1.13922
Al1 0.00000 0.00004 0.00040
Al2 0.00011 -0.00005 0.00747
Al3 -0.00025 0.00004 -0.00748
Al4 0.00000 -0.00004 -0.00082
As1 0.00000 0.00001 -0.00213
As2 -0.00003 -0.00001 0.01554
As3 -0.00026 0.00001 -0.01599
As4 0.00000 -0.00001 0.00066
Xe1 0.00000 0.00000 -0.00006
Xe2 0.00000 0.00000 -0.00039
Xe3 0.00000 0.00000 0.00047
Xe4 0.00000 0.00000 -0.00014

O3 moved by 0.00320 0.00000 0.01465
O1 0.00000 0.00001 0.00906
O2 0.00042 0.00000 0.00291
O3 -0.01002 0.00000 -0.85130
O4 -0.00133 0.02911 0.00886
O5 0.02619 -0.01589 0.01283
O6 -0.02417 -0.01319 0.00495
O7 0.00000 0.00130 0.00446
O8 0.00116 -0.00067 0.00444
O9 -0.00116 -0.00067 0.00444
O10 0.00000 0.00000 0.00205
O11 0.00246 0.00001 -0.05649
O12 0.00000 0.00000 -0.00239
O13 0.00000 -0.00001 0.00867
O14 0.00000 0.00060 0.00361
O15 0.00049 -0.00028 0.00363
O16 -0.00049 -0.00028 0.00363
O17 -0.00053 -0.02075 0.01022
O18 -0.01652 0.00923 0.00813
O19 0.01936 0.01149 0.01229
O20 0.00037 0.00000 -0.00029
Al1 0.00000 0.00004 -0.00835
Al2 -0.00390 -0.00004 0.06886
Al3 0.00285 0.00004 0.23097
Al4 0.00000 -0.00005 -0.00956
As1 0.00000 0.00001 -0.01288
As2 0.00802 0.00000 0.49626
As3 -0.00318 0.00000 0.05176
As4 0.00001 -0.00001 -0.01007
Xe1 0.00000 0.00000 -0.00006
Xe2 -0.00002 0.00000 -0.00069
Xe3 0.00000 0.00000 0.00036
Xe4 -0.00001 0.00000 -0.00031

O3 moved by -0.00320 0.00000 -0.01465
O1 0.00000 0.00001 -0.00797
O2 -0.00041 0.00000 -0.00736
O3 0.01051 -0.00001 0.82861
O4 0.00124 -0.02773 -0.00878
O5 -0.02493 0.01511 -0.01240
O6 0.02316 0.01265 -0.00511
O7 0.00000 0.00070 -0.00313
O8 0.00063 -0.00037 -0.00315
O9 -0.00063 -0.00037 -0.00315
O10 0.00000 0.00000 0.00224
O11 -0.00248 0.00001 0.05766
O12 0.00000 0.00000 -0.00217
O13 0.00000 -0.00001 -0.00836
O14 0.00000 0.00000 -0.00399
O15 -0.00003 0.00002 -0.00397
O16 0.00003 0.00002 -0.00397
O17 0.00056 0.02177 -0.00964
O18 0.01739 -0.00972 -0.00745
O19 -0.02037 -0.01209 -0.01188
O20 -0.00039 0.00000 0.00455
Al1 0.00000 0.00005 0.00934
Al2 0.00377 -0.00004 -0.07015
Al3 -0.00193 0.00005 -0.25262
Al4 0.00000 -0.00004 0.00813
As1 0.00000 0.00001 0.00884
As2 -0.00942 0.00000 -0.45053
As3 0.00326 0.00001 -0.05564
As4 -0.00001 -0.00001 0.01166
Xe1 0.00000 0.00000 -0.00008
Xe2 0.00002 0.00000 -0.00049
Xe3 0.00000 0.00000 0.00059
Xe4 0.00001 0.00000 0.00036

O4 moved by -0.00750 0.01299 0.00000
O1 0.00000 0.00001 0.00079
O2 -0.00134 0.00003 -0.00201
O3 0.00293 0.00688 0.02447
O4 0.02473 -0.62463 -0.05044
O5 -0.05172 0.07204 0.00575
O6 0.03836 0.03775 0.00209
O7 0.00000 0.00101 0.00078
O8 0.00090 -0.00052 0.00076
O9 -0.00090 -0.00052 0.00076
O10 0.00000 0.00000 0.00215
O11 0.00133 0.00856 -0.01838
O12 0.00000 0.00000 -0.00229
O13 0.00000 -0.00001 0.00040
O14 0.00000 0.00031 -0.00008
O15 0.00024 -0.00014 -0.00006
O16 -0.00024 -0.00014 -0.00006
O17 0.00006 -0.00159 0.00057
O18 -0.00249 0.00110 0.00038
O19 0.00285 0.00123 0.00043
O20 0.00016 0.00012 0.00189
Al1 0.00000 0.00004 0.00024
Al2 0.00199 0.16664 -0.07750
Al3 0.00026 0.00184 -0.01088
Al4 0.00000 -0.00004 -0.00097
As1 0.00000 0.00001 -0.00234
As2 -0.01623 0.32879 0.11535
As3 -0.00003 0.00119 0.00790
As4 0.00000 -0.00001 0.00048
Xe1 -0.00001 -0.00001 -0.00006
Xe2 -0.00085 0.00005 -0.00057
Xe3 0.00000 0.00000 0.00047
Xe4 0.00000 0.00000 0.00001

O4 moved by 0.00750 -0.01299 0.00000
O1 0.00000 0.00001 0.00028
O2 0.00133 -0.00004 -0.00291
O3 -0.00310 -0.00681 -0.02592
O4 -0.02381 0.63946 0.06758
O5 0.05285 -0.07351 -0.00628
O6 -0.03911 -0.03822 -0.00261
O7 0.00000 0.00099 0.00055
O8 0.00089 -0.00051 0.00053
O9 -0.00089 -0.00051 0.00053
O10 0.00000 0.00000 0.00217
O11 -0.00123 -0.00865 0.01932
O12 0.00000 0.00000 -0.00227
O13 0.00000 -0.00001 -0.00010
O14 0.00000 0.00029 -0.00031
O15 0.00022 -0.00013 -0.00029
O16 -0.00022 -0.00013 -0.00029
O17 -0.00006 0.00239 0.00022
O18 0.00324 -0.00153 0.00039
O19 -0.00360 -0.00166 0.00032
O20 -0.00015 -0.00012 0.00276
Al1 0.00000 0.00004 0.00077
Al2 -0.00052 -0.15214 0.06973
Al3 -0.00028 -0.00173 0.01262
Al4 0.00000 -0.00005 -0.00044
As1 0.00000 0.00001 -0.00169
As2 0.01354 -0.35620 -0.12435
As3 0.00005 -0.00121 -0.01120
As4 0.00000 -0.00001 0.00112
Xe1 0.00001 0.00001 -0.00008
Xe2 0.00085 -0.00005 -0.00061
Xe3 0.00000 0.00000 0.00048
Xe4 0.00000 0.00000 0.00003

O4 moved by 0.00000 0.00000 0.01500
O1 0.00000 0.00001 0.00442
O2 0.00000 0.00007 0.00077
O3 0.00000 0.02007 0.00813
O4 0.00000 -0.06674 -0.15706
O5 0.00260 -0.00574 -0.01728
O6 -0.00260 -0.00574 -0.01728
O7 0.00000 0.00114 0.00240
O8 0.00101 -0.00059 0.00238
O9 -0.00101 -0.00059 0.00238
O10 0.00000 0.00000 0.00210
O11 0.00000 -0.01142 0.01056
O12 0.00000 0.00000 -0.00233
O13 0.00000 -0.00001 0.00403
O14 0.00000 0.00043 0.00154
O15 0.00035 -0.00020 0.00156
O16 -0.00035 -0.00020 0.00156
O17 0.00000 0.00060 0.00174
O18 0.00043 -0.00019 0.00297
O19 -0.00043 -0.00019 0.00297
O20 0.00000 0.00002 -0.00002
Al1 0.00000 0.00004 -0.00353
Al2 0.00000 -0.07132 0.05846
Al3 0.00000 0.00266 -0.00639
Al4 0.00000 -0.00005 -0.00473
As1 0.00000 0.00001 -0.00697
As2 0.00000 0.14038 0.11934
As3 0.00000 -0.00257 -0.00858
As4 0.00000 0.00000 -0.00415
Xe1 0.00000 0.00000 -0.00011
Xe2 0.00000 0.00008 0.00086
Xe3 0.00000 0.00000 0.00042
Xe4 0.00000 0.00000 -0.00009

O4 moved by 0.00000 0.00000 -0.01500
O1 0.00000 0.00001 -0.00337
O2 0.00000 -0.00007 -0.00568
O3 0.00000 -0.02090 -0.00993
O4 0.00000 0.06934 0.15481
O5 -0.00209 0.00544 0.01695
O6 0.00209 0.00544 0.01695
O7 0.00000 0.00086 -0.00108
O8 0.00078 -0.00045 -0.00110
O9 -0.00078 -0.00045 -0.00110
O10 0.00000 0.00000 0.00219
O11 0.00000 0.01175 -0.00977
O12 0.00000 0.00000 -0.00224
O13 0.00000 -0.00001 -0.00376
O14 0.00000 0.00017 -0.00193
O15 0.00011 -0.00006 -0.00191
O16 -0.00011 -0.00006 -0.00191
O17 0.00000 0.00020 -0.00095
O18 0.00032 -0.00025 -0.00224
O19 -0.00032 -0.00025 -0.00224
O20 0.00000 -0.00002 0.00469
Al1 0.00000 0.00005 0.00456
Al2 0.00000 0.07245 -0.05945
Al3 0.00000 -0.00261 0.00823
Al4 0.00000 -0.00004 0.00334
As1 0.00000 0.00001 0.00297
As2 0.00000 -0.14307 -0.11574
As3 0.00000 0.00262 0.00530
As4 0.00000 -0.00001 0.00578
Xe1 0.00000 0.00000 -0.00004
Xe2 0.00000 -0.00008 -0.00198
Xe3 0.00000 0.00000 0.00053
Xe4 0.00000 0.00000 0.00014

O7 moved by -0.00750 0.01299 0.00000
O1 0.00310 0.00681 0.02591
O2 0.00000 0.00000 -0.00248
O3 0.00000 -0.00001 -0.00029
O4 0.00000 0.00030 -0.00012
O5 0.00023 -0.00013 -0.00010
O6 -0.00023 -0.00013 -0.00010
O7 0.02381 -0.63809 -0.06708
O8 -0.05173 0.07286 0.00671
O9 0.03799 0.03758 0.00304
O10 -0.00133 0.00004 0.00260
O11 0.00000 0.00001 0.00076
O12 0.00015 0.00012 -0.00272
O13 0.00123 0.00865 -0.01866
O14 0.00006 -0.00169 -0.00001
O15 -0.00263 0.00118 -0.00018
O16 0.00299 0.00131 -0.00011
O17 0.00000 0.00041 0.00052
O18 0.00038 -0.00022 0.00050
O19 -0.00038 -0.00022 0.00050
O20 0.00000 0.00000 0.00232
Al1 0.00052 0.15217 -0.07024
Al2 0.00000 -0.00004 -0.00127
Al3 0.00000 0.00004 0.00061
Al4 0.00028 0.00173 -0.01245
As1 -0.01354 0.35610 0.12338
As2 0.00000 -0.00001 0.00076
As3 0.00000 0.00001 -0.00198
As4 -0.00005 0.00120 0.01035
Xe1 -0.00001 0.00000 -0.00009
Xe2 0.00000 0.00000 -0.00059
Xe3 -0.00085 0.00004 0.00051
Xe4 0.00000 0.00000 0.00001

O7 moved by 0.00750 -0.01299 0.00000
O1 -0.00293 -0.00689 -0.02450
O2 0.00000 0.00000 -0.00246
O3 0.00000 -0.00001 -0.00083
O4 0.00000 0.00028 -0.00036
O5 0.00021 -0.00012 -0.00034
O6 -0.00021 -0.00012 -0.00034
O7 -0.02473 0.62585 0.05078
O8 0.05283 -0.07268 -0.00533
O9 -0.03948 -0.03840 -0.00167
O10 0.00134 -0.00003 0.00170
O11 0.00000 0.00001 0.00023
O12 -0.00016 -0.00012 -0.00184
O13 -0.00133 -0.00856 0.01901
O14 -0.00006 0.00229 -0.00037
O15 0.00310 -0.00145 -0.00019
O16 -0.00346 -0.00158 -0.00023
O17 0.00000 0.00039 0.00028
O18 0.00037 -0.00021 0.00026
O19 -0.00037 -0.00021 0.00026
O20 0.00000 0.00000 0.00234
Al1 -0.00199 -0.16666 0.07705
Al2 0.00000 -0.00004 -0.00071
Al3 0.00000 0.00004 0.00117
Al4 -0.00026 -0.00184 0.01108
As1 0.01623 -0.32870 -0.11621
As2 0.00000 -0.00001 0.00145
As3 0.00000 0.00001 -0.00130
As4 0.00003 -0.00119 -0.00872
Xe1 0.00001 0.00000 -0.00005
Xe2 0.00000 0.00000 -0.00058
Xe3 0.00085 -0.00004 0.00045
Xe4 0.00000 0.00000 0.00003

O7 moved by 0.00000 0.00000 0.01500
O1 0.00000 0.02090 0.00990
O2 0.00000 0.00000 -0.00249
O3 0.00000 -0.00001 0.00334
O4 0.00000 0.00042 0.00150
O5 0.00033 -0.00019 0.00152
O6 -0.00033 -0.00019 0.00152
O7 0.00000 -0.06796 -0.15439
O8 0.00321 -0.00609 -0.01653
O9 -0.00321 -0.00609 -0.01653
O10 0.00000 0.00007 0.00537
O11 0.00000 0.00001 0.00440
O12 0.00000 0.00002 -0.00464
O13 0.00000 -0.01175 0.01041
O14 0.00000 0.00050 0.00115
O15 0.00028 -0.00010 0.00244
O16 -0.00028 -0.00010 0.00244
O17 0.00000 0.00053 0.00214
O18 0.00049 -0.00028 0.00212
O19 -0.00049 -0.00028 0.00212
O20 0.00000 0.00000 0.00229
Al1 0.00000 -0.07247 0.05896
Al2 0.00000 -0.00005 -0.00503
Al3 0.00000 0.00004 -0.00315
Al4 0.00000 0.00261 -0.00805
As1 0.00000 0.14303 0.11485
As2 0.00000 -0.00001 -0.00389
As3 0.00000 0.00001 -0.00662
As4 0.00000 -0.00262 -0.00613
Xe1 0.00000 0.00001 -0.00010
Xe2 0.00000 0.00000 -0.00064
Xe3 0.00000 0.00004 0.00187
Xe4 0.00000 0.00000 -0.00009

O7 moved by 0.00000 0.00000 -0.01500
O1 0.00000 -0.02007 -0.00814
O2 0.00000 0.00000 -0.00241
O3 0.00000 -0.00001 -0.00443
O4 0.00000 0.00016 -0.00197
O5 0.00011 -0.00006 -0.00195
O6 -0.00011 -0.00006 -0.00195
O7 0.00000 0.06794 0.15748
O8 -0.00149 0.00509 0.01771
O9 0.00149 0.00509 0.01771
O10 0.00000 -0.00007 -0.00107
O11 0.00000 0.00001 -0.00338
O12 0.00000 -0.00002 0.00007
O13 0.00000 0.01142 -0.00991
O14 0.00000 0.00009 -0.00154
O15 0.00017 -0.00016 -0.00276
O16 -0.00017 -0.00016 -0.00276
O17 0.00000 0.00026 -0.00133
O18 0.00026 -0.00015 -0.00135
O19 -0.00026 -0.00015 -0.00135
O20 0.00000 0.00000 0.00238
Al1 0.00000 0.07133 -0.05893
Al2 0.00000 -0.00004 0.00303
Al3 0.00000 0.00005 0.00491
Al4 0.00000 -0.00266 0.00657
As1 0.00000 -0.14034 -0.12026
As2 0.00000 -0.00001 0.00607
As3 0.00000 0.00000 0.00331
As4 0.00000 0.00257 0.00773
Xe1 0.00000 -0.00001 -0.00004
Xe2 0.00000 0.00000 -0.00053
Xe3 0.00000 -0.00004 -0.00096
Xe4 0.00000 0.00000 0.00014

O10 moved by 0.00320 0.00000 0.01465
O1 0.00041 0.00001 0.00566
O2 0.00000 0.00000 -0.00245
O3 0.00000 -0.00001 -0.00065
O4 0.00000 0.00028 -0.00028
O5 0.00022 -0.00012 -0.00026
O6 -0.00022 -0.00012 -0.00026
O7 0.00058 0.00152 0.00374
O8 0.00149 -0.00053 0.00374
O9 -0.00120 -0.00102 0.00371
O10 0.00068 0.00000 -1.14417
O11 0.00000 0.00001 0.00039
O12 -0.00271 0.00000 1.13929
O13 0.00038 -0.00001 -0.00228
O14 -0.00008 -0.00019 -0.00250
O15 -0.00019 0.00006 -0.00248
O16 0.00020 0.00016 -0.00248
O17 0.00000 0.00040 0.00035
O18 0.00037 -0.00022 0.00033
O19 -0.00037 -0.00022 0.00033
O20 0.00000 0.00000 0.00234
Al1 -0.00011 0.00005 -0.00795
Al2 0.00000 -0.00004 -0.00090
Al3 0.00000 0.00004 0.00100
Al4 0.00025 -0.00004 0.00766
As1 0.00003 0.00001 -0.01644
As2 0.00000 -0.00001 0.00122
As3 0.00000 0.00001 -0.00151
As4 0.00026 -0.00001 0.01515
Xe1 0.00000 0.00000 -0.00008
Xe2 0.00000 0.00000 -0.00058
Xe3 0.00000 0.00000 0.00036
Xe4 0.00000 0.00000 0.00019

O10 moved by -0.00320 0.00000 -0.01465
O1 -0.00042 0.00001 -0.00462
O2 0.00000 0.00000 -0.00248
O3 0.00000 -0.00001 -0.00044
O4 0.00000 0.00029 -0.00019
O5 0.00022 -0.00013 -0.00017
O6 -0.00022 -0.00013 -0.00017
O7 -0.00057 0.00049 -0.00255
O8 0.00031 -0.00050 -0.00258
O9 -0.00061 -0.00002 -0.00256
O10 0.00506 0.00000 1.03943
O11 0.00000 0.00001 0.00061
O12 -0.00299 0.00000 -1.03503
O13 -0.00039 -0.00001 0.00261
O14 0.00006 0.00078 0.00216
O15 0.00064 -0.00034 0.00218
O16 -0.00065 -0.00041 0.00219
O17 0.00000 0.00041 0.00046
O18 0.00038 -0.00022 0.00044
O19 -0.00038 -0.00022 0.00044
O20 0.00000 0.00000 0.00229
Al1 0.00007 0.00005 0.00918
Al2 0.00000 -0.00004 -0.00110
Al3 0.00000 0.00004 0.00075
Al4 -0.00022 -0.00004 -0.00907
As1 -0.00008 0.00001 0.01273
As2 0.00000 -0.00001 0.00097
As3 0.00000 0.00001 -0.00181
As4 -0.00022 -0.00001 -0.01355
Xe1 0.00000 0.00000 -0.00006
Xe2 0.00000 0.00000 -0.00059
Xe3 0.00000 0.00000 0.00067
Xe4 0.00000 0.00000 -0.00016

O11 moved by 0.00320 0.00000 0.01465
O1 0.00000 0.00001 0.00905
O2 0.00039 0.00000 -0.00469
O3 0.00248 -0.00001 -0.05772
O4 -0.00057 -0.02109 0.00980
O5 -0.01681 0.00938 0.00761
O6 0.01978 0.01175 0.01203
O7 0.00000 0.00130 0.00446
O8 0.00116 -0.00067 0.00444
O9 -0.00116 -0.00067 0.00444
O10 0.00000 0.00000 0.00204
O11 -0.01050 0.00001 -0.82868
O12 0.00000 0.00000 -0.00239
O13 0.00000 -0.00001 0.00866
O14 0.00000 0.00058 0.00362
O15 0.00048 -0.00028 0.00364
O16 -0.00047 -0.00027 0.00363
O17 -0.00124 0.02844 0.00894
O18 0.02554 -0.01546 0.01256
O19 -0.02377 -0.01301 0.00527
O20 0.00041 0.00000 0.00727
Al1 0.00000 0.00004 -0.00833
Al2 0.00193 -0.00005 0.25243
Al3 -0.00377 0.00004 0.07000
Al4 0.00001 -0.00005 -0.00953
As1 0.00000 0.00001 -0.01286
As2 -0.00327 -0.00001 0.05510
As3 0.00942 0.00000 0.45008
As4 -0.00002 -0.00001 -0.01011
Xe1 0.00000 0.00000 -0.00006
Xe2 -0.00001 0.00000 -0.00079
Xe3 0.00000 0.00000 0.00036
Xe4 -0.00002 0.00000 -0.00019

O11 moved by -0.00320 0.00000 -0.01465
O1 0.00000 0.00001 -0.00799
O2 -0.00038 0.00000 0.00019
O3 -0.00246 -0.00001 0.05643
O4 0.00053 0.02144 -0.01006
O5 0.01712 -0.00958 -0.00797
O6 -0.01997 -0.01183 -0.01212
O7 0.00000 0.00069 -0.00314
O8 0.00063 -0.00037 -0.00316
O9 -0.00063 -0.00037 -0.00316
O10 0.00000 0.00000 0.00224
O11 0.01002 0.00000 0.85127
O12 0.00000 0.00000 -0.00218
O13 0.00000 -0.00001 -0.00838
O14 0.00000 0.00002 -0.00401
O15 -0.00002 0.00001 -0.00400
O16 0.00001 0.00001 -0.00398
O17 0.00133 -0.02844 -0.00870
O18 -0.02562 0.01556 -0.01267
O19 0.02359 0.01286 -0.00479
O20 -0.00041 0.00000 -0.00306
Al1 0.00000 0.00005 0.00936
Al2 -0.00285 -0.00004 -0.23099
Al3 0.00390 0.00004 -0.06892
Al4 -0.00001 -0.00004 0.00813
As1 0.00000 0.00001 0.00886
As2 0.00318 0.00000 -0.05230
As3 -0.00801 0.00000 -0.49689
As4 0.00002 -0.00001 0.01174
Xe1 0.00000 0.00000 -0.00008
Xe2 0.00001 0.00000 -0.00038
Xe3 0.00000 0.00000 0.00059
Xe4 0.00002 0.00000 0.00024

O12 moved by 0.00320 0.00000 0.01465
O1 0.00039 0.00001 -0.00189
O2 0.00000 0.00000 -0.00248
O3 0.00000 -0.00001 -0.00067
O4 0.00000 0.00028 -0.00030
O5 0.00021 -0.00012 -0.00028
O6 -0.00021 -0.00012 -0.00028
O7 -0.00005 0.00052 -0.00166
O8 0.00049 -0.00031 -0.00168
O9 -0.00047 -0.00024 -0.00169
O10 0.00299 0.00000 1.03488
O11 0.00000 0.00001 0.00038
O12 -0.00506 0.00000 -1.03956
O13 0.00042 -0.00001 0.00534
O14 0.00057 0.00081 0.00306
O15 0.00082 -0.00014 0.00309
O16 -0.00052 -0.00063 0.00306
O17 0.00000 0.00040 0.00035
O18 0.00037 -0.00022 0.00034
O19 -0.00037 -0.00022 0.00034
O20 0.00000 0.00000 0.00229
Al1 0.00021 0.00004 0.00880
Al2 0.00000 -0.00004 -0.00086
Al3 0.00000 0.00004 0.00099
Al4 -0.00007 -0.00005 -0.00945
As1 0.00022 0.00001 0.01227
As2 0.00000 -0.00001 0.00126
As3 0.00000 0.00001 -0.00152
As4 0.00008 -0.00001 -0.01402
Xe1 0.00000 0.00000 -0.00007
Xe2 0.00000 0.00000 -0.00059
Xe3 0.00000 0.00000 0.00064
Xe4 0.00000 0.00000 -0.00022

O12 moved by -0.00320 0.00000 -0.01465
O1 -0.00038 0.00001 0.00294
O2 0.00000 0.00000 -0.00245
O3 0.00000 -0.00001 -0.00046
O4 0.00000 0.00029 -0.00020
O5 0.00022 -0.00013 -0.00018
O6 -0.00022 -0.00013 -0.00018
O7 0.00008 0.00148 0.00295
O8 0.00131 -0.00071 0.00292
O9 -0.00132 -0.00081 0.00293
O10 0.00271 0.00000 -1.13937
O11 0.00000 0.00001 0.00058
O12 -0.00068 0.00000 1.14401
O13 -0.00041 -0.00001 -0.00500
O14 -0.00058 -0.00022 -0.00330
O15 -0.00037 -0.00012 -0.00329
O16 0.00007 0.00038 -0.00327
O17 0.00000 0.00040 0.00044
O18 0.00038 -0.00022 0.00042
O19 -0.00038 -0.00022 0.00042
O20 0.00000 0.00000 0.00234
Al1 -0.00025 0.00004 -0.00781
Al2 0.00000 -0.00004 -0.00109
Al3 0.00000 0.00004 0.00081
Al4 0.00011 -0.00005 0.00780
As1 -0.00026 0.00001 -0.01629
As2 0.00000 -0.00001 0.00098
As3 0.00000 0.00001 -0.00174
As4 -0.00003 -0.00001 0.01530
Xe1 0.00000 0.00000 -0.00007
Xe2 0.00000 0.00000 -0.00058
Xe3 0.00000 0.00000 0.00032
Xe4 0.00000 0.00000 0.00015

O13 moved by 0.00320 0.00000 0.01465
O1 0.00246 0.00001 -0.05645
O2 0.00000 0.00000 -0.00255
O3 0.00000 -0.00001 0.00796
O4 0.00000 0.00058 0.00357
O5 0.00047 -0.00027 0.00359
O6 -0.00047 -0.00027 0.00359
O7 -0.00053 -0.02014 0.01048
O8 -0.01599 0.00892 0.00839
O9 0.01884 0.01118 0.01254
O10 0.00038 0.00000 -0.00049
O11 0.00000 0.00001 0.00903
O12 0.00041 0.00000 0.00310
O13 -0.01002 0.00000 -0.85062
O14 -0.00133 0.02914 0.00891
O15 0.02622 -0.01591 0.01287
O16 -0.02420 -0.01320 0.00499
O17 0.00000 0.00068 0.00421
O18 0.00062 -0.00036 0.00420
O19 -0.00062 -0.00036 0.00419
O20 0.00000 0.00000 0.00223
Al1 0.00285 0.00004 0.23058
Al2 0.00000 -0.00004 -0.00981
Al3 0.00001 0.00004 -0.00795
Al4 -0.00390 -0.00004 0.06911
As1 -0.00318 0.00001 0.05143
As2 0.00000 -0.00001 -0.00980
As3 -0.00002 0.00001 -0.01258
As4 0.00801 0.00000 0.49604
Xe1 0.00000 0.00000 -0.00006
Xe2 0.00000 0.00000 -0.00070
Xe3 -0.00001 0.00000 0.00027
Xe4 -0.00002 0.00000 -0.00020

O13 moved by -0.00320 0.00000 -0.01465
O1 -0.00248 0.00001 0.05770
O2 0.00000 0.00000 -0.00235
O3 0.00000 -0.00001 -0.00906
O4 0.00000 0.00000 -0.00404
O5 -0.00003 0.00002 -0.00402
O6 0.00003 0.00002 -0.00402
O7 0.00057 0.02236 -0.00937
O8 0.01791 -0.01001 -0.00718
O9 -0.02089 -0.01239 -0.01161
O10 -0.00039 0.00000 0.00439
O11 0.00000 0.00001 -0.00801
O12 -0.00041 0.00000 -0.00722
O13 0.01050 -0.00001 0.82933
O14 0.00124 -0.02774 -0.00873
O15 -0.02494 0.01511 -0.01235
O16 0.02317 0.01266 -0.00506
O17 0.00000 0.00011 -0.00341
O18 0.00013 -0.00007 -0.00344
O19 -0.00013 -0.00008 -0.00342
O20 0.00000 0.00000 0.00244
Al1 -0.00193 0.00005 -0.25297
Al2 0.00000 -0.00004 0.00781
Al3 -0.00001 0.00005 0.00971
Al4 0.00377 -0.00004 -0.06982
As1 0.00327 0.00001 -0.05605
As2 0.00000 -0.00001 0.01199
As3 0.00002 0.00001 0.00927
As4 -0.00942 0.00000 -0.45091
Xe1 0.00000 0.00000 -0.00008
Xe2 0.00000 0.00000 -0.00047
Xe3 0.00001 0.00000 0.00068
Xe4 0.00002 0.00000 0.00024

O14 moved by -0.00750 0.01299 0.00000
O1 0.00133 0.00857 -0.01833
O2 0.00000 0.00000 -0.00248
O3 0.00000 -0.00002 -0.00028
O4 0.00000 0.00030 -0.00012
O5 0.00023 -0.00013 -0.00010
O6 -0.00023 -0.00013 -0.00010
O7 0.00006 -0.00099 0.00084
O8 -0.00197 0.00080 0.00065
O9 0.00233 0.00093 0.00069
O10 0.00016 0.00012 0.00172
O11 0.00000 0.00003 0.00075
O12 -0.00135 0.00003 -0.00183
O13 0.00292 0.00689 0.02519
O14 0.02479 -0.62457 -0.05038
O15 -0.05172 0.07197 0.00579
O16 0.03836 0.03776 0.00213
O17 -0.00006 0.00039 0.00059
O18 0.00032 -0.00023 0.00047
O19 -0.00034 -0.00017 0.00049
O20 0.00000 0.00000 0.00232
Al1 0.00026 0.00184 -0.01128
Al2 0.00000 -0.00004 -0.00126
Al3 0.00000 0.00011 0.00070
Al4 0.00201 0.16668 -0.07725
As1 -0.00003 0.00119 0.00752
As2 0.00000 -0.00001 0.00076
As3 0.00003 -0.00011 -0.00210
As4 -0.01618 0.32877 0.11507
Xe1 0.00000 0.00000 -0.00007
Xe2 0.00000 0.00000 -0.00059
Xe3 0.00000 0.00000 0.00047
Xe4 -0.00093 0.00004 0.00004

O14 moved by 0.00750 -0.01299 0.00000
O1 -0.00123 -0.00865 0.01935
O2 0.00000 0.00000 -0.00245
O3 0.00000 0.00000 -0.00082
O4 0.00000 0.00028 -0.00036
O5 0.00021 -0.00012 -0.00034
O6 -0.00021 -0.00012 -0.00034
O7 -0.00006 0.00299 0.00048
O8 0.00376 -0.00183 0.00065
O9 -0.00412 -0.00196 0.00058
O10 -0.00015 -0.00012 0.00257
O11 0.00000 -0.00001 0.00025
O12 0.00135 -0.00004 -0.00274
O13 -0.00310 -0.00681 -0.02524
O14 -0.02387 0.63942 0.06760
O15 0.05286 -0.07344 -0.00623
O16 -0.03912 -0.03824 -0.00256
O17 0.00006 0.00041 0.00021
O18 0.00043 -0.00021 0.00030
O19 -0.00041 -0.00026 0.00027
O20 0.00000 0.00000 0.00234
Al1 -0.00028 -0.00173 0.01225
Al2 0.00000 -0.00005 -0.00073
Al3 0.00000 -0.00002 0.00107
Al4 -0.00054 -0.15218 0.07005
As1 0.00005 -0.00121 -0.01157
As2 0.00000 0.00000 0.00144
As3 -0.00003 0.00013 -0.00120
As4 0.01349 -0.35618 -0.12465
Xe1 0.00000 0.00000 -0.00007
Xe2 0.00000 0.00000 -0.00058
Xe3 0.00000 0.00000 0.00048
Xe4 0.00093 -0.00004 -0.00001

O14 moved by 0.00000 0.00000 0.01500
O1 0.00000 -0.01142 0.01060
O2 0.00000 0.00000 -0.00250
O3 0.00000 -0.00003 0.00333
O4 0.00000 0.00042 0.00149
O5 0.00033 -0.00019 0.00151
O6 -0.00033 -0.00019 0.00151
O7 0.00000 0.00121 0.00201
O8 0.00096 -0.00049 0.00323
O9 -0.00096 -0.00049 0.00323
O10 0.00000 0.00002 -0.00023
O11 0.00000 0.00005 0.00439
O12 0.00000 0.00007 0.00095
O13 0.00000 0.02007 0.00883
O14 0.00000 -0.06670 -0.15704
O15 0.00262 -0.00574 -0.01722
O16 -0.00262 -0.00574 -0.01722
O17 0.00000 0.00061 0.00229
O18 0.00048 -0.00025 0.00203
O19 -0.00048 -0.00025 0.00203
O20 0.00000 0.00000 0.00227
Al1 0.00000 0.00266 -0.00678
Al2 0.00000 -0.00004 -0.00501
Al3 0.00000 0.00022 -0.00320
Al4 0.00000 -0.07130 0.05869
As1 0.00000 -0.00257 -0.00894
As2 0.00000 -0.00001 -0.00386
As3 0.00000 -0.00033 -0.00662
As4 0.00000 0.14034 0.11898
Xe1 0.00000 0.00000 -0.00007
Xe2 0.00000 0.00000 -0.00064
Xe3 0.00000 0.00000 0.00042
Xe4 0.00000 0.00006 0.00154

O14 moved by 0.00000 0.00000 -0.01500
O1 0.00000 0.01175 -0.00974
O2 0.00000 0.00000 -0.00240
O3 0.00000 0.00001 -0.00446
O4 0.00000 0.00016 -0.00198
O5 0.00011 -0.00006 -0.00196
O6 -0.00011 -0.00006 -0.00196
O7 0.00000 0.00080 -0.00068
O8 0.00084 -0.00055 -0.00197
O9 -0.00084 -0.00055 -0.00197
O10 0.00000 -0.00002 0.00453
O11 0.00000 -0.00003 -0.00342
O12 0.00000 -0.00007 -0.00552
O13 0.00000 -0.02090 -0.00923
O14 0.00000 0.06933 0.15488
O15 -0.00208 0.00543 0.01698
O16 0.00208 0.00543 0.01698
O17 0.00000 0.00018 -0.00150
O18 0.00027 -0.00018 -0.00128
O19 -0.00027 -0.00018 -0.00128
O20 0.00000 0.00000 0.00238
Al1 0.00000 -0.00261 0.00786
Al2 0.00000 -0.00005 0.00305
Al3 0.00000 -0.00013 0.00500
Al4 0.00000 0.07243 -0.05912
As1 0.00000 0.00262 0.00492
As2 0.00000 0.00000 0.00610
As3 0.00000 0.00034 0.00336
As4 0.00000 -0.14302 -0.11598
Xe1 0.00000 0.00000 -0.00008
Xe2 0.00000 0.00000 -0.00053
Xe3 0.00000 0.00000 0.00053
Xe4 0.00000 -0.00006 -0.00145

O17 moved by -0.00750 0.01299 0.00000
O1 0.00000 0.00000 0.00080
O2 0.00015 0.00012 -0.00287
O3 0.00123 0.00865 -0.01937
O4 0.00006 -0.00170 -0.00006
O5 -0.00264 0.00119 -0.00023
O6 0.00300 0.00132 -0.00016
O7 0.00000 0.00101 0.00078
O8 0.00090 -0.00052 0.00076
O9 -0.00090 -0.00052 0.00076
O10 0.00000 0.00000 0.00215
O11 0.00310 0.00681 0.02588
O12 0.00000 0.00000 -0.00229
O13 0.00000 0.00001 0.00040
O14 -0.00006 0.00029 -0.00001
O15 0.00017 -0.00014 -0.00009
O16 -0.00019 -0.00009 -0.00007
O17 0.02387 -0.63870 -0.06738
O18 -0.05226 0.07309 0.00643
O19 0.03852 0.03789 0.00277
O20 -0.00135 0.00004 0.00279
Al1 0.00000 0.00005 0.00024
Al2 0.00028 0.00173 -0.01273
Al3 0.00054 0.15219 -0.06987
Al4 0.00000 0.00002 -0.00089
As1 0.00000 0.00000 -0.00235
As2 -0.00005 0.00121 0.01066
As3 -0.01349 0.35615 0.12380
As4 0.00003 -0.00013 0.00036
Xe1 0.00000 0.00000 -0.00007
Xe2 0.00000 0.00000 -0.00059
Xe3 0.00000 0.00000 0.00047
Xe4 -0.00093 0.00004 0.00005

O17 moved by 0.00750 -0.01299 0.00000
O1 0.00000 0.00002 0.00026
O2 -0.00016 -0.00012 -0.00203
O3 -0.00133 -0.00857 0.01831
O4 -0.00006 0.00228 -0.00041
O5 0.00309 -0.00144 -0.00023
O6 -0.00345 -0.00157 -0.00027
O7 0.00000 0.00099 0.00055
O8 0.00089 -0.00051 0.00053
O9 -0.00089 -0.00051 0.00053
O10 0.00000 0.00000 0.00216
O11 -0.00292 -0.00689 -0.02454
O12 0.00000 0.00000 -0.00228
O13 0.00000 -0.00003 -0.00011
O14 0.00006 0.00031 -0.00038
O15 0.00029 -0.00012 -0.00026
O16 -0.00027 -0.00017 -0.00028
O17 -0.02479 0.62525 0.05057
O18 0.05232 -0.07232 -0.00558
O19 -0.03897 -0.03811 -0.00193
O20 0.00135 -0.00003 0.00187
Al1 0.00000 0.00004 0.00078
Al2 -0.00026 -0.00184 0.01079
Al3 -0.00202 -0.16669 0.07744
Al4 0.00000 -0.00011 -0.00052
As1 0.00000 0.00001 -0.00167
As2 0.00003 -0.00119 -0.00843
As3 0.01619 -0.32874 -0.11590
As4 -0.00003 0.00011 0.00126
Xe1 0.00000 0.00000 -0.00007
Xe2 0.00000 0.00000 -0.00058
Xe3 0.00000 0.00000 0.00048
Xe4 0.00093 -0.00004 0.00000

O17 moved by 0.00000 0.00000 0.01500
O1 0.00000 -0.00001 0.00444
O2 0.00000 0.00002 -0.00483
O3 0.00000 -0.01175 0.00972
O4 0.00000 0.00048 0.00111
O5 0.00027 -0.00009 0.00240
O6 -0.00027 -0.00009 0.00240
O7 0.00000 0.00114 0.00240
O8 0.00102 -0.00059 0.00238
O9 -0.00102 -0.00059 0.00238
O10 0.00000 0.00000 0.00210
O11 0.00000 0.02090 0.00988
O12 0.00000 0.00000 -0.00234
O13 0.00000 0.00003 0.00406
O14 0.00000 0.00052 0.00171
O15 0.00034 -0.00017 0.00149
O16 -0.00034 -0.00017 0.00149
O17 0.00000 -0.06861 -0.15467
O18 0.00269 -0.00578 -0.01678
O19 -0.00269 -0.00578 -0.01678
O20 0.00000 0.00007 0.00557
Al1 0.00000 0.00005 -0.00355
Al2 0.00000 0.00261 -0.00833
Al3 0.00000 -0.07244 0.05930
Al4 0.00000 0.00013 -0.00481
As1 0.00000 0.00000 -0.00699
As2 0.00000 -0.00262 -0.00585
As3 0.00000 0.14301 0.11514
As4 0.00000 -0.00034 -0.00420
Xe1 0.00000 0.00000 -0.00007
Xe2 0.00000 0.00000 -0.00064
Xe3 0.00000 0.00000 0.00042
Xe4 0.00000 0.00006 0.00150

O17 moved by 0.00000 0.00000 -0.01500
O1 0.00000 0.00003 -0.00335
O2 0.00000 -0.00002 -0.00008
O3 0.00000 0.01142 -0.01062
O4 0.00000 0.00009 -0.00159
O5 0.00017 -0.00016 -0.00281
O6 -0.00017 -0.00016 -0.00281
O7 0.00000 0.00086 -0.00107
O8 0.00078 -0.00045 -0.00109
O9 -0.00078 -0.00045 -0.00109
O10 0.00000 0.00000 0.00219
O11 0.00000 -0.02007 -0.00819
O12 0.00000 0.00000 -0.00222
O13 0.00000 -0.00005 -0.00375
O14 0.00000 0.00009 -0.00209
O15 0.00012 -0.00010 -0.00183
O16 -0.00012 -0.00010 -0.00183
O17 0.00000 0.06739 0.15724
O18 -0.00201 0.00539 0.01742
O19 0.00201 0.00539 0.01742
O20 0.00000 -0.00007 -0.00091
Al1 0.00000 0.00004 0.00454
Al2 0.00000 -0.00266 0.00628
Al3 0.00000 0.07131 -0.05851
Al4 0.00000 -0.00022 0.00338
As1 0.00000 0.00001 0.00294
As2 0.00000 0.00257 0.00805
As3 0.00000 -0.14033 -0.11982
As4 0.00000 0.00033 0.00578
Xe1 0.00000 0.00000 -0.00008
Xe2 0.00000 0.00000 -0.00053
Xe3 0.00000 0.00000 0.00053
Xe4 0.00000 -0.00006 -0.00150

O20 moved by 0.00320 0.00000 0.01465
O1 0.00000 0.00001 0.00044
O2 -0.00271 0.00000 1.13905
O3 0.00038 -0.00001 -0.00296
O4 -0.00008 -0.00019 -0.00253
O5 -0.00019 0.00007 -0.00250
O6 0.00020 0.00016 -0.00251
O7 0.00000 0.00100 0.00062
O8 0.00089 -0.00052 0.00060
O9 -0.00089 -0.00052 0.00060
O10 0.00000 0.00000 0.00215
O11 0.00041 0.00001 0.00565
O12 0.00000 0.00000 -0.00228
O13 0.00000 -0.00001 0.00006
O14 0.00000 0.00029 -0.00023
O15 0.00022 -0.00013 -0.00021
O16 -0.00022 -0.00013 -0.00021
O17 0.00058 0.00092 0.00351
O18 0.00098 -0.00023 0.00350
O19 -0.00068 -0.00073 0.00348
O20 0.00068 0.00000 -1.14408
Al1 0.00000 0.00004 0.00060
Al2 0.00025 -0.00004 0.00733
Al3 -0.00011 0.00005 -0.00762
Al4 0.00000 -0.00004 -0.00063
As1 0.00000 0.00001 -0.00189
As2 0.00026 -0.00001 0.01539
As3 0.00003 0.00001 -0.01615
As4 0.00000 -0.00001 0.00090
Xe1 0.00000 0.00000 -0.00007
Xe2 0.00000 0.00000 -0.00043
Xe3 0.00000 0.00000 0.00047
Xe4 0.00000 0.00000 -0.00018

O20 moved by -0.00320 0.00000 -0.01465
O1 0.00000 0.00001 0.00065
O2 -0.00299 0.00000 -1.03517
O3 -0.00039 -0.00001 0.00187
O4 0.00005 0.00077 0.00209
O5 0.00063 -0.00033 0.00210
O6 -0.00064 -0.00040 0.00211
O7 0.00000 0.00101 0.00072
O8 0.00090 -0.00052 0.00070
O9 -0.00090 -0.00052 0.00070
O10 0.00000 0.00000 0.00218
O11 -0.00042 0.00001 -0.00470
O12 0.00000 0.00000 -0.00224
O13 0.00000 -0.00001 0.00026
O14 0.00000 0.00030 -0.00015
O15 0.00023 -0.00013 -0.00013
O16 -0.00023 -0.00013 -0.00013
O17 -0.00057 -0.00011 -0.00285
O18 -0.00022 -0.00021 -0.00288
O19 -0.00009 0.00028 -0.00285
O20 0.00506 0.00000 1.03955
Al1 0.00000 0.00004 0.00038
Al2 -0.00021 -0.00004 -0.00929
Al3 0.00007 0.00005 0.00963
Al4 0.00000 -0.00004 -0.00080
As1 0.00000 0.00001 -0.00217
As2 -0.00022 -0.00001 -0.01317
As3 -0.00008 0.00001 0.01318
As4 0.00000 -0.00001 0.00068
Xe1 0.00000 0.00000 -0.00007
Xe2 0.00000 0.00000 -0.00075
Xe3 0.00000 0.00000 0.00048
Xe4 0.00000 0.00000 0.00022

Al1 moved by 0.00320 0.00000 0.01465
O1 -0.00383 0.00001 0.07015
O2 0.00000 0.00000 -0.00235
O3 0.00000 -0.00001 -0.00938
O4 0.00000 -0.00001 -0.00418
O5 -0.00004 0.00002 -0.00416
O6 0.00004 0.00002 -0.00416
O7 -0.00038 -0.08174 0.05876
O8 -0.04234 0.02419 0.04556
O9 0.09856 0.05709 0.07162
O10 -0.00009 0.00000 -0.00658
O11 0.00000 0.00001 -0.00832
O12 0.00024 0.00000 0.00613
O13 0.00203 -0.00001 0.25370
O14 -0.00011 -0.01295 -0.00733
O15 -0.01095 0.00626 -0.00682
O16 0.01155 0.00673 -0.00779
O17 0.00000 0.00010 -0.00354
O18 0.00011 -0.00007 -0.00356
O19 -0.00011 -0.00007 -0.00356
O20 0.00000 0.00000 0.00243
Al1 -0.08405 0.00050 -0.43563
Al2 0.00000 -0.00004 0.00814
Al3 0.00000 0.00005 0.01003
Al4 -0.00033 -0.00005 -0.02749
As1 0.02855 -0.00002 -0.07914
As2 0.00000 -0.00001 0.01240
As3 0.00000 0.00001 0.00963
As4 0.00111 -0.00001 0.06454
Xe1 0.00000 0.00000 -0.00010
Xe2 0.00000 0.00000 -0.00047
Xe3 0.00005 0.00000 0.00119
Xe4 0.00000 0.00000 0.00029

Al1 moved by -0.00320 0.00000 -0.01465
O1 0.00383 0.00001 -0.06881
O2 0.00000 0.00000 -0.00255
O3 0.00000 -0.00001 0.00831
O4 0.00000 0.00059 0.00372
O5 0.00048 -0.00028 0.00374
O6 -0.00048 -0.00028 0.00374
O7 0.00066 0.08422 -0.05641
O8 0.04269 -0.02430 -0.04301
O9 -0.10387 -0.06039 -0.07012
O10 0.00009 0.00000 0.01055
O11 0.00000 0.00001 0.00936
O12 -0.00023 0.00000 -0.01047
O13 -0.00275 -0.00001 -0.22984
O14 0.00012 0.01359 0.00697
O15 0.01143 -0.00653 0.00650
O16 -0.01204 -0.00702 0.00748
O17 0.00000 0.00070 0.00435
O18 0.00064 -0.00037 0.00433
O19 -0.00064 -0.00037 0.00434
O20 0.00000 0.00000 0.00222
Al1 0.08973 0.00051 0.40957
Al2 0.00000 -0.00004 -0.01017
Al3 0.00000 0.00004 -0.00829
Al4 0.00035 -0.00005 0.02614
As1 -0.02877 -0.00003 0.07484
As2 0.00000 -0.00001 -0.01025
As3 0.00000 0.00001 -0.01297
As4 -0.00120 -0.00001 -0.06219
Xe1 0.00000 0.00000 -0.00004
Xe2 0.00000 0.00000 -0.00070
Xe3 -0.00005 0.00000 -0.00025
Xe4 0.00000 0.00000 -0.00024

Al2 moved by 0.00320 0.00000 0.01465
O1 0.00000 0.00001 -0.00830
O2 -0.00009 0.00000 -0.01086
O3 -0.00383 -0.00001 0.06882
O4 -0.00066 -0.08289 0.05684
O5 -0.04155 0.02364 0.04344
O6 0.10272 0.05972 0.07055
O7 0.00000 0.00068 -0.00328
O8 0.00062 -0.00036 -0.00330
O9 -0.00062 -0.00036 -0.00330
O10 0.00000 0.00000 0.00224
O11 0.00275 0.00001 0.23046
O12 0.00000 0.00000 -0.00217
O13 0.00000 -0.00001 -0.00868
O14 0.00000 0.00000 -0.00413
O15 -0.00003 0.00002 -0.00411
O16 0.00003 0.00002 -0.00412
O17 -0.00012 -0.01289 -0.00675
O18 -0.01083 0.00618 -0.00628
O19 0.01143 0.00667 -0.00726
O20 0.00023 0.00000 0.01052
Al1 0.00000 0.00005 0.00968
Al2 -0.08972 -0.00051 -0.41013
Al3 -0.00035 0.00005 -0.02599
Al4 0.00000 -0.00004 0.00844
As1 0.00000 0.00001 0.00926
As2 0.02877 0.00003 -0.07575
As3 0.00120 0.00001 0.06130
As4 0.00000 -0.00001 0.01209
Xe1 0.00000 0.00000 -0.00011
Xe2 0.00006 0.00000 0.00015
Xe3 0.00000 0.00000 0.00059
Xe4 0.00000 0.00000 0.00029

Al2 moved by -0.00320 0.00000 -0.01465
O1 0.00000 0.00001 0.00933
O2 0.00009 0.00000 0.00628
O3 0.00383 -0.00001 -0.07020
O4 0.00038 0.08300 -0.05834
O5 0.04343 -0.02482 -0.04515
O6 -0.09964 -0.05771 -0.07120
O7 0.00000 0.00131 0.00459
O8 0.00117 -0.00067 0.00457
O9 -0.00117 -0.00067 0.00457
O10 0.00000 0.00000 0.00205
O11 -0.00203 0.00001 -0.25302
O12 0.00000 0.00000 -0.00238
O13 0.00000 -0.00001 0.00893
O14 0.00000 0.00060 0.00373
O15 0.00049 -0.00028 0.00375
O16 -0.00049 -0.00028 0.00375
O17 0.00011 0.01365 0.00752
O18 0.01155 -0.00660 0.00702
O19 -0.01215 -0.00708 0.00798
O20 -0.00024 0.00000 -0.00609
Al1 0.00000 0.00004 -0.00863
Al2 0.08404 -0.00050 0.43521
Al3 0.00033 0.00005 0.02771
Al4 0.00000 -0.00005 -0.00981
As1 0.00000 0.00001 -0.01323
As2 -0.02855 0.00002 0.07823
As3 -0.00111 0.00001 -0.06533
As4 0.00000 -0.00001 -0.01043
Xe1 0.00000 0.00000 -0.00003
Xe2 -0.00006 0.00000 -0.00132
Xe3 0.00000 0.00000 0.00036
Xe4 0.00000 0.00000 -0.00024

Al3 moved by 0.00320 0.00000 0.01465
O1 0.00000 0.00001 -0.00830
O2 0.00024 0.00000 0.00602
O3 0.00203 -0.00001 0.25301
O4 -0.00011 -0.01295 -0.00737
O5 -0.01095 0.00626 -0.00687
O6 0.01155 0.00673 -0.00783
O7 0.00000 0.00068 -0.00327
O8 0.00062 -0.00036 -0.00329
O9 -0.00062 -0.00036 -0.00328
O10 0.00000 0.00000 0.00226
O11 -0.00383 0.00001 0.07010
O12 0.00000 0.00000 -0.00217
O13 0.00001 -0.00001 -0.00866
O14 0.00000 0.00009 -0.00419
O15 0.00006 -0.00003 -0.00414
O16 -0.00004 -0.00002 -0.00420
O17 -0.00039 -0.08236 0.05845
O18 -0.04287 0.02449 0.04526
O19 0.09909 0.05740 0.07131
O20 -0.00009 0.00000 -0.00645
Al1 0.00000 0.00005 0.00965
Al2 -0.00033 -0.00005 -0.02781
Al3 -0.08404 0.00050 -0.43527
Al4 0.00004 -0.00004 0.00831
As1 0.00000 0.00001 0.00922
As2 0.00111 -0.00001 0.06484
As3 0.02853 -0.00002 -0.07873
As4 -0.00007 -0.00001 0.01235
Xe1 0.00000 0.00000 -0.00009
Xe2 0.00000 0.00000 -0.00045
Xe3 0.00000 0.00000 0.00059
Xe4 0.00006 0.00000 0.00091

Al3 moved by -0.00320 0.00000 -0.01465
O1 0.00000 0.00001 0.00940
O2 -0.00023 0.00000 -0.01069
O3 -0.00275 -0.00001 -0.23057
O4 0.00012 0.01356 0.00692
O5 0.01141 -0.00652 0.00645
O6 -0.01202 -0.00701 0.00743
O7 0.00000 0.00132 0.00461
O8 0.00117 -0.00068 0.00459
O9 -0.00117 -0.00068 0.00459
O10 0.00000 0.00000 0.00203
O11 0.00383 0.00001 -0.06883
O12 0.00000 0.00000 -0.00238
O13 -0.00001 -0.00001 0.00900
O14 0.00000 0.00051 0.00382
O15 0.00040 -0.00023 0.00381
O16 -0.00042 -0.00024 0.00388
O17 0.00067 0.08363 -0.05663
O18 0.04218 -0.02400 -0.04323
O19 -0.10336 -0.06010 -0.07034
O20 0.00009 0.00000 0.01077
Al1 0.00000 0.00004 -0.00868
Al2 0.00035 -0.00005 0.02589
Al3 0.08972 0.00051 0.40995
Al4 -0.00004 -0.00005 -0.00976
As1 0.00000 0.00001 -0.01330
As2 -0.00120 -0.00001 -0.06189
As3 -0.02876 -0.00003 0.07517
As4 0.00008 -0.00001 -0.01081
Xe1 0.00000 0.00000 -0.00006
Xe2 0.00000 0.00000 -0.00072
Xe3 0.00000 0.00000 0.00035
Xe4 -0.00006 0.00000 -0.00087

Al4 moved by 0.00320 0.00000 0.01465
O1 0.00275 0.00001 0.23050
O2 0.00000 0.00000 -0.00234
O3 0.00000 -0.00001 -0.00942
O4 0.00000 -0.00001 -0.00419
O5 -0.00004 0.00002 -0.00417
O6 0.00004 0.00002 -0.00417
O7 -0.00012 -0.01229 -0.00649
O8 -0.01031 0.00588 -0.00602
O9 0.01092 0.00637 -0.00701
O10 0.00023 0.00000 0.01039
O11 0.00001 0.00001 -0.00835
O12 -0.00009 0.00000 -0.01072
O13 -0.00383 -0.00001 0.06947
O14 -0.00067 -0.08292 0.05684
O15 -0.04157 0.02365 0.04344
O16 0.10275 0.05975 0.07054
O17 0.00000 0.00019 -0.00362
O18 0.00021 -0.00012 -0.00360
O19 -0.00018 -0.00010 -0.00367
O20 0.00000 0.00000 0.00243
Al1 -0.00035 0.00005 -0.02634
Al2 0.00000 -0.00004 0.00816
Al3 0.00004 0.00005 0.00994
Al4 -0.08971 -0.00051 -0.40984
As1 0.00120 0.00001 0.06093
As2 0.00000 -0.00001 0.01243
As3 -0.00008 0.00001 0.00997
As4 0.02876 0.00003 -0.07601
Xe1 0.00000 0.00000 -0.00008
Xe2 0.00000 0.00000 -0.00046
Xe3 0.00000 0.00000 0.00060
Xe4 0.00006 0.00000 0.00092

Al4 moved by -0.00320 0.00000 -0.01465
O1 -0.00203 0.00001 -0.25302
O2 0.00000 0.00000 -0.00256
O3 0.00000 -0.00001 0.00827
O4 0.00000 0.00059 0.00369
O5 0.00048 -0.00028 0.00371
O6 -0.00048 -0.00028 0.00371
O7 0.00011 0.01426 0.00779
O8 0.01208 -0.00691 0.00729
O9 -0.01268 -0.00739 0.00825
O10 -0.00024 0.00000 -0.00633
O11 -0.00001 0.00001 0.00931
O12 0.00009 0.00000 0.00650
O13 0.00383 -0.00001 -0.06946
O14 0.00039 0.08305 -0.05825
O15 0.04347 -0.02484 -0.04506
O16 -0.09969 -0.05775 -0.07110
O17 0.00000 0.00061 0.00439
O18 0.00054 -0.00031 0.00434
O19 -0.00057 -0.00033 0.00441
O20 0.00000 0.00000 0.00222
Al1 0.00033 0.00005 0.02729
Al2 0.00000 -0.00004 -0.01010
Al3 -0.00004 0.00004 -0.00813
Al4 0.08403 -0.00050 0.43545
As1 -0.00111 0.00001 -0.06570
As2 0.00000 -0.00001 -0.01017
As3 0.00007 0.00001 -0.01319
As4 -0.02853 0.00002 0.07789
Xe1 0.00000 0.00000 -0.00006
Xe2 0.00000 0.00000 -0.00070
Xe3 0.00000 0.00000 0.00034
Xe4 -0.00006 0.00000 -0.00087

As1 moved by 0.00320 0.00000 0.01465
O1 0.00803 0.00001 0.49600
O2 0.00000 0.00000 -0.00233
O3 0.00000 -0.00001 -0.01138
O4 0.00000 -0.00008 -0.00508
O5 -0.00010 0.00006 -0.00506
O6 0.00010 0.00006 -0.00506
O7 0.00661 0.13483 0.11606
O8 0.17871 -0.09929 0.14142
O9 -0.05373 -0.03477 0.09009
O10 0.00006 0.00000 -0.01274
O11 0.00000 0.00001 -0.01033
O12 0.00024 0.00000 0.01220
O13 -0.00323 -0.00001 0.05392
O14 0.00002 0.01107 -0.00694
O15 0.00978 -0.00563 -0.00739
O16 -0.00934 -0.00541 -0.00645
O17 0.00000 0.00002 -0.00443
O18 0.00005 -0.00003 -0.00445
O19 -0.00005 -0.00003 -0.00445
O20 0.00000 0.00000 0.00245
Al1 0.02857 0.00007 -0.07636
Al2 0.00000 -0.00004 0.01022
Al3 0.00000 0.00005 0.01211
Al4 0.00111 -0.00005 0.06290
As1 -0.16624 -0.00083 -0.84813
As2 0.00000 -0.00001 0.01497
As3 0.00000 0.00001 0.01217
As4 -0.00068 -0.00001 -0.01511
Xe1 0.00000 0.00000 -0.00013
Xe2 0.00000 0.00000 -0.00044
Xe3 0.00011 0.00000 0.00144
Xe4 0.00000 0.00000 0.00036

As1 moved by -0.00320 0.00000 -0.01465
O1 -0.00941 0.00001 -0.45086
O2 0.00000 0.00000 -0.00256
O3 0.00000 -0.00001 0.01033
O4 0.00000 0.00066 0.00463
O5 0.00054 -0.00031 0.00465
O6 -0.00054 -0.00031 0.00465
O7 -0.00616 -0.13506 -0.11362
O8 -0.18489 0.10326 -0.14066
O9 0.05020 0.03262 -0.08719
O10 -0.00006 0.00000 0.01642
O11 0.00000 0.00001 0.01139
O12 -0.00023 0.00000 -0.01634
O13 0.00321 -0.00002 -0.05356
O14 -0.00001 -0.01046 0.00659
O15 -0.00932 0.00537 0.00710
O16 0.00885 0.00512 0.00612
O17 0.00000 0.00078 0.00525
O18 0.00070 -0.00041 0.00524
O19 -0.00070 -0.00041 0.00523
O20 0.00000 0.00000 0.00219
Al1 -0.02875 0.00008 0.07761
Al2 0.00000 -0.00005 -0.01227
Al3 0.00000 0.00004 -0.01040
Al4 -0.00121 -0.00004 -0.06373
As1 0.17716 -0.00089 0.79697
As2 0.00000 -0.00001 -0.01284
As3 0.00000 0.00001 -0.01553
As4 0.00072 -0.00001 0.01677
Xe1 0.00001 0.00000 -0.00002
Xe2 0.00000 0.00000 -0.00072
Xe3 -0.00011 0.00000 -0.00049
Xe4 0.00000 0.00000 -0.00032

As2 moved by 0.00320 0.00000 0.01465
O1 0.00000 0.00001 -0.01040
O2 0.00006 0.00000 -0.01673
O3 0.00941 -0.00001 0.45081
O4 0.00616 0.13640 0.11402
O5 0.18608 -0.10395 0.14107
O6 -0.05135 -0.03328 0.08759
O7 0.00000 0.00061 -0.00422
O8 0.00056 -0.00032 -0.00424
O9 -0.00056 -0.00032 -0.00424
O10 0.00000 0.00000 0.00226
O11 -0.00321 0.00002 0.05417
O12 0.00000 0.00000 -0.00214
O13 0.00000 -0.00001 -0.01078
O14 0.00000 -0.00008 -0.00507
O15 -0.00010 0.00006 -0.00505
O16 0.00010 0.00006 -0.00505
O17 0.00001 0.01116 -0.00640
O18 0.00992 -0.00572 -0.00691
O19 -0.00946 -0.00547 -0.00593
O20 0.00023 0.00000 0.01640
Al1 0.00000 0.00005 0.01186
Al2 0.02875 -0.00008 -0.07810
Al3 0.00121 0.00004 0.06395
Al4 0.00000 -0.00004 0.01063
As1 0.00000 0.00001 0.01194
As2 -0.17719 0.00089 -0.79778
As3 -0.00072 0.00001 -0.01756
As4 0.00000 -0.00001 0.01474
Xe1 0.00000 0.00000 -0.00012
Xe2 0.00009 0.00000 0.00036
Xe3 0.00000 0.00000 0.00061
Xe4 0.00000 0.00000 0.00036

As2 moved by -0.00320 0.00000 -0.01465
O1 0.00000 0.00001 0.01140
O2 -0.00006 0.00000 0.01244
O3 -0.00803 -0.00001 -0.49600
O4 -0.00661 -0.13360 -0.11562
O5 -0.17766 0.09869 -0.14099
O6 0.05265 0.03415 -0.08964
O7 0.00000 0.00139 0.00551
O8 0.00123 -0.00071 0.00549
O9 -0.00123 -0.00071 0.00549
O10 0.00000 0.00000 0.00203
O11 0.00323 0.00001 -0.05324
O12 0.00000 0.00000 -0.00240
O13 0.00000 -0.00001 0.01101
O14 0.00000 0.00068 0.00465
O15 0.00056 -0.00032 0.00467
O16 -0.00056 -0.00032 0.00467
O17 -0.00002 -0.01037 0.00717
O18 -0.00917 0.00528 0.00762
O19 0.00874 0.00506 0.00668
O20 -0.00024 0.00000 -0.01216
Al1 0.00000 0.00004 -0.01078
Al2 -0.02856 -0.00007 0.07588
Al3 -0.00111 0.00005 -0.06276
Al4 0.00000 -0.00005 -0.01197
As1 0.00000 0.00001 -0.01588
As2 0.16627 0.00083 0.84714
As3 0.00068 0.00001 0.01422
As4 0.00000 -0.00001 -0.01306
Xe1 0.00000 0.00000 -0.00003
Xe2 -0.00010 0.00000 -0.00153
Xe3 0.00000 0.00000 0.00034
Xe4 0.00000 0.00000 -0.00031

As3 moved by 0.00320 0.00000 0.01465
O1 0.00001 0.00001 -0.01031
O2 0.00024 0.00000 0.01209
O3 -0.00323 -0.00001 0.05318
O4 0.00002 0.01107 -0.00700
O5 0.00978 -0.00563 -0.00745
O6 -0.00934 -0.00540 -0.00651
O7 0.00000 0.00062 -0.00417
O8 0.00056 -0.00033 -0.00419
O9 -0.00056 -0.00033 -0.00419
O10 0.00000 0.00000 0.00229
O11 0.00803 0.00001 0.49603
O12 0.00000 0.00000 -0.00213
O13 -0.00002 -0.00001 -0.01075
O14 -0.00001 -0.00020 -0.00505
O15 -0.00023 0.00013 -0.00510
O16 0.00018 0.00011 -0.00497
O17 0.00659 0.13429 0.11572
O18 0.17824 -0.09903 0.14108
O19 -0.05326 -0.03449 0.08975
O20 0.00006 0.00000 -0.01264
Al1 0.00000 0.00005 0.01178
Al2 0.00111 -0.00004 0.06263
Al3 0.02855 0.00007 -0.07594
Al4 -0.00008 -0.00004 0.01084
As1 0.00000 0.00001 0.01180
As2 -0.00068 -0.00001 -0.01475
As3 -0.16622 -0.00083 -0.84773
As4 0.00014 -0.00001 0.01443
Xe1 0.00000 0.00000 -0.00009
Xe2 0.00000 0.00000 -0.00041
Xe3 0.00000 0.00000 0.00062
Xe4 0.00012 0.00000 0.00119

As3 moved by -0.00320 0.00000 -0.01465
O1 -0.00001 0.00001 0.01144
O2 -0.00023 0.00000 -0.01660
O3 0.00321 -0.00002 -0.05422
O4 -0.00001 -0.01048 0.00656
O5 -0.00934 0.00538 0.00706
O6 0.00887 0.00513 0.00609
O7 0.00000 0.00138 0.00553
O8 0.00123 -0.00071 0.00551
O9 -0.00123 -0.00071 0.00551
O10 0.00000 0.00000 0.00202
O11 -0.00940 0.00001 -0.45094
O12 0.00000 0.00000 -0.00239
O13 0.00002 -0.00001 0.01111
O14 0.00001 0.00081 0.00470
O15 0.00070 -0.00039 0.00479
O16 -0.00065 -0.00038 0.00466
O17 -0.00614 -0.13572 -0.11381
O18 -0.18547 0.10361 -0.14085
O19 0.05077 0.03293 -0.08738
O20 -0.00006 0.00000 0.01666
Al1 0.00000 0.00004 -0.01083
Al2 -0.00121 -0.00004 -0.06402
Al3 -0.02874 0.00008 0.07795
Al4 0.00008 -0.00005 -0.01233
As1 0.00000 0.00001 -0.01591
As2 0.00072 -0.00001 0.01701
As3 0.17713 -0.00089 0.79730
As4 -0.00015 -0.00001 -0.01291
Xe1 0.00000 0.00000 -0.00005
Xe2 0.00000 0.00000 -0.00075
Xe3 0.00000 0.00000 0.00033
Xe4 -0.00011 0.00000 -0.00114

As4 moved by 0.00320 0.00000 0.01465
O1 -0.00321 0.00002 0.05419
O2 0.00000 0.00000 -0.00233
O3 0.00001 -0.00001 -0.01145
O4 0.00000 -0.00007 -0.00511
O5 -0.00009 0.00005 -0.00509
O6 0.00009 0.00005 -0.00509
O7 0.00001 0.01175 -0.00613
O8 0.01044 -0.00602 -0.00664
O9 -0.00997 -0.00576 -0.00566
O10 0.00023 0.00000 0.01630
O11 -0.00002 0.00001 -0.01046
O12 0.00006 0.00000 -0.01660
O13 0.00940 -0.00001 0.45158
O14 0.00614 0.13643 0.11401
O15 0.18609 -0.10397 0.14106
O16 -0.05138 -0.03328 0.08759
O17 -0.00001 -0.00011 -0.00450
O18 -0.00009 0.00005 -0.00458
O19 0.00004 0.00003 -0.00445
O20 0.00000 0.00000 0.00244
Al1 0.00121 0.00004 0.06358
Al2 0.00000 -0.00004 0.01030
Al3 -0.00008 0.00005 0.01251
Al4 0.02874 -0.00008 -0.07777
As1 -0.00072 0.00001 -0.01798
As2 0.00000 -0.00001 0.01505
As3 0.00015 0.00001 0.01207
As4 -0.17714 0.00089 -0.79812
Xe1 0.00000 0.00000 -0.00009
Xe2 0.00000 0.00000 -0.00043
Xe3 0.00000 0.00000 0.00064
Xe4 0.00011 0.00000 0.00119

As4 moved by -0.00320 0.00000 -0.01465
O1 0.00323 0.00001 -0.05320
O2 0.00000 0.00000 -0.00259
O3 -0.00001 -0.00001 0.01028
O4 0.00000 0.00065 0.00460
O5 0.00053 -0.00031 0.00462
O6 -0.00053 -0.00031 0.00462
O7 -0.00002 -0.00976 0.00742
O8 -0.00864 0.00498 0.00787
O9 0.00820 0.00475 0.00693
O10 -0.00024 0.00000 -0.01241
O11 0.00002 0.00001 0.01140
O12 -0.00006 0.00000 0.01268
O13 -0.00803 -0.00001 -0.49537
O14 -0.00659 -0.13360 -0.11551
O15 -0.17766 0.09869 -0.14087
O16 0.05266 0.03414 -0.08955
O17 0.00001 0.00090 0.00526
O18 0.00084 -0.00048 0.00530
O19 -0.00079 -0.00046 0.00518
O20 0.00000 0.00000 0.00218
Al1 -0.00111 0.00005 -0.06316
Al2 0.00000 -0.00005 -0.01221
Al3 0.00008 0.00004 -0.01066
Al4 -0.02855 -0.00007 0.07612
As1 0.00068 0.00001 0.01390
As2 0.00000 -0.00001 -0.01276
As3 -0.00014 0.00001 -0.01527
As4 0.16623 0.00083 0.84688
Xe1 0.00000 0.00000 -0.00005
Xe2 0.00000 0.00000 -0.00073
Xe3 0.00000 0.00000 0.00031
Xe4 -0.00012 0.00000 -0.00115

Xe1 moved by 0.00320 0.00000 0.01465
O1 0.00000 0.00001 0.00054
O2 0.00000 0.00000 -0.00248
O3 0.00000 -0.00001 -0.00054
O4 0.00001 0.00030 -0.00028
O5 0.00023 -0.00013 -0.00026
O6 -0.00023 -0.00013 -0.00026
O7 0.00001 0.00098 0.00063
O8 0.00088 -0.00050 0.00062
O9 -0.00088 -0.00051 0.00061
O10 0.00000 0.00000 0.00214
O11 0.00000 0.00001 0.00051
O12 0.00000 0.00000 -0.00228
O13 0.00000 -0.00001 0.00016
O14 0.00000 0.00030 -0.00019
O15 0.00023 -0.00013 -0.00017
O16 -0.00023 -0.00013 -0.00017
O17 0.00000 0.00040 0.00041
O18 0.00038 -0.00022 0.00039
O19 -0.00038 -0.00022 0.00039
O20 0.00000 0.00000 0.00233
Al1 0.00000 0.00004 0.00047
Al2 0.00000 -0.00004 -0.00103
Al3 0.00000 0.00004 0.00087
Al4 0.00000 -0.00004 -0.00072
As1 -0.00001 0.00001 -0.00206
As2 0.00000 -0.00001 0.00106
As3 0.00000 0.00001 -0.00166
As4 0.00000 -0.00001 0.00078
Xe1 -0.00066 0.00000 -0.00511
Xe2 0.00031 0.00000 0.00209
Xe3 0.00034 0.00000 0.00322
Xe4 0.00000 0.00000 0.00002

Xe1 moved by -0.00320 0.00000 -0.01465
O1 0.00000 0.00001 0.00053
O2 0.00000 0.00000 -0.00244
O3 0.00000 -0.00001 -0.00057
O4 -0.00001 0.00028 -0.00020
O5 0.00021 -0.00013 -0.00018
O6 -0.00021 -0.00012 -0.00018
O7 -0.00001 0.00102 0.00069
O8 0.00091 -0.00053 0.00067
O9 -0.00091 -0.00052 0.00067
O10 0.00000 0.00000 0.00216
O11 0.00000 0.00001 0.00049
O12 0.00000 0.00000 -0.00229
O13 0.00000 -0.00001 0.00013
O14 0.00000 0.00030 -0.00020
O15 0.00023 -0.00013 -0.00018
O16 -0.00023 -0.00013 -0.00018
O17 0.00000 0.00040 0.00039
O18 0.00037 -0.00022 0.00037
O19 -0.00037 -0.00022 0.00037
O20 0.00000 0.00000 0.00233
Al1 0.00000 0.00004 0.00054
Al2 0.00000 -0.00004 -0.00095
Al3 0.00000 0.00004 0.00091
Al4 0.00000 -0.00004 -0.00069
As1 0.00000 0.00001 -0.00196
As2 0.00000 -0.00001 0.00115
As3 0.00000 0.00001 -0.00162
As4 0.00000 -0.00001 0.00083
Xe1 0.00066 0.00000 0.00496
Xe2 -0.00034 0.00000 -0.00334
Xe3 -0.00031 0.00000 -0.00219
Xe4 0.00000 0.00000 0.00003

Xe2 moved by 0.00320 0.00000 0.01465
O1 0.00000 0.00001 0.00042
O2 0.00000 0.00000 -0.00257
O3 -0.00002 -0.00001 -0.00066
O4 0.00035 0.00031 0.00112
O5 0.00033 0.00001 0.00115
O6 -0.00014 -0.00028 0.00112
O7 0.00000 0.00099 0.00061
O8 0.00089 -0.00052 0.00059
O9 -0.00089 -0.00051 0.00059
O10 0.00000 0.00000 0.00215
O11 -0.00001 0.00001 0.00029
O12 0.00000 0.00000 -0.00228
O13 0.00000 -0.00001 0.00003
O14 0.00000 0.00030 -0.00024
O15 0.00023 -0.00013 -0.00023
O16 -0.00023 -0.00013 -0.00023
O17 0.00000 0.00039 0.00035
O18 0.00037 -0.00021 0.00033
O19 -0.00037 -0.00021 0.00033
O20 0.00000 0.00000 0.00249
Al1 0.00000 0.00004 0.00062
Al2 0.00005 -0.00004 -0.00027
Al3 0.00000 0.00004 0.00102
Al4 0.00000 -0.00004 -0.00059
As1 0.00000 0.00001 -0.00187
As2 0.00009 -0.00001 0.00204
As3 0.00000 0.00001 -0.00148
As4 0.00000 -0.00001 0.00095
Xe1 0.00034 0.00000 0.00269
Xe2 -0.00101 0.00000 -0.00864
Xe3 0.00000 0.00000 0.00032
Xe4 0.00000 0.00000 0.00002

Xe2 moved by -0.00320 0.00000 -0.01465
O1 0.00000 0.00001 0.00065
O2 0.00000 0.00000 -0.00226
O3 0.00002 -0.00001 -0.00046
O4 -0.00038 0.00027 -0.00166
O5 0.00010 -0.00027 -0.00165
O6 -0.00030 0.00004 -0.00162
O7 0.00000 0.00100 0.00072
O8 0.00090 -0.00052 0.00070
O9 -0.00090 -0.00052 0.00070
O10 0.00000 0.00000 0.00215
O11 0.00001 0.00001 0.00071
O12 0.00000 0.00000 -0.00229
O13 0.00000 -0.00001 0.00026
O14 0.00000 0.00030 -0.00014
O15 0.00023 -0.00013 -0.00012
O16 -0.00023 -0.00013 -0.00012
O17 0.00000 0.00040 0.00045
O18 0.00038 -0.00022 0.00044
O19 -0.00038 -0.00022 0.00044
O20 0.00000 0.00000 0.00217
Al1 0.00000 0.00004 0.00039
Al2 -0.00006 -0.00004 -0.00174
Al3 0.00000 0.00004 0.00076
Al4 0.00000 -0.00004 -0.00083
As1 0.00000 0.00001 -0.00216
As2 -0.00010 -0.00001 0.00014
As3 0.00000 0.00001 -0.00181
As4 0.00000 -0.00001 0.00065
Xe1 -0.00031 0.00000 -0.00274
Xe2 0.00104 0.00000 0.00766
Xe3 0.00000 0.00000 0.00062
Xe4 0.00000 0.00000 0.00003

Xe3 moved by 0.00320 0.00000 0.01465
O1 -0.00002 0.00001 0.00043
O2 0.00000 0.00000 -0.00245
O3 0.00000 -0.00001 -0.00067
O4 0.00000 0.00028 -0.00029
O5 0.00022 -0.00012 -0.00028
O6 -0.00022 -0.00012 -0.00028
O7 0.00038 0.00103 0.00207
O8 0.00102 -0.00037 0.00206
O9 -0.00082 -0.00069 0.00204
O10 0.00000 0.00000 0.00203
O11 0.00000 0.00001 0.00038
O12 0.00000 0.00000 -0.00212
O13 -0.00001 -0.00001 -0.00006
O14 0.00000 0.00029 -0.00025
O15 0.00022 -0.00013 -0.00023
O16 -0.00023 -0.00013 -0.00023
O17 0.00000 0.00039 0.00035
O18 0.00037 -0.00021 0.00033
O19 -0.00037 -0.00021 0.00033
O20 0.00000 0.00000 0.00234
Al1 0.00005 0.00004 0.00124
Al2 0.00000 -0.00004 -0.00088
Al3 0.00000 0.00004 0.00101
Al4 0.00000 -0.00004 -0.00058
As1 0.00011 0.00001 -0.00103
As2 0.00000 -0.00001 0.00125
As3 0.00000 0.00001 -0.00150
As4 0.00000 -0.00001 0.00097
Xe1 0.00031 0.00000 0.00259
Xe2 0.00000 0.00000 -0.00073
Xe3 -0.00104 0.00000 -0.00769
Xe4 0.00000 0.00000 0.00002

Xe3 moved by -0.00320 0.00000 -0.01465
O1 0.00002 0.00001 0.00063
O2 0.00000 0.00000 -0.00245
O3 0.00000 -0.00001 -0.00044
O4 0.00000 0.00029 -0.00019
O5 0.00022 -0.00013 -0.00017
O6 -0.00022 -0.00013 -0.00017
O7 -0.00035 0.00097 -0.00069
O8 0.00078 -0.00065 -0.00072
O9 -0.00096 -0.00036 -0.00071
O10 0.00000 0.00000 0.00232
O11 0.00000 0.00001 0.00061
O12 0.00000 0.00000 -0.00244
O13 0.00001 -0.00001 0.00035
O14 0.00000 0.00031 -0.00014
O15 0.00024 -0.00014 -0.00012
O16 -0.00023 -0.00013 -0.00012
O17 0.00000 0.00040 0.00045
O18 0.00038 -0.00022 0.00043
O19 -0.00038 -0.00022 0.00043
O20 0.00000 0.00000 0.00233
Al1 -0.00005 0.00004 -0.00020
Al2 0.00000 -0.00004 -0.00111
Al3 0.00000 0.00004 0.00077
Al4 0.00000 -0.00004 -0.00083
As1 -0.00010 0.00001 -0.00296
As2 0.00000 -0.00001 0.00096
As3 0.00000 0.00001 -0.00179
As4 0.00000 -0.00001 0.00064
Xe1 -0.00034 0.00000 -0.00282
Xe2 0.00000 0.00000 -0.00043
Xe3 0.00100 0.00000 0.00855
Xe4 0.00000 0.00000 0.00003

Xe4 moved by 0.00320 0.00000 0.01465
O1 -0.00001 0.00001 0.00020
O2 0.00000 0.00000 -0.00227
O3 -0.00001 -0.00001 -0.00089
O4 0.00000 0.00028 -0.00035
O5 0.00021 -0.00012 -0.00033
O6 -0.00021 -0.00012 -0.00033
O7 0.00000 0.00099 0.00055
O8 0.00089 -0.00051 0.00053
O9 -0.00089 -0.00051 0.00053
O10 0.00000 0.00000 0.00232
O11 -0.00002 0.00001 0.00028
O12 0.00000 0.00000 -0.00253
O13 -0.00002 -0.00001 -0.00007
O14 0.00038 0.00033 0.00124
O15 0.00036 0.00001 0.00127
O16 -0.00015 -0.00031 0.00125
O17 0.00041 0.00043 0.00189
O18 0.00051 -0.00006 0.00188
O19 -0.00029 -0.00041 0.00186
O20 0.00000 0.00000 0.00211
Al1 0.00000 0.00004 0.00077
Al2 0.00000 -0.00004 -0.00073
Al3 0.00007 0.00004 0.00180
Al4 0.00006 -0.00004 0.00018
As1 0.00000 0.00001 -0.00168
As2 0.00000 -0.00001 0.00144
As3 0.00012 0.00001 -0.00045
As4 0.00011 -0.00001 0.00196
Xe1 0.00000 0.00000 -0.00007
Xe2 0.00000 0.00000 -0.00059
Xe3 0.00000 0.00000 0.00047
Xe4 -0.00153 0.00000 -0.01239

Xe4 moved by -0.00320 0.00000 -0.01465
O1 0.00001 0.00001 0.00087
O2 0.00000 0.00000 -0.00263
O3 0.00001 -0.00001 -0.00022
O4 0.00000 0.00030 -0.00013
O5 0.00023 -0.00013 -0.00011
O6 -0.00023 -0.00013 -0.00011
O7 0.00000 0.00101 0.00077
O8 0.00091 -0.00052 0.00076
O9 -0.00090 -0.00052 0.00076
O10 0.00000 0.00000 0.00196
O11 0.00002 0.00001 0.00072
O12 0.00000 0.00000 -0.00214
O13 0.00002 -0.00001 0.00037
O14 -0.00041 0.00027 -0.00168
O15 0.00009 -0.00029 -0.00167
O16 -0.00032 0.00006 -0.00165
O17 -0.00038 0.00037 -0.00103
O18 0.00025 -0.00036 -0.00106
O19 -0.00045 -0.00004 -0.00104
O20 0.00000 0.00000 0.00255
Al1 0.00000 0.00004 0.00024
Al2 0.00000 -0.00004 -0.00125
Al3 -0.00006 0.00004 0.00001
Al4 -0.00007 -0.00004 -0.00162
As1 0.00000 0.00001 -0.00234
As2 0.00000 -0.00001 0.00077
As3 -0.00011 0.00001 -0.00280
As4 -0.00012 -0.00001 -0.00039
Xe1 0.00000 0.00000 -0.00007
Xe2 0.00000 0.00000 -0.00058
Xe3 0.00000 0.00000 0.00048
Xe4 0.00153 0.00000 0.01235
```

### The modes' shifts

Each relaxed mode's eigenvector was applied to the two cells' dynamical matrices, which gives its frequency in each to first order and keeps the modes paired. The bulk modulus from the two cells is 0.1554/0.02400 = 6.5 GPa. For the highest mode the slope is (1589.63 − 1589.86)/0.1554 = -1.48 cm⁻¹ per GPa, and its Grüneisen parameter, the modulus times the slope over the frequency, is 6.5 × -1.48/1589.8 = -0.01. An error bar is half the difference between the slopes from squeezing and from stretching, so it holds both the noise and the curvature.

| cm⁻¹ | Symmetry | Squeezed | Stretched | Slope (cm⁻¹ per GPa) | Grüneisen parameter | Kinetic energy and motion |
| --- | --- | --- | --- | --- | --- | --- |
| 14.29 | E | 15.24 | 13.39 | 11.87 ± 0.18 | 5.38 | O 34%, As 31%, Xe 23% |
| 18.01 | A1 | 18.61 | 16.69 | 12.41 ± 5.15 | 4.46 | O 34%, As 31%, Xe 23% |
| 18.22 | E | 19.52 | 17.01 | 16.19 ± 0.15 | 5.75 | Xe 81% |
| 23.16 | A1 | 24.51 | 21.78 | 17.57 ± 1.03 | 4.91 | Xe 81% |
| 29.92 | E | 31.86 | 28.09 | 24.29 ± 0.33 | 5.26 | Xe 76% |
| 31.53 | E | 34.12 | 29.14 | 32.05 ± 0.16 | 6.58 | Xe 99% |
| 36.24 | E | 38.18 | 34.39 | 24.39 ± 0.50 | 4.36 | Xe 77% |
| 39.29 | A1 | 41.28 | 37.26 | 25.88 ± 1.42 | 4.26 | Xe 76% |
| 42.17 | A1 | 44.81 | 39.53 | 34.01 ± 1.59 | 5.22 | Xe 100% |
| 47.09 | A2 | 48.84 | 45.56 | 21.07 ± 0.44 | 2.90 | O 100% |
| 47.15 | A2 | 48.95 | 45.59 | 21.60 ± 0.58 | 2.97 | O 100% |
| 48.21 | A1 | 50.30 | 46.21 | 26.28 ± 0.63 | 3.53 | Xe 77% |
| 50.03 | A2 | 51.66 | 48.57 | 19.89 ± 0.31 | 2.57 | O 100% |
| 50.23 | A2 | 51.90 | 48.74 | 20.29 ± 0.29 | 2.62 | O 100% |
| 77.67 | A1 | 77.90 | 77.39 | 3.30 ± 0.47 | 0.28 | O 93%; shifts O₂ groups |
| 78.16 | A1 | 78.48 | 77.55 | 6.00 ± 2.22 | 0.50 | O 92%; shifts O₂ groups |
| 83.91 | E | 84.20 | 83.65 | 3.55 ± 0.02 | 0.27 | As 48%, O 40% |
| 84.13 | E | 84.47 | 83.82 | 4.17 ± 0.01 | 0.32 | As 48%, O 40% |
| 107.65 | E | 107.78 | 107.50 | 1.79 ± 0.13 | 0.11 | O 93%; shifts O₂ groups |
| 107.67 | E | 107.81 | 107.53 | 1.81 ± 0.13 | 0.11 | O 93%; shifts O₂ groups |
| 111.08 | E | 111.05 | 111.07 | -0.14 ± 0.23 | -0.01 | O 97%; turns O₂ groups |
| 111.09 | E | 111.06 | 111.07 | -0.02 ± 0.26 | 0.00 | O 97%; turns O₂ groups |
| 122.04 | E | 122.05 | 122.04 | 0.09 ± 0.05 | 0.00 | O 87% |
| 122.20 | E | 122.22 | 122.19 | 0.16 ± 0.06 | 0.01 | O 87% |
| 186.76 | E | 186.68 | 186.85 | -1.07 ± 0.08 | -0.04 | O 97% |
| 186.84 | E | 186.77 | 186.92 | -1.01 ± 0.08 | -0.04 | O 97% |
| 195.43 | A1 | 195.33 | 195.49 | -1.04 ± 0.26 | -0.03 | As 69%, O 17% |
| 195.94 | A1 | 195.87 | 195.95 | -0.49 ± 0.28 | -0.02 | As 69%, O 17% |
| 303.57 | E | 303.61 | 303.54 | 0.44 ± 0.02 | 0.01 | O 79% |
| 303.61 | E | 303.65 | 303.58 | 0.44 ± 0.03 | 0.01 | O 79% |
| 314.05 | E | 314.01 | 314.10 | -0.62 ± 0.08 | -0.01 | O 80% |
| 314.36 | E | 314.34 | 314.39 | -0.31 ± 0.08 | -0.01 | O 80% |
| 317.89 | E | 317.84 | 317.95 | -0.72 ± 0.08 | -0.01 | O 81% |
| 318.12 | E | 318.09 | 318.16 | -0.44 ± 0.08 | -0.01 | O 81% |
| 334.61 | A1 | 334.84 | 334.37 | 3.04 ± 0.27 | 0.06 | O 60%, Al 39% |
| 334.86 | A1 | 335.10 | 334.59 | 3.31 ± 0.34 | 0.06 | O 60%, Al 39% |
| 362.10 | E | 362.11 | 362.08 | 0.23 ± 0.01 | 0.00 | O 88% |
| 362.10 | E | 362.12 | 362.08 | 0.27 ± 0.01 | 0.00 | O 88% |
| 449.93 | A1 | 450.04 | 449.81 | 1.47 ± 0.10 | 0.02 | As 43%, Al 39%, O 19% |
| 450.19 | A1 | 450.28 | 450.08 | 1.31 ± 0.20 | 0.02 | Al 42%, As 41%, O 16% |
| 530.62 | A1 | 530.20 | 530.99 | -5.13 ± 0.11 | -0.06 | O 63%, Al 35% |
| 561.36 | A1 | 561.55 | 561.14 | 2.61 ± 0.29 | 0.03 | O 67%, Al 30% |
| 602.55 | E | 602.95 | 602.15 | 5.19 ± 0.26 | 0.06 | Al 55%, O 23%, As 22% |
| 603.05 | E | 603.49 | 602.61 | 5.66 ± 0.27 | 0.06 | Al 55%, O 23%, As 22% |
| 603.14 | E | 603.58 | 602.70 | 5.62 ± 0.27 | 0.06 | Al 55%, O 23%, As 22% |
| 603.55 | E | 604.02 | 603.08 | 6.05 ± 0.26 | 0.06 | Al 55%, O 23%, As 22% |
| 643.40 | A1 | 643.66 | 643.13 | 3.40 ± 0.24 | 0.03 | Al 43%, O 36%, As 21% |
| 643.52 | A1 | 643.78 | 643.24 | 3.47 ± 0.26 | 0.03 | Al 43%, O 36%, As 21% |
| 947.48 | E | 948.22 | 946.75 | 9.49 ± 0.45 | 0.06 | O 84%; stretches As–O and Al–O |
| 947.53 | E | 948.27 | 946.79 | 9.52 ± 0.46 | 0.07 | O 84%; stretches As–O and Al–O |
| 947.60 | E | 948.35 | 946.85 | 9.63 ± 0.46 | 0.07 | O 84%; stretches As–O and Al–O |
| 947.65 | E | 948.40 | 946.90 | 9.63 ± 0.46 | 0.07 | O 84%; stretches As–O and Al–O |
| 984.58 | A1 | 985.27 | 983.88 | 8.91 ± 0.49 | 0.06 | O 87%; stretches As–O and Al–O |
| 984.59 | A1 | 985.29 | 983.89 | 8.98 ± 0.44 | 0.06 | O 87%; stretches As–O and Al–O |
| 1031.07 | A1 | 1031.65 | 1030.48 | 7.52 ± 0.42 | 0.05 | O 100%; stretches As–O and Al–O |
| 1031.12 | A1 | 1031.71 | 1030.53 | 7.62 ± 0.38 | 0.05 | O 100%; stretches As–O and Al–O |
| 1032.48 | A1 | 1033.09 | 1031.86 | 7.92 ± 0.39 | 0.05 | O 94%; stretches As–O and Al–O |
| 1033.82 | A1 | 1034.48 | 1033.16 | 8.50 ± 0.40 | 0.05 | O 94%; stretches As–O and Al–O |
| 1085.42 | A1 | 1085.45 | 1085.36 | 0.57 ± 0.17 | 0.00 | O 86%; stretches Al–O and As–O |
| 1115.96 | A1 | 1116.52 | 1115.39 | 7.27 ± 0.39 | 0.04 | O 84%; stretches As–O and Al–O |
| 1589.74 | A1 | 1589.60 | 1589.86 | -1.68 ± 0.06 | -0.01 | O 100%; stretches O–O |
| 1589.76 | A1 | 1589.63 | 1589.86 | -1.48 ± 0.12 | -0.01 | O 100%; stretches O–O |

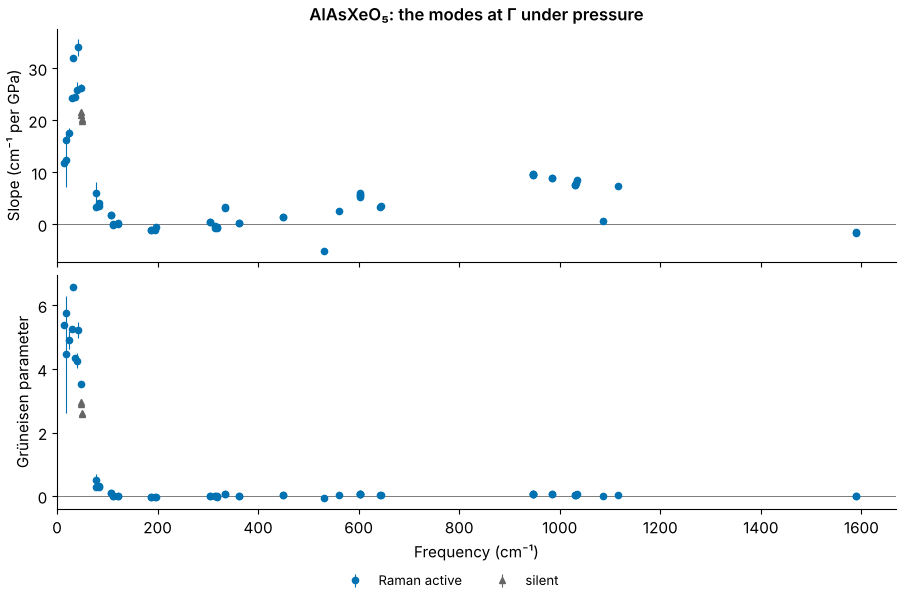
The slope with pressure (top) and the Grüneisen parameter (bottom) of each mode at Γ of polymorph S16 of AlAsXeO5. An error bar is half the difference between the slopes from squeezing and from stretching.

The error bars are numerical, and rounded up. They leave out the functional's own error, which is usually the larger, and all effects of temperature.


```
Our DFT code, r²SCAN+rVV10 with spin, the forces in the squeezed cell: 32 atoms (P3m1 at rest), 6×6×2 k-points, 500 eV, 12 s (median of 57 runs) on one NVIDIA GB200 GPU
Our DFT code, r²SCAN+rVV10 with spin, the forces in the stretched cell: 32 atoms (P3m1 at rest), 6×6×2 k-points, 500 eV, 12 s (median of 57 runs) on one NVIDIA GB200 GPU
```

## The linear electro-optic effect: polymorph S16 of AlAsXeO5

The modes are from r²SCAN+rVV10, and the response to a field from HSE06, in our DFT code. The log of the vibrations tells of the spins.

A field changes the inverse of ε∞ by r times the field, which is the linear electro-optic effect. In a field too fast for the crystal to change its shape, r has two parts. The electrons' is −4d/n⁴ along a principal axis, from the second-harmonic tensor d that was calculated for the second harmonics, in HSE06. In pm/V, with the light's pairs xx, yy, zz, yz, xz and xy as rows and the field along x, y and z as columns, it is:

```
0.000  0.000  0.001
0.000  0.000  0.001
0.000  0.000  0.000
0.000  0.001  0.000
0.001  0.000  0.000
0.000  0.000  0.000
```

The ions' part comes from modes that both carry a dipole p and have a Raman tensor R. A field E moves the mode by p·E/ω², which changes ε∞ by 4πR/V times that. The dipoles and tensors are those calculated for the infrared and Raman spectra. The tensors are from frozen modes in HSE06, in version 0.2.0. Each mode gives the following to r₃₃, the largest entry of the whole, and to its own largest entry, in pm/V:

| cm⁻¹ | Symmetry | Size of p (e/√amu) | Size of R (Å²/√amu) | To r₃₃ | Its largest |
| --- | --- | --- | --- | --- | --- |
| 14.3 | E | 0.0000 | 0.021 | 0.0000 | 0.0000 |
| 18.0 | A1 | 0.0000 | 0.020 | 0.0002 | 0.0002 |
| 18.2 | E | 0.0004 | 0.073 | 0.0000 | 0.0030 |
| 23.2 | A1 | 0.0008 | 0.002 | 0.0000 | 0.0002 |
| 29.9 | E | 0.0001 | 0.038 | 0.0000 | 0.0001 |
| 31.5 | E | 0.0000 | 0.164 | 0.0000 | 0.0001 |
| 36.2 | E | 0.0019 | 0.076 | 0.0000 | 0.0041 |
| 39.3 | A1 | 0.0000 | 0.032 | 0.0000 | 0.0000 |
| 42.2 | A1 | 0.0005 | 0.001 | 0.0000 | 0.0000 |
| 48.2 | A1 | 0.0038 | 0.000 | 0.0001 | 0.0001 |
| 77.7 | A1 | 0.0034 | 0.000 | 0.0000 | 0.0000 |
| 78.2 | A1 | 0.0038 | 0.001 | 0.0000 | 0.0000 |
| 83.9 | E | 0.0000 | 0.597 | 0.0000 | 0.0000 |
| 84.1 | E | 0.0010 | 0.032 | 0.0000 | 0.0002 |
| 107.6 | E | 0.0058 | 0.014 | 0.0000 | 0.0003 |
| 107.7 | E | 0.1383 | 0.005 | 0.0000 | 0.0021 |
| 111.1 | E | 0.0017 | 0.417 | 0.0000 | 0.0022 |
| 111.1 | E | 0.0000 | 1.172 | 0.0000 | 0.0002 |
| 122.0 | E | 0.0007 | 0.010 | 0.0000 | 0.0000 |
| 122.2 | E | 0.0004 | 0.122 | 0.0000 | 0.0001 |
| 186.8 | E | 0.4786 | 0.001 | 0.0000 | 0.0006 |
| 186.8 | E | 0.0109 | 0.001 | 0.0000 | 0.0000 |
| 195.4 | A1 | 0.0013 | 0.607 | -0.0008 | 0.0014 |
| 195.9 | A1 | 0.0001 | 0.018 | 0.0000 | 0.0000 |
| 303.6 | E | 0.0528 | 0.006 | 0.0000 | 0.0001 |
| 303.6 | E | 0.0056 | 0.004 | 0.0000 | 0.0000 |
| 314.1 | E | 0.0718 | 0.007 | 0.0000 | 0.0002 |
| 314.4 | E | 0.0006 | 1.424 | 0.0000 | 0.0003 |
| 317.9 | E | 1.5833 | 0.002 | 0.0000 | 0.0010 |
| 318.1 | E | 0.0093 | 0.046 | 0.0000 | 0.0002 |
| 334.6 | A1 | 0.0010 | 2.074 | 0.0017 | 0.0017 |
| 334.9 | A1 | 0.0000 | 0.097 | 0.0000 | 0.0000 |
| 362.1 | E | 0.0001 | 1.105 | 0.0000 | 0.0000 |
| 362.1 | E | 0.0001 | 0.260 | 0.0000 | 0.0000 |
| 449.9 | A1 | 0.1701 | 0.005 | -0.0004 | 0.0004 |
| 450.2 | A1 | 0.0082 | 0.003 | 0.0000 | 0.0000 |
| 530.6 | A1 | 1.0638 | 0.003 | 0.0004 | 0.0007 |
| 561.4 | A1 | 0.0003 | 0.006 | 0.0000 | 0.0000 |
| 602.6 | E | 0.5904 | 0.004 | 0.0000 | 0.0002 |
| 603.0 | E | 0.0236 | 0.473 | 0.0000 | 0.0009 |
| 603.1 | E | 0.3301 | 0.030 | 0.0000 | 0.0009 |
| 603.6 | E | 0.0024 | 0.947 | 0.0000 | 0.0002 |
| 643.4 | A1 | 0.0016 | 0.147 | 0.0000 | 0.0000 |
| 643.5 | A1 | 0.0002 | 2.385 | -0.0001 | 0.0001 |
| 947.5 | E | 0.4157 | 0.451 | 0.0000 | 0.0068 |
| 947.5 | E | 1.5779 | 1.369 | 0.0000 | 0.0783 |
| 947.6 | E | 2.1925 | 0.975 | 0.0000 | 0.0775 |
| 947.7 | E | 0.5834 | 0.293 | 0.0000 | 0.0062 |
| 984.6 | A1 | 0.0008 | 1.283 | 0.0000 | 0.0001 |
| 984.6 | A1 | 0.0001 | 0.312 | 0.0000 | 0.0000 |
| 1031.1 | A1 | 0.0063 | 3.023 | -0.0007 | 0.0013 |
| 1031.1 | A1 | 0.0031 | 0.400 | 0.0000 | 0.0001 |
| 1032.5 | A1 | 0.3623 | 0.039 | 0.0005 | 0.0010 |
| 1033.8 | A1 | 0.0037 | 0.029 | 0.0000 | 0.0000 |
| 1085.4 | A1 | 1.4005 | 0.003 | 0.0002 | 0.0002 |
| 1116.0 | A1 | 0.0001 | 0.007 | 0.0000 | 0.0000 |
| 1589.7 | A1 | 0.0005 | 2.316 | 0.0000 | 0.0000 |
| 1589.8 | A1 | 0.0006 | 1.897 | 0.0000 | 0.0000 |

Together with the electrons' part, the tensor at zero strain is:

```
 0.000  -0.001  -0.001
 0.000   0.001  -0.001
 0.000   0.000   0.001
 0.000   0.001   0.000
 0.001   0.000   0.000
-0.001   0.000   0.000
```

So r₃₃ is 0.000 from the electrons plus 0.001 from the ions, or 0.001 pm/V. The estimate for d gives an error under 0.001, an error of 0.0111 Å² in each atom's Raman slopes 0.001, the tests of the frequencies 0.000 and the error of ε∞ 0.000, which is 0.001 in quadrature. A slow field also strains the crystal, which adds a part that isn't included. The light's frequency is taken as zero.

The entries depend on the axes, which are the Cartesian ones of the relaxed cell. Over all directions the largest coefficient is 0.0014, with the light polarised along (-0.78, 0.45, -0.42) and the field along (0.80, -0.46, -0.38).

The error bars are numerical, and rounded up. They leave out the functional's own error, which is usually the larger, and all effects of temperature.

## Thermal conductivity of the lattice of polymorph S16

The phonons here are calculated in the learned interatomic potential that was used for the structure search.

Phonons carry heat in two ways. Each mode travels as a particle until it is scattered, which gives κ = Σ c·v·v·τ/V from its heat capacity c, group velocity v and lifetime τ. Where branches lie closer together than their widths, heat also passes between them like a wave. That second part, the coherence, comes from the terms of the Green–Kubo formula that join two different branches at one wave vector, each weighted by a Lorentzian of their difference in frequency with the sum of their widths. It is negligible in simple crystals, but its share grows with temperature, and it can dominate in large or soft cells. Both need the modes' widths, and so the cubic part of the energy.

### Polymorph S16

The structure (64 atoms in the primitive cell) is at rest in the potential, and its harmonic constants come from a supercell of 2176 atoms.

#### How anharmonic it is

Six supercells were drawn at each temperature from the harmonic phonons' own distribution of displacements, with zero-point motion and without modes under 0.3 THz. The measure is the rms of the force that the harmonic constants miss, over the rms of the whole force. The test's supercell is smaller than the phonons', and has harmonic constants of its own. Perturbation theory is taken here to be rough where that passes 0.4.

| T (K) | All atoms | O | Al | As | Xe |
| --- | --- | --- | --- | --- | --- |
| 100 | 0.331 | 0.383 | 0.203 | 0.172 | 0.426 |
| 300 | 0.522 | 0.604 | 0.238 | 0.215 | 0.746 |
| 600 | 0.642 | 0.729 | 0.284 | 0.297 | 0.888 |

#### Third-order force constants

Each atom of the primitive cell was moved by ±0.03 Å along each axis, together with each atom within 5.97 Å of it, in a supercell of 256 atoms. That took 127,008 supercells. From the force F on a third atom, Φ = −[F(+,+) − F(+,−) − F(−,+) + F(−,−)]/(4h²), where h is the step. The constants were kept for the 108,748 ordered sets of three atoms, the first in the primitive cell, that all lie within that range of one another. They should not depend on the order of the three, and averaging over the orders changed them by 0.21%. They should also sum to zero over any one atom, since moving the whole crystal costs nothing. The cut-off breaks that rule slightly, and restoring it changed them by 0.18%.

#### Widths

A mode decays into two others, or merges with one, at a rate given by the golden rule, and its width is that rate over 2π. The sum runs over a mesh of 96 wave vectors, of which 35 are distinct, with tetrahedra for the conservation of energy. Natural isotopes add a width that doesn't depend on temperature. Widths here are full widths in THz, and a lifetime is τ = 1/(2π × width). These are the optical modes at Γ. The rule fails for a mode that is wider than its frequency, and overstates the isotopes' width in a flat branch. No separate long-range electric term is added to the phonons, so the splitting of longitudinal from transverse optical modes is missing at Γ and rough near it.

| Mode | THz | Width at 100 K | 300 K | 600 K | From isotopes | Lifetime at 300 K (ps) |
| --- | --- | --- | --- | --- | --- | --- |
| 4 | 0.28 | 0.0418 | 0.1270 | 0.2542 | 0.0001 | 1.25 |
| 5 | 0.33 | 0.0384 | 0.1161 | 0.2324 | 0.0001 | 1.37 |
| 6 | 0.33 | 0.0278 | 0.0844 | 0.1690 | 0.0001 | 1.88 |
| 7 | 0.38 | 0.2032 | overdamped | overdamped | 0.0000 | overdamped |
| 8 | 0.38 | 0.1202 | 0.3656 | overdamped | 0.0000 | 0.435 |
| 9 | 0.48 | 0.0407 | 0.1228 | 0.2457 | 0.0000 | 1.30 |
| 10 | 0.48 | 0.0454 | 0.1369 | 0.2740 | 0.0000 | 1.16 |
| 11 | 0.49 | 0.0064 | 0.0196 | 0.0393 | 0.0000 | 8.11 |
| 12 | 0.64 | 0.0190 | 0.0574 | 0.1148 | 0.0000 | 2.77 |
| 13 | 0.68 | 0.2246 | 0.6749 | overdamped | 0.0002 | 0.236 |
| 14 | 0.72 | 0.1476 | 0.4451 | overdamped | 0.0006 | 0.357 |
| 15 | 0.75 | 0.0200 | 0.0605 | 0.1212 | 0.0017 | 2.56 |
| 16 | 0.78 | 0.2308 | 0.6960 | overdamped | 0.0001 | 0.229 |
| 17 | 0.78 | 0.2761 | overdamped | overdamped | 0.0001 | overdamped |
| 18 | 0.80 | 0.0085 | 0.0259 | 0.0520 | 0.0004 | 6.04 |
| 19 | 0.87 | 0.0452 | 0.1365 | 0.2732 | 0.0001 | 1.17 |
| 20 | 0.87 | 0.0457 | 0.1381 | 0.2764 | 0.0001 | 1.15 |
| 21 | 0.93 | 0.0225 | 0.0678 | 0.1356 | 0.0006 | 2.33 |
| 22 | 0.94 | 0.1472 | 0.4423 | 0.8847 | 0.0008 | 0.359 |
| 23 | 0.95 | 0.0309 | 0.0927 | 0.1854 | 0.0001 | 1.71 |
| 24 | 0.95 | 0.0355 | 0.1064 | 0.2129 | 0.0002 | 1.49 |
| 25 | 1.07 | 0.0756 | 0.2271 | 0.4543 | 0.0010 | 0.698 |
| 26 | 1.09 | 0.3402 | 1.0168 | overdamped | 0.0041 | 0.156 |
| 27 | 1.10 | 0.6009 | overdamped | overdamped | 0.0022 | overdamped |
| 28 | 1.14 | 0.0151 | 0.0457 | 0.0916 | 0.0352 | 1.97 |
| 29 | 1.18 | 0.4462 | overdamped | overdamped | 0.0003 | overdamped |
| 30 | 1.29 | 0.3068 | 0.9162 | overdamped | 0.0002 | 0.174 |
| 31 | 1.38 | 0.0373 | 0.1246 | 0.2524 | 0.0000 | 1.28 |
| 32 | 1.38 | 0.0414 | 0.1368 | 0.2766 | 0.0000 | 1.16 |
| 33 | 1.62 | 0.1266 | 0.4295 | 0.8728 | 0.0000 | 0.371 |
| 34 | 1.62 | 0.1258 | 0.4277 | 0.8691 | 0.0000 | 0.372 |
| 35 | 1.71 | 0.1172 | 0.4006 | 0.8144 | 0.0000 | 0.397 |
| 36 | 1.71 | 0.1197 | 0.4089 | 0.8312 | 0.0000 | 0.389 |
| 37 | 2.20 | 0.0121 | 0.0472 | 0.0972 | 0.0004 | 3.34 |
| 38 | 2.20 | 0.0123 | 0.0476 | 0.0977 | 0.0004 | 3.32 |
| 39 | 2.31 | 0.0295 | 0.1041 | 0.2127 | 0.0000 | 1.53 |
| 40 | 2.32 | 0.0306 | 0.1073 | 0.2192 | 0.0000 | 1.48 |
| 41 | 2.34 | 0.0129 | 0.0469 | 0.0958 | 0.0003 | 3.37 |
| 42 | 2.34 | 0.0125 | 0.0450 | 0.0918 | 0.0003 | 3.52 |
| 43 | 2.57 | 0.0090 | 0.0332 | 0.0684 | 0.0000 | 4.80 |
| 44 | 2.57 | 0.0094 | 0.0346 | 0.0715 | 0.0000 | 4.59 |
| 45 | 2.57 | 0.0089 | 0.0334 | 0.0692 | 0.0000 | 4.76 |
| 46 | 2.57 | 0.0085 | 0.0318 | 0.0659 | 0.0000 | 5.00 |
| 47 | 2.75 | 0.0135 | 0.0454 | 0.0924 | 0.0000 | 3.51 |
| 48 | 2.76 | 0.0127 | 0.0430 | 0.0877 | 0.0000 | 3.70 |
| 49 | 3.05 | 0.0155 | 0.0598 | 0.1235 | 0.0002 | 2.65 |
| 50 | 3.05 | 0.0154 | 0.0594 | 0.1228 | 0.0002 | 2.67 |
| 51 | 3.29 | 0.0168 | 0.0545 | 0.1101 | 0.0010 | 2.87 |
| 52 | 3.29 | 0.0173 | 0.0559 | 0.1128 | 0.0008 | 2.81 |
| 53 | 3.39 | 0.0102 | 0.0339 | 0.0685 | 0.0003 | 4.67 |
| 54 | 3.39 | 0.0102 | 0.0338 | 0.0684 | 0.0002 | 4.68 |
| 55 | 3.39 | 0.0099 | 0.0330 | 0.0668 | 0.0003 | 4.79 |
| 56 | 3.39 | 0.0101 | 0.0336 | 0.0680 | 0.0003 | 4.70 |
| 57 | 3.62 | 0.0138 | 0.0529 | 0.1089 | 0.0041 | 2.79 |
| 58 | 3.62 | 0.0141 | 0.0536 | 0.1101 | 0.0059 | 2.67 |
| 59 | 3.62 | 0.0185 | 0.0756 | 0.1578 | 0.0013 | 2.07 |
| 60 | 3.62 | 0.0199 | 0.0819 | 0.1710 | 0.0021 | 1.89 |
| 61 | 3.63 | 0.0195 | 0.0802 | 0.1676 | 0.0020 | 1.94 |
| 62 | 3.63 | 0.0185 | 0.0765 | 0.1599 | 0.0013 | 2.05 |
| 63 | 3.67 | 0.0294 | 0.0985 | 0.1996 | 0.0038 | 1.55 |
| 64 | 3.67 | 0.0291 | 0.0973 | 0.1970 | 0.0033 | 1.58 |
| 65 | 3.74 | 0.0205 | 0.0827 | 0.1725 | 0.0002 | 1.92 |
| 66 | 3.75 | 0.0220 | 0.0907 | 0.1899 | 0.0002 | 1.75 |
| 67 | 3.75 | 0.0206 | 0.0843 | 0.1763 | 0.0002 | 1.88 |
| 68 | 3.75 | 0.0221 | 0.0913 | 0.1911 | 0.0002 | 1.74 |
| 69 | 3.84 | 0.0236 | 0.0969 | 0.2035 | 0.0002 | 1.64 |
| 70 | 3.85 | 0.0240 | 0.0985 | 0.2070 | 0.0002 | 1.61 |
| 71 | 4.21 | 0.0146 | 0.0619 | 0.1302 | 0.0002 | 2.56 |
| 72 | 4.22 | 0.0148 | 0.0626 | 0.1313 | 0.0002 | 2.54 |
| 73 | 4.26 | 0.0093 | 0.0349 | 0.0726 | 0.0001 | 4.55 |
| 74 | 4.27 | 0.0092 | 0.0348 | 0.0727 | 0.0001 | 4.56 |
| 75 | 4.35 | 0.0173 | 0.0668 | 0.1391 | 0.0002 | 2.38 |
| 76 | 4.35 | 0.0175 | 0.0675 | 0.1404 | 0.0002 | 2.35 |
| 77 | 4.74 | 0.0564 | 0.1881 | 0.3864 | 0.0003 | 0.845 |
| 78 | 4.74 | 0.0542 | 0.1816 | 0.3733 | 0.0003 | 0.875 |
| 79 | 5.88 | 0.1764 | 0.5335 | 1.0761 | 0.0001 | 0.298 |
| 80 | 5.88 | 0.1891 | 0.5652 | 1.1380 | 0.0002 | 0.281 |
| 81 | 5.88 | 0.1700 | 0.5137 | 1.0362 | 0.0001 | 0.310 |
| 82 | 5.89 | 0.1835 | 0.5499 | 1.1076 | 0.0001 | 0.289 |
| 83 | 5.97 | 0.1363 | 0.3884 | 0.7800 | 0.0000 | 0.410 |
| 84 | 5.97 | 0.1365 | 0.3868 | 0.7761 | 0.0000 | 0.411 |
| 85 | 6.01 | 0.0363 | 0.1021 | 0.2035 | 0.0000 | 1.56 |
| 86 | 6.02 | 0.0344 | 0.0977 | 0.1950 | 0.0000 | 1.63 |
| 87 | 6.66 | 0.0482 | 0.1608 | 0.3314 | 0.0001 | 0.989 |
| 88 | 6.67 | 0.0470 | 0.1577 | 0.3254 | 0.0001 | 1.01 |
| 89 | 7.35 | 0.1565 | 0.4208 | 0.8394 | 0.0001 | 0.378 |
| 90 | 7.37 | 0.1464 | 0.3949 | 0.7876 | 0.0001 | 0.403 |
| 91 | 7.62 | 0.1333 | 0.3563 | 0.7115 | 0.0000 | 0.447 |
| 92 | 7.66 | 0.1258 | 0.3372 | 0.6735 | 0.0000 | 0.472 |
| 93 | 8.47 | 0.0782 | 0.2710 | 0.5775 | 0.0000 | 0.587 |
| 94 | 8.47 | 0.0779 | 0.2582 | 0.5436 | 0.0000 | 0.616 |
| 95 | 8.55 | 0.0643 | 0.2262 | 0.4793 | 0.0002 | 0.703 |
| 96 | 8.55 | 0.0649 | 0.2260 | 0.4776 | 0.0002 | 0.704 |
| 97 | 9.37 | 0.0228 | 0.0813 | 0.1752 | 0.0004 | 1.95 |
| 98 | 9.40 | 0.0239 | 0.0831 | 0.1781 | 0.0002 | 1.91 |
| 99 | 9.42 | 0.0542 | 0.1582 | 0.3227 | 0.0007 | 1.00 |
| 100 | 9.43 | 0.0493 | 0.1459 | 0.2981 | 0.0010 | 1.08 |
| 101 | 9.43 | 0.0541 | 0.1577 | 0.3217 | 0.0009 | 1.00 |
| 102 | 9.43 | 0.0484 | 0.1436 | 0.2933 | 0.0013 | 1.10 |
| 103 | 9.79 | 0.0484 | 0.1618 | 0.3350 | 0.0001 | 0.984 |
| 104 | 9.79 | 0.0492 | 0.1654 | 0.3434 | 0.0001 | 0.962 |
| 105 | 9.80 | 0.0163 | 0.0693 | 0.1533 | 0.0005 | 2.28 |
| 106 | 9.80 | 0.0160 | 0.0669 | 0.1477 | 0.0008 | 2.35 |
| 107 | 9.81 | 0.0166 | 0.0695 | 0.1532 | 0.0013 | 2.25 |
| 108 | 9.81 | 0.0168 | 0.0693 | 0.1524 | 0.0014 | 2.25 |
| 109 | 9.99 | 0.0348 | 0.1203 | 0.2509 | 0.0012 | 1.31 |
| 110 | 9.99 | 0.0346 | 0.1177 | 0.2443 | 0.0011 | 1.34 |
| 111 | 9.99 | 0.0332 | 0.1080 | 0.2235 | 0.0010 | 1.46 |
| 112 | 10.00 | 0.0324 | 0.1052 | 0.2173 | 0.0009 | 1.50 |
| 113 | 10.24 | 0.0495 | 0.1138 | 0.2206 | 0.0010 | 1.39 |
| 114 | 10.24 | 0.0502 | 0.1153 | 0.2235 | 0.0011 | 1.37 |
| 115 | 10.29 | 0.1048 | 0.2370 | 0.4589 | 0.0011 | 0.668 |
| 116 | 10.29 | 0.1068 | 0.2412 | 0.4669 | 0.0011 | 0.657 |
| 117 | 10.52 | 0.0625 | 0.1570 | 0.3114 | 0.0003 | 1.01 |
| 118 | 10.53 | 0.0623 | 0.1568 | 0.3114 | 0.0003 | 1.01 |
| 119 | 10.74 | 0.0707 | 0.1746 | 0.3489 | 0.0005 | 0.909 |
| 120 | 10.77 | 0.0712 | 0.1774 | 0.3557 | 0.0006 | 0.894 |
| 121 | 11.16 | 0.1194 | 0.2812 | 0.5556 | 0.0006 | 0.565 |
| 122 | 11.17 | 0.1195 | 0.2815 | 0.5567 | 0.0007 | 0.564 |
| 123 | 11.35 | 0.0235 | 0.0678 | 0.1412 | 0.0014 | 2.30 |
| 124 | 11.35 | 0.0232 | 0.0674 | 0.1405 | 0.0014 | 2.32 |
| 125 | 11.35 | 0.0226 | 0.0655 | 0.1366 | 0.0012 | 2.38 |
| 126 | 11.35 | 0.0225 | 0.0659 | 0.1378 | 0.0012 | 2.37 |
| 127 | 11.60 | 0.0188 | 0.0674 | 0.1448 | 0.0005 | 2.34 |
| 128 | 11.60 | 0.0193 | 0.0688 | 0.1473 | 0.0005 | 2.30 |
| 129 | 13.50 | 0.1188 | 0.3230 | 0.6620 | 0.0002 | 0.492 |
| 130 | 13.53 | 0.1230 | 0.3262 | 0.6643 | 0.0002 | 0.488 |
| 131 | 13.76 | 0.2077 | 0.4629 | 0.9090 | 0.0000 | 0.344 |
| 132 | 13.76 | 0.1913 | 0.4296 | 0.8453 | 0.0000 | 0.370 |
| 133 | 16.02 | 0.0941 | 0.2073 | 0.4057 | 0.0010 | 0.764 |
| 134 | 16.04 | 0.0990 | 0.2178 | 0.4261 | 0.0014 | 0.726 |
| 135 | 16.22 | 0.0534 | 0.1105 | 0.2113 | 0.0007 | 1.43 |
| 136 | 17.01 | 0.1052 | 0.2090 | 0.4003 | 0.0002 | 0.761 |
| 137 | 17.12 | 0.0823 | 0.1566 | 0.2942 | 0.0004 | 1.01 |
| 138 | 17.12 | 0.0975 | 0.1907 | 0.3625 | 0.0003 | 0.833 |
| 139 | 18.10 | 0.1345 | 0.2392 | 0.4436 | 0.0012 | 0.662 |
| 140 | 18.19 | 0.0775 | 0.1413 | 0.2657 | 0.0008 | 1.12 |
| 141 | 18.19 | 0.0788 | 0.1433 | 0.2694 | 0.0008 | 1.10 |
| 142 | 18.20 | 0.1360 | 0.2385 | 0.4397 | 0.0010 | 0.664 |
| 143 | 18.21 | 0.0729 | 0.1351 | 0.2558 | 0.0009 | 1.17 |
| 144 | 18.21 | 0.0763 | 0.1416 | 0.2676 | 0.0009 | 1.12 |
| 145 | 18.22 | 0.0785 | 0.1437 | 0.2695 | 0.0007 | 1.10 |
| 146 | 18.22 | 0.0829 | 0.1502 | 0.2813 | 0.0006 | 1.06 |
| 147 | 18.22 | 0.0780 | 0.1425 | 0.2673 | 0.0006 | 1.11 |
| 148 | 18.22 | 0.0801 | 0.1460 | 0.2737 | 0.0006 | 1.09 |
| 149 | 18.26 | 0.0715 | 0.1407 | 0.2745 | 0.0029 | 1.11 |
| 150 | 18.26 | 0.0711 | 0.1403 | 0.2745 | 0.0027 | 1.11 |
| 151 | 18.29 | 0.0754 | 0.1423 | 0.2755 | 0.0014 | 1.11 |
| 152 | 18.29 | 0.0748 | 0.1414 | 0.2742 | 0.0013 | 1.11 |
| 153 | 18.32 | 0.1101 | 0.1990 | 0.3817 | 0.0022 | 0.791 |
| 154 | 18.33 | 0.1064 | 0.1933 | 0.3704 | 0.0033 | 0.809 |
| 155 | 19.55 | 0.0830 | 0.1668 | 0.3397 | 0.0000 | 0.954 |
| 156 | 19.55 | 0.0753 | 0.1566 | 0.3219 | 0.0000 | 1.02 |
| 157 | 29.12 | 0.0795 | 0.1713 | 0.3314 | 0.0346 | 0.773 |
| 158 | 29.12 | 0.0758 | 0.1660 | 0.3223 | 0.0633 | 0.694 |
| 159 | 29.12 | 0.0891 | 0.1662 | 0.3099 | 0.1737 | 0.468 |
| 160 | 29.13 | 0.0790 | 0.1534 | 0.2894 | 0.1919 | 0.461 |
| 161 | 29.13 | 0.0788 | 0.1505 | 0.2825 | 0.3081 | 0.347 |
| 162 | 29.14 | 0.0755 | 0.1451 | 0.2729 | 0.2840 | 0.371 |
| 163 | 29.16 | 0.0757 | 0.1677 | 0.3261 | 0.0132 | 0.880 |
| 164 | 29.17 | 0.0757 | 0.1664 | 0.3231 | 0.0128 | 0.888 |
| 165 | 29.17 | 0.0763 | 0.1505 | 0.2847 | 0.1902 | 0.467 |
| 166 | 29.17 | 0.0775 | 0.1518 | 0.2866 | 0.1642 | 0.504 |
| 167 | 29.18 | 0.0729 | 0.1369 | 0.2556 | 0.2914 | 0.372 |
| 168 | 29.18 | 0.0745 | 0.1377 | 0.2559 | 0.2983 | 0.365 |
| 169 | 29.85 | 0.0584 | 0.1177 | 0.2225 | 0.0117 | 1.23 |
| 170 | 29.86 | 0.0557 | 0.1133 | 0.2148 | 0.0117 | 1.27 |
| 171 | 30.09 | 0.0681 | 0.1454 | 0.2780 | 0.0506 | 0.812 |
| 172 | 30.09 | 0.0684 | 0.1461 | 0.2793 | 0.0411 | 0.850 |
| 173 | 30.24 | 0.0420 | 0.0979 | 0.1903 | 0.0002 | 1.62 |
| 174 | 30.24 | 0.0416 | 0.0969 | 0.1884 | 0.0002 | 1.64 |
| 175 | 31.63 | 0.0865 | 0.1591 | 0.2854 | 0.0177 | 0.900 |
| 176 | 31.64 | 0.0729 | 0.1360 | 0.2451 | 0.0193 | 1.03 |
| 177 | 31.67 | 0.0458 | 0.1024 | 0.1933 | 0.0204 | 1.30 |
| 178 | 31.67 | 0.0918 | 0.1672 | 0.2990 | 0.0291 | 0.811 |
| 179 | 31.68 | 0.0653 | 0.1318 | 0.2427 | 0.0248 | 1.02 |
| 180 | 31.68 | 0.0914 | 0.1649 | 0.2939 | 0.0307 | 0.814 |
| 181 | 32.02 | 0.1077 | 0.1981 | 0.3548 | 0.0171 | 0.740 |
| 182 | 32.05 | 0.1018 | 0.1920 | 0.3462 | 0.0077 | 0.797 |
| 183 | 32.39 | 0.0636 | 0.1361 | 0.2526 | 0.0159 | 1.05 |
| 184 | 32.41 | 0.0661 | 0.1432 | 0.2665 | 0.0172 | 0.992 |
| 185 | 32.83 | 0.1024 | 0.1917 | 0.3430 | 0.0304 | 0.717 |
| 186 | 32.85 | 0.0914 | 0.1698 | 0.3035 | 0.0232 | 0.824 |
| 187 | 33.42 | 0.0574 | 0.0903 | 0.1537 | 0.0095 | 1.59 |
| 188 | 34.26 | 0.3695 | 0.5971 | 1.0191 | 0.0000 | 0.267 |
| 189 | 47.40 | 0.0001 | 0.0001 | 0.0001 | the rule fails | none |
| 190 | 47.40 | 0.0001 | 0.0001 | 0.0001 | the rule fails | none |
| 191 | 47.50 | 0.0000 | 0.0000 | 0.0000 | the rule fails | none |
| 192 | 47.51 | 0.0000 | 0.0000 | 0.0000 | the rule fails | none |

Over the whole mesh at 300 K, with the branches numbered by frequency and the means weighted by heat capacity:

| Branch | Mean THz | Heat capacity (kJ/(m³ K)) | Mean speed (km/s) | Mean width (THz) | Particle conductivity (mW/(m K)) |
| --- | --- | --- | --- | --- | --- |
| 1 | 0.27 | 10.0 | 0.228 | 0.1105 | 5.9 |
| 2 | 0.31 | 10.0 | 0.096 | 0.1085 | 0.1 |
| 3 | 0.33 | 10.2 | 0.068 | 0.1512 | 2.5 |
| 4 | 0.34 | 10.3 | 0.115 | 0.1857 | 0.4 |
| 5 | 0.36 | 10.3 | 0.151 | 0.2054 | 0.6 |
| 6 | 0.41 | 10.3 | 0.271 | 0.2101 | 0.6 |
| 7 | 0.66 | 10.3 | 0.239 | 0.5104 | 0.6 |
| 8 | 0.68 | 10.3 | 0.178 | 0.5262 | 0.3 |
| 9 | 0.70 | 10.3 | 0.199 | 0.4741 | 0.6 |
| 10 | 0.72 | 10.3 | 0.140 | 0.5366 | 0.0 |
| 11 | 0.74 | 10.3 | 0.204 | 0.1942 | 0.7 |
| 12 | 0.75 | 10.3 | 0.109 | 0.2102 | 0.1 |
| 13 | 0.78 | 10.3 | 0.087 | 0.1120 | 0.2 |
| 14 | 0.79 | 10.3 | 0.088 | 0.2175 | 0.0 |
| 15 | 0.85 | 10.3 | 0.287 | 0.3852 | 0.2 |
| 16 | 0.88 | 10.3 | 0.225 | 0.2601 | 0.4 |
| 17 | 0.91 | 10.3 | 0.092 | 0.2381 | 0.0 |
| 18 | 0.93 | 10.3 | 0.196 | 0.3666 | 0.4 |
| 19 | 1.02 | 10.3 | 0.191 | 0.9273 | 0.2 |
| 20 | 1.04 | 10.3 | 0.304 | 0.9881 | 0.7 |
| 21 | 1.08 | 10.3 | 0.274 | 0.9689 | 1.2 |
| 22 | 1.09 | 10.3 | 0.242 | 0.8800 | 0.2 |
| 23 | 1.12 | 10.3 | 0.193 | 0.4626 | 0.2 |
| 24 | 1.13 | 10.3 | 0.124 | 0.4389 | 0.1 |
| 25 | 1.47 | 10.3 | 1.586 | 0.5267 | 16.9 |
| 26 | 1.49 | 10.3 | 1.961 | 0.3146 | 23.8 |
| 27 | 1.64 | 10.3 | 1.526 | 0.3984 | 22.3 |
| 28 | 1.67 | 10.3 | 1.811 | 0.1543 | 30.4 |
| 29 | 2.04 | 10.2 | 1.611 | 0.1489 | 46.5 |
| 30 | 2.06 | 10.2 | 1.534 | 0.0997 | 40.1 |
| 31 | 2.19 | 10.2 | 2.502 | 0.0916 | 92.4 |
| 32 | 2.21 | 10.2 | 2.547 | 0.0922 | 95.8 |
| 33 | 2.41 | 10.2 | 1.822 | 0.1254 | 23.5 |
| 34 | 2.42 | 10.2 | 1.644 | 0.1145 | 20.2 |
| 35 | 2.55 | 10.2 | 1.847 | 0.1065 | 47.7 |
| 36 | 2.56 | 10.2 | 1.878 | 0.0967 | 47.6 |
| 37 | 2.75 | 10.1 | 1.894 | 0.0851 | 36.6 |
| 38 | 2.76 | 10.1 | 1.898 | 0.0849 | 39.0 |
| 39 | 2.82 | 10.1 | 1.368 | 0.0694 | 21.1 |
| 40 | 2.83 | 10.1 | 1.467 | 0.0717 | 21.9 |
| 41 | 2.99 | 10.1 | 1.344 | 0.0883 | 15.8 |
| 42 | 2.99 | 10.1 | 1.473 | 0.0913 | 18.8 |
| 43 | 3.07 | 10.1 | 1.167 | 0.0759 | 14.2 |
| 44 | 3.07 | 10.1 | 1.203 | 0.0751 | 15.8 |
| 45 | 3.18 | 10.1 | 1.129 | 0.0691 | 14.2 |
| 46 | 3.19 | 10.1 | 1.089 | 0.0691 | 12.8 |
| 47 | 3.28 | 10.1 | 1.143 | 0.0879 | 11.8 |
| 48 | 3.29 | 10.1 | 1.236 | 0.0975 | 12.5 |
| 49 | 3.45 | 10.1 | 0.953 | 0.0912 | 10.7 |
| 50 | 3.45 | 10.1 | 0.763 | 0.0811 | 10.0 |
| 51 | 3.49 | 10.1 | 0.339 | 0.0789 | 1.6 |
| 52 | 3.49 | 10.1 | 0.381 | 0.0804 | 2.1 |
| 53 | 3.57 | 10.0 | 0.487 | 0.0812 | 4.1 |
| 54 | 3.57 | 10.0 | 0.491 | 0.0824 | 3.9 |
| 55 | 3.59 | 10.0 | 0.494 | 0.0835 | 3.8 |
| 56 | 3.60 | 10.0 | 0.519 | 0.0842 | 3.7 |
| 57 | 3.70 | 10.0 | 0.196 | 0.0811 | 0.5 |
| 58 | 3.70 | 10.0 | 0.215 | 0.0820 | 0.5 |
| 59 | 3.73 | 10.0 | 0.473 | 0.0835 | 3.0 |
| 60 | 3.74 | 10.0 | 0.502 | 0.0850 | 3.3 |
| 61 | 3.83 | 10.0 | 0.959 | 0.0861 | 9.2 |
| 62 | 3.84 | 10.0 | 0.960 | 0.0892 | 8.6 |
| 63 | 3.88 | 10.0 | 0.995 | 0.0810 | 11.7 |
| 64 | 3.89 | 10.0 | 1.036 | 0.0804 | 13.8 |
| 65 | 4.00 | 10.0 | 0.913 | 0.0925 | 7.2 |
| 66 | 4.01 | 10.0 | 0.930 | 0.0939 | 7.0 |
| 67 | 4.04 | 10.0 | 0.615 | 0.0880 | 3.0 |
| 68 | 4.05 | 10.0 | 0.634 | 0.0874 | 3.2 |
| 69 | 4.22 | 9.9 | 1.194 | 0.0907 | 10.4 |
| 70 | 4.23 | 9.9 | 1.472 | 0.0979 | 14.7 |
| 71 | 4.30 | 9.9 | 1.357 | 0.1035 | 11.8 |
| 72 | 4.31 | 9.9 | 1.723 | 0.1117 | 17.9 |
| 73 | 4.56 | 9.9 | 2.111 | 0.1240 | 26.9 |
| 74 | 4.57 | 9.9 | 2.146 | 0.1253 | 27.3 |
| 75 | 4.62 | 9.9 | 1.375 | 0.1502 | 11.5 |
| 76 | 4.63 | 9.9 | 1.340 | 0.1502 | 11.2 |
| 77 | 5.04 | 9.8 | 2.089 | 0.1452 | 26.5 |
| 78 | 5.05 | 9.8 | 2.087 | 0.1440 | 26.3 |
| 79 | 5.42 | 9.7 | 2.023 | 0.1507 | 22.3 |
| 80 | 5.43 | 9.7 | 2.030 | 0.1530 | 22.6 |
| 81 | 5.84 | 9.6 | 2.017 | 0.2437 | 12.9 |
| 82 | 5.84 | 9.6 | 1.869 | 0.2425 | 11.2 |
| 83 | 6.05 | 9.5 | 1.125 | 0.3390 | 5.1 |
| 84 | 6.06 | 9.5 | 1.238 | 0.3407 | 6.4 |
| 85 | 6.38 | 9.5 | 1.967 | 0.2809 | 13.4 |
| 86 | 6.39 | 9.5 | 1.972 | 0.2789 | 13.8 |
| 87 | 6.59 | 9.4 | 1.851 | 0.3038 | 8.2 |
| 88 | 6.60 | 9.4 | 1.864 | 0.3037 | 8.2 |
| 89 | 6.98 | 9.3 | 1.799 | 0.3366 | 7.8 |
| 90 | 6.99 | 9.3 | 1.791 | 0.3320 | 7.7 |
| 91 | 7.17 | 9.3 | 1.746 | 0.4629 | 4.0 |
| 92 | 7.17 | 9.3 | 1.812 | 0.4760 | 4.2 |
| 93 | 8.69 | 8.8 | 0.758 | 0.1795 | 2.1 |
| 94 | 8.71 | 8.8 | 0.758 | 0.1779 | 2.1 |
| 95 | 8.83 | 8.8 | 1.060 | 0.1689 | 3.9 |
| 96 | 8.85 | 8.8 | 1.091 | 0.1697 | 4.0 |
| 97 | 9.08 | 8.7 | 0.996 | 0.1607 | 3.5 |
| 98 | 9.10 | 8.7 | 0.980 | 0.1606 | 3.4 |
| 99 | 9.16 | 8.6 | 1.009 | 0.1584 | 4.3 |
| 100 | 9.17 | 8.6 | 1.054 | 0.1572 | 4.6 |
| 101 | 9.47 | 8.5 | 0.461 | 0.1401 | 1.0 |
| 102 | 9.49 | 8.5 | 0.480 | 0.1398 | 1.0 |
| 103 | 9.60 | 8.5 | 0.710 | 0.1327 | 2.5 |
| 104 | 9.61 | 8.5 | 0.690 | 0.1338 | 2.3 |
| 105 | 9.86 | 8.4 | 0.615 | 0.1409 | 1.8 |
| 106 | 9.87 | 8.4 | 0.621 | 0.1421 | 1.8 |
| 107 | 9.94 | 8.4 | 0.716 | 0.1362 | 2.2 |
| 108 | 9.95 | 8.4 | 0.730 | 0.1387 | 2.4 |
| 109 | 10.12 | 8.3 | 0.438 | 0.1682 | 0.7 |
| 110 | 10.14 | 8.3 | 0.479 | 0.1666 | 1.0 |
| 111 | 10.25 | 8.3 | 0.498 | 0.2068 | 1.0 |
| 112 | 10.26 | 8.3 | 0.476 | 0.2161 | 0.8 |
| 113 | 10.36 | 8.2 | 0.375 | 0.1773 | 0.7 |
| 114 | 10.36 | 8.2 | 0.345 | 0.1842 | 0.4 |
| 115 | 10.43 | 8.2 | 0.514 | 0.1819 | 0.9 |
| 116 | 10.44 | 8.2 | 0.559 | 0.1781 | 1.1 |
| 117 | 10.73 | 8.1 | 0.845 | 0.1208 | 7.4 |
| 118 | 10.77 | 8.1 | 0.798 | 0.1336 | 2.9 |
| 119 | 10.85 | 8.1 | 0.881 | 0.1366 | 4.5 |
| 120 | 10.92 | 8.0 | 0.923 | 0.1314 | 7.3 |
| 121 | 11.17 | 8.0 | 1.234 | 0.1623 | 5.2 |
| 122 | 11.18 | 8.0 | 1.243 | 0.1576 | 6.5 |
| 123 | 11.36 | 7.9 | 1.156 | 0.1328 | 5.9 |
| 124 | 11.37 | 7.9 | 1.319 | 0.1345 | 7.2 |
| 125 | 11.71 | 7.8 | 1.180 | 0.1255 | 5.6 |
| 126 | 11.78 | 7.7 | 1.293 | 0.1335 | 7.1 |
| 127 | 11.91 | 7.7 | 0.968 | 0.1341 | 3.9 |
| 128 | 11.92 | 7.7 | 1.077 | 0.1337 | 4.7 |
| 129 | 13.11 | 7.2 | 1.972 | 0.2874 | 8.0 |
| 130 | 13.12 | 7.2 | 1.993 | 0.2886 | 8.0 |
| 131 | 13.53 | 7.1 | 0.899 | 0.3684 | 1.4 |
| 132 | 13.55 | 7.1 | 0.897 | 0.3612 | 1.5 |
| 133 | 15.94 | 6.2 | 0.443 | 0.2490 | 0.3 |
| 134 | 16.02 | 6.1 | 0.456 | 0.2419 | 0.5 |
| 135 | 16.13 | 6.1 | 0.977 | 0.2148 | 3.8 |
| 136 | 16.27 | 6.0 | 1.197 | 0.1976 | 4.9 |
| 137 | 17.04 | 5.7 | 1.653 | 0.1922 | 5.0 |
| 138 | 17.07 | 5.7 | 1.693 | 0.1929 | 5.1 |
| 139 | 17.64 | 5.5 | 1.312 | 0.1985 | 3.9 |
| 140 | 17.67 | 5.5 | 1.322 | 0.1914 | 3.9 |
| 141 | 18.04 | 5.4 | 0.374 | 0.2067 | 0.5 |
| 142 | 18.06 | 5.4 | 0.377 | 0.2095 | 0.5 |
| 143 | 18.10 | 5.4 | 0.358 | 0.2064 | 0.2 |
| 144 | 18.12 | 5.3 | 0.381 | 0.2014 | 0.3 |
| 145 | 18.23 | 5.3 | 0.241 | 0.1631 | 0.1 |
| 146 | 18.24 | 5.3 | 0.250 | 0.1584 | 0.2 |
| 147 | 18.26 | 5.3 | 0.200 | 0.1424 | 0.1 |
| 148 | 18.27 | 5.3 | 0.216 | 0.1448 | 0.1 |
| 149 | 18.31 | 5.3 | 0.382 | 0.1683 | 0.3 |
| 150 | 18.32 | 5.3 | 0.361 | 0.1670 | 0.3 |
| 151 | 18.35 | 5.3 | 0.435 | 0.1703 | 0.4 |
| 152 | 18.37 | 5.3 | 0.372 | 0.1711 | 0.3 |
| 153 | 18.52 | 5.2 | 0.802 | 0.2051 | 1.2 |
| 154 | 18.55 | 5.2 | 0.829 | 0.2164 | 1.3 |
| 155 | 18.85 | 5.1 | 1.289 | 0.2132 | 2.5 |
| 156 | 18.89 | 5.1 | 1.213 | 0.2202 | 2.2 |
| 157 | 29.13 | 2.2 | 0.096 | 0.3355 | 0.0 |
| 158 | 29.13 | 2.2 | 0.077 | 0.4154 | 0.0 |
| 159 | 29.14 | 2.2 | 0.073 | 0.3999 | 0.0 |
| 160 | 29.15 | 2.2 | 0.056 | 0.3419 | 0.0 |
| 161 | 29.18 | 2.2 | 0.104 | 0.3708 | 0.0 |
| 162 | 29.18 | 2.2 | 0.083 | 0.3927 | 0.0 |
| 163 | 29.19 | 2.1 | 0.068 | 0.3911 | 0.0 |
| 164 | 29.20 | 2.1 | 0.110 | 0.3368 | 0.0 |
| 165 | 29.54 | 2.1 | 0.757 | 0.1657 | 0.5 |
| 166 | 29.55 | 2.1 | 0.766 | 0.1643 | 0.5 |
| 167 | 29.78 | 2.0 | 0.516 | 0.1598 | 0.2 |
| 168 | 29.79 | 2.0 | 0.527 | 0.1536 | 0.2 |
| 169 | 30.08 | 2.0 | 0.504 | 0.1595 | 1.4 |
| 170 | 30.09 | 2.0 | 0.215 | 0.1634 | 0.0 |
| 171 | 30.14 | 2.0 | 0.207 | 0.1618 | 0.1 |
| 172 | 30.17 | 2.0 | 0.170 | 0.1488 | 0.0 |
| 173 | 31.16 | 1.8 | 1.819 | 0.1302 | 4.1 |
| 174 | 31.36 | 1.7 | 2.123 | 0.1435 | 8.6 |
| 175 | 31.70 | 1.7 | 0.495 | 0.1875 | 0.1 |
| 176 | 31.72 | 1.7 | 0.442 | 0.1889 | 0.1 |
| 177 | 31.83 | 1.7 | 0.425 | 0.2109 | 0.1 |
| 178 | 31.84 | 1.7 | 0.398 | 0.2046 | 0.1 |
| 179 | 31.88 | 1.7 | 0.442 | 0.1820 | 0.2 |
| 180 | 31.89 | 1.7 | 0.446 | 0.1863 | 0.2 |
| 181 | 32.08 | 1.6 | 0.728 | 0.1730 | 0.4 |
| 182 | 32.10 | 1.6 | 0.749 | 0.1729 | 0.4 |
| 183 | 32.34 | 1.6 | 0.737 | 0.1415 | 0.4 |
| 184 | 32.35 | 1.6 | 0.744 | 0.1425 | 0.4 |
| 185 | 32.86 | 1.5 | 0.585 | 0.1818 | 0.2 |
| 186 | 32.89 | 1.5 | 0.770 | 0.1849 | 0.3 |
| 187 | 33.17 | 1.5 | 1.178 | 0.1553 | 1.2 |
| 188 | 33.35 | 1.4 | 1.495 | 0.1721 | 1.4 |
| 189 | 47.40 | 0.3 | 0.026 | the rule fails | 0.0 |
| 190 | 47.40 | 0.3 | 0.025 | the rule fails | 0.0 |
| 191 | 47.43 | 0.3 | 0.107 | the rule fails | 0.0 |
| 192 | 47.43 | 0.3 | 0.117 | the rule fails | 0.0 |

The heat capacity comes to 1.44 MJ/(m³ K), and the last column to 1.40 W/(m K). The mean mode moves at 0.96 km/s and has a width of 0.21 THz, against a mean spacing between branches of 47.51/192 = 0.25 THz. Weighted by the particle conductivity, the median speed is 3.02 km/s, the median lifetime 1.7 ps and the median mean free path 4.4 nm.

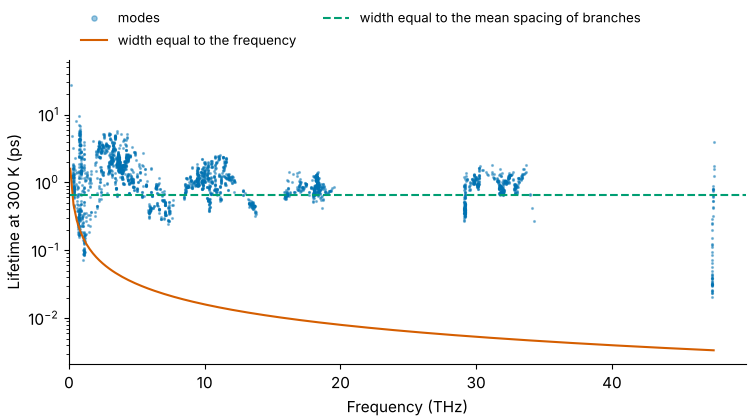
The lifetimes at 300 K of 2,500 modes of S16, picked at random from the mesh's distinct wave vectors. Modes below the dashed line overlap their neighbours, as do some above it where branches crowd. Below the solid line a mode would hardly oscillate, and 42 of those drawn lie there. The short lifetimes in flat branches from 47.4 THz up are probably artefacts of the rule for isotopes, which fails there.

#### The conductivity

Conductivities are in W/(m K). x, y and z are the Cartesian axes in which the conventional cell's unit vectors are a = (1.000, 0.000, 0.002), b = (0.000, 1.000, 0.002), c = (−0.002, −0.002, 1.000).

| T (K) | xx | yy | zz | yz | xz | xy | Mean as particles | Mean between branches | Mean in total | Width ÷ frequency, capped at 100%, mean by heat capacity |
| --- | --- | --- | --- | --- | --- | --- | --- | --- | --- | --- |
| 50 | 8.088 | 7.196 | 0.140 | 0.024 | 0.014 | 0.000 | 4.892 | 0.250 | 5.141 | 4.4% |
| 100 | 5.751 | 5.213 | 0.136 | 0.013 | 0.010 | 0.000 | 3.398 | 0.302 | 3.700 | 6.0% |
| 150 | 4.357 | 3.956 | 0.149 | 0.009 | 0.007 | 0.000 | 2.503 | 0.317 | 2.820 | 7.5% |
| 200 | 3.539 | 3.221 | 0.163 | 0.007 | 0.006 | 0.000 | 1.977 | 0.331 | 2.308 | 8.8% |
| 300 | 2.644 | 2.422 | 0.191 | 0.005 | 0.004 | 0.000 | 1.397 | 0.356 | 1.752 | 10.7% |
| 400 | 2.169 | 1.999 | 0.215 | 0.004 | 0.003 | 0.000 | 1.085 | 0.376 | 1.461 | 12.0% |
| 500 | 1.871 | 1.736 | 0.236 | 0.003 | 0.003 | 0.000 | 0.889 | 0.392 | 1.281 | 13.0% |
| 600 | 1.666 | 1.554 | 0.255 | 0.003 | 0.002 | 0.000 | 0.753 | 0.405 | 1.158 | 13.9% |
| 750 | 1.454 | 1.367 | 0.281 | 0.002 | 0.002 | 0.000 | 0.612 | 0.422 | 1.034 | 15.0% |
| 900 | 1.309 | 1.239 | 0.304 | 0.002 | 0.002 | 0.000 | 0.515 | 0.436 | 0.951 | 16.0% |

At 300 K the principal values are 0.191, 2.42 and 2.64, and the terms between branches give 20% of the mean. From 300 to 600 K the mean goes as T to the power −0.60, where particles with a classical heat capacity would give −1. The value at 50 K hangs on few modes, and is the least sure.

With the heat capacity C, the mean conductivity gives the diffusivity κ/C, which sets how fast a change of temperature spreads, and the effusivity √(κC), which sets how much heat a surface takes up.

| T (K) | κ (W/(m K)) | C (MJ/(m³ K)) | Diffusivity (mm²/s) | Effusivity (W √s/(m² K)) |
| --- | --- | --- | --- | --- |
| 100 | 3.70 | 0.837 | 4.42 | 1760 |
| 300 | 1.75 | 1.44 | 1.22 | 1590 |
| 600 | 1.16 | 1.76 | 0.659 | 1430 |

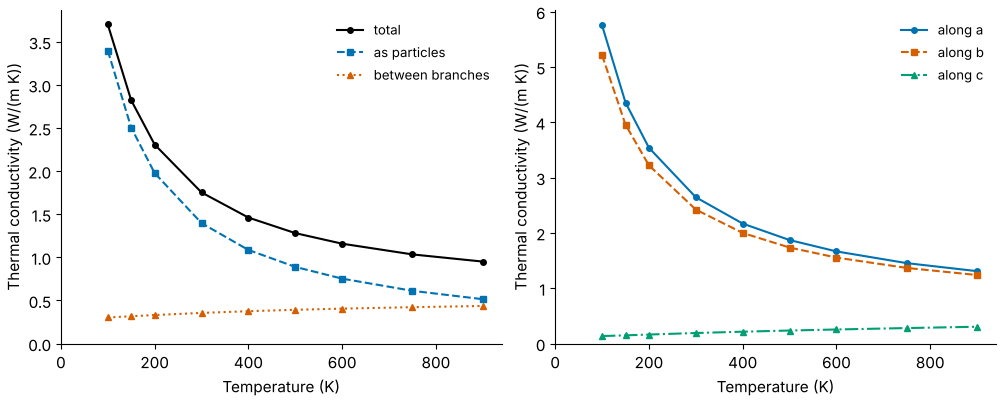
The lattice's thermal conductivity of S16, from the first run (on a mesh, with Lorentzian lines), as the mean over directions with its two parts (left), and in total along the conventional cell's axes (right).

#### Which phonons carry it

| Frequency (THz) | Particle conductivity at 300 K (mW/(m K)) |
| --- | --- |
| 0.00 to 2.38 | 426.3 |
| 2.38 to 4.75 | 563.4 |
| 4.75 to 7.13 | 206.5 |
| 7.13 to 9.50 | 34.4 |
| 9.50 to 11.88 | 80.3 |
| 11.88 to 14.25 | 26.9 |
| 14.25 to 16.63 | 8.1 |
| 16.63 to 19.01 | 28.0 |
| 19.01 to 21.38 | 1.9 |
| 21.38 to 23.76 | 0.0 |
| 23.76 to 26.13 | 0.0 |
| 26.13 to 28.51 | 0.0 |
| 28.51 to 30.88 | 12.1 |
| 30.88 to 33.26 | 6.8 |
| 33.26 to 35.64 | 2.1 |
| 35.64 to 38.01 | 0.0 |
| 38.01 to 40.39 | 0.0 |
| 40.39 to 42.76 | 0.0 |
| 42.76 to 45.14 | 0.0 |
| 45.14 to 47.51 | 0.0 |

| Mean free path up to (nm) | Share of the particle conductivity |
| --- | --- |
| 0.48 | 0.7% |
| 0.96 | 4.0% |
| 1.9 | 15.1% |
| 3.9 | 41.4% |
| 7.7 | 69.6% |
| 15 | 97.4% |
| 31 | 99.8% |

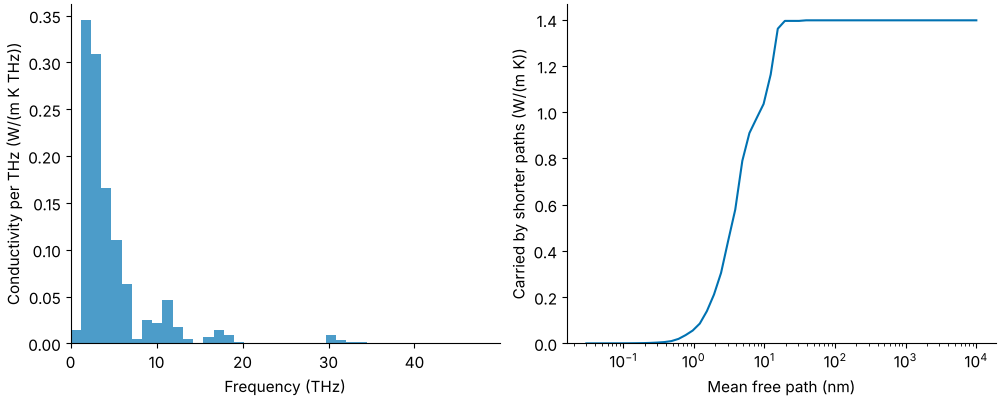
Which phonons of S16 carry the particle part of the conductivity at 300 K, by frequency (left) and accumulated over mean free path (right). Half of it comes from under 3.1 THz, and half from paths shorter than 4.4 nm.

Walls a distance L apart add a rate of about v/L to each mode. This is the mean conductivity with them, taking the terms between branches as unchanged, beside that of an isotopically pure crystal.

| T (K) | Large crystal | L = 10 nm | L = 30 nm | L = 100 nm | L = 1,000 nm | No isotopes |
| --- | --- | --- | --- | --- | --- | --- |
| 100 | 3.70 | 1.55 | 2.36 | 3.10 | 3.62 | 3.71 |
| 300 | 1.75 | 1.28 | 1.53 | 1.67 | 1.74 | 1.76 |
| 600 | 1.16 | 1.00 | 1.09 | 1.14 | 1.16 | 1.17 |

#### Convergence

At 300 K, as means over directions in W/(m K):

| Run | Wave vectors | Range of the constants (Å) | As particles | Between branches | Total |
| --- | --- | --- | --- | --- | --- |
| Main | 96 | 5.97 | 1.397 | 0.356 | 1.752 |
| Coarser mesh | 24 | 5.97 | 1.293 | 0.432 | 1.724 |
| Coarser mesh and shorter range | 24 | 4.92 | 1.491 | 0.449 | 1.940 |

The potential was tested against r²SCAN+rVV10 (with parallel spins, and no U) in a cell of 64 atoms of S16, at rest and with every atom moved at random by about 0.06 Å along each axis, one way and then the opposite way. The part of the forces that changes sign is harmonic, and the part that keeps its sign is anharmonic.

| Part | DFT's rms force (eV/Å) | The potential's over DFT's, by least squares | Rms miss |
| --- | --- | --- | --- |
| Harmonic | 2.4837 | 1.04 | 5% |
| Anharmonic | 0.6594 | 1.09 | 12% |

The runs' differences give an error bar on the mean at 300 K. Where the finer mesh gives more, what a mesh misses is taken to go as its spacing. The particle part goes as the harmonic constants to the power 3.5, over the square of the cubic ones, and the coherence roughly as the root of the harmonic ones. Scaling each set to match DFT's forces gives the last two rows.

| Source | Arithmetic | Change (W/(m K)) |
| --- | --- | --- |
| Mesh, carried on to an endless one | (1.752 − 1.724)/(∛(96/24) − 1) | 0.048 |
| Range of the constants | 1.940 − 1.724 | 0.216 |
| The potential against DFT, in the particle part | 1.397 × (1.09²/1.04^3.5 − 1) | 0.050 |
| The potential against DFT, in the coherence | 0.356 × (1/√1.04 − 1) | −0.007 |

The root of the sum of their squares is 0.227 W/(m K).

A finite mesh misses the longest sound waves, and relaxation times treat collisions that keep the crystal momentum as if they resisted the flow. Both tend to make the value too low, and leaving out four-phonon scattering and defects makes it too high.

### The polymorph's values

At 300 K the mean is 1.75 ± 0.23 W/(m K). That bar is the mean's alone, and covers the mesh and the range of the third-order constants, and the potential's difference from DFT. It doesn't cover the harmonic supercell's size, four-phonon scattering, the shift of frequencies with temperature or defects, which may matter more.

At 300 K S16 conducts 2.64, 2.42 and 0.191 W/(m K) along its conventional axes a, b and c. Half of its particle part comes from mean free paths under 4.4 nm, and grains of 30 nm would bring the mean down to 1.53 W/(m K).

The formula for the coherence counts beating within one layer, chain or molecular unit as flow, even where no force joins that unit to the next. So it can overstate the conductivity across weak bonds, and with it the mean, which the bar doesn't cover. In S16 the modes' widths at 300 K average 11% of their frequencies, counting none as over 100%, and modes wider than their frequency hold 2.6% of the heat capacity. The theory takes the widths to be small, so the value is far rougher than its bar. With the force constants interpolated between the supercell's own wave vectors, S16 has imaginary modes down to 0.23i THz, which are left out of any sum that meets them. At q = (0, 0, 1/2) in the conventional cell's reciprocal axes, interpolation gives 0.23i THz, and a supercell that holds that wave vector gives 0.19 THz. So that mode is an artefact of the interpolation. The potential has no spins, so magnetic order, its heat capacity and its coupling to the lattice are left out. In S16 52% of the rms force at 300 K isn't harmonic, so its values at that temperature and above are rough. For Xe in S16 43% of the rms force isn't harmonic at 100 K, so that element's motion is rough from there. No separate long-range electric term is added to the phonons, so the splitting of longitudinal from transverse optical modes is missing at Γ and rough near it. The values are for a perfect crystal, and assume that the phase survives at each temperature.

The terms between branches here have Lorentzian lines, which overstate the pairs of modes that lie far apart in frequency. A rough test took the modes as damped oscillators instead, with 16 wave vectors, a small supercell and the widths found before. At 300 K it lowers the mean conductivity of S16 by 1%, or 23% in the worst direction. So the values with Lorentzians are probably too high by about that much, which their bars don't cover.

Further known sources of error: the Lorentzian lines, which overstate the terms between branches.

## Optical properties of AlAsXeO5 in polymorph S16

It is one ordered structure, in space group P1.

#### Set-up

The cell has 64 atoms, and these vectors in Å, which fix the axes x, y and z and all fractional coordinates: a₁ = (5.5351, -0.0004, 0.0086); a₂ = (-0.0010, 9.5863, -0.0082); a₃ = (-0.0474, -0.1013, 25.0416). The ground state is that of r²SCAN+rVV10 in VASP, at 600 eV on a 3×2×1 mesh, with 448 valence electrons. No Hubbard U is added. The spins are parallel, as in the relaxation, which need not be the lowest order.

```
       N       E                     dE             d eps       ncg     rms          rms(c)
DAV:   1     0.881799535132E+04    0.88180E+04   -0.16592E+05  8400   0.442E+03
DAV:   2     0.174316518475E+04   -0.70748E+04   -0.64092E+04  6090   0.154E+03
DAV:   3    -0.521407675246E+03   -0.22646E+04   -0.21201E+04  6705   0.403E+02
DAV:   4    -0.838367115027E+03   -0.31696E+03   -0.31019E+03  6675   0.167E+02
DAV:   5    -0.856970922064E+03   -0.18604E+02   -0.18421E+02  7125   0.513E+01
DAV:   6    -0.857634188232E+03   -0.66327E+00   -0.65979E+00  7005   0.822E+00    0.503E+01
DAV:   7    -0.703381921073E+03    0.15425E+03   -0.27886E+01  8580   0.302E+01    0.344E+01
DAV:   8    -0.689162616213E+03    0.14219E+02   -0.12129E+02  8625   0.449E+01    0.172E+01
DAV:   9    -0.689149340998E+03    0.13275E-01   -0.93417E+00  7290   0.114E+01    0.125E+01
DAV:  10    -0.689130723422E+03    0.18618E-01   -0.14364E+00  8025   0.652E+00    0.751E+00
DAV:  11    -0.689409970772E+03   -0.27925E+00   -0.98606E-01  6900   0.464E+00    0.146E+00
DAV:  12    -0.689432771106E+03   -0.22800E-01   -0.19173E-01  6435   0.176E+00    0.899E-01
DAV:  13    -0.689433153800E+03   -0.38269E-03   -0.33189E-02  7770   0.742E-01    0.424E-01
DAV:  14    -0.689434437394E+03   -0.12836E-02   -0.68916E-03  7755   0.301E-01    0.259E-01
DAV:  15    -0.689435825194E+03   -0.13878E-02   -0.37832E-03  7110   0.247E-01    0.868E-02
DAV:  16    -0.689435934433E+03   -0.10924E-03   -0.97166E-04  6510   0.122E-01    0.644E-02
DAV:  17    -0.689435904094E+03    0.30339E-04   -0.40563E-04  6840   0.987E-02    0.254E-02
DAV:  18    -0.689435881929E+03    0.22164E-04   -0.13373E-04  5700   0.382E-02    0.200E-02
DAV:  19    -0.689435808318E+03    0.73612E-04   -0.61183E-05  4725   0.435E-02    0.136E-02
DAV:  20    -0.689435755841E+03    0.52477E-04   -0.12174E-04  5235   0.431E-02    0.131E-02
DAV:  21    -0.689435748575E+03    0.72654E-05   -0.87720E-05  4755   0.291E-02
   1 F= -.68943575E+03 E0= -.68943575E+03  d E =-.468181E-32  mag=     8.0000
```

Its density was then held while many empty bands were found on other meshes. ε₂ is the sum of the squared dipoles of all the vertical transitions at each energy, broadened by Gaussians of 0.1 eV, since tetrahedra need too much memory in so large a cell. This treats electrons and holes as independent, so it has no excitons, no local fields and no transitions that need a phonon. These are the optical run's main settings.

```
ENCUT = 600
NBANDS = 593
ISMEAR = 0
SIGMA = 0.1
ISPIN = 2
METAGGA = R2SCAN
LUSE_VDW = True
BPARAM = 11.95
CPARAM = 0.0093
ICHARG = 11
LOPTICS = True
OMEGAMAX = 120
NEDOS = 12001
CSHIFT = 1e-06
```

#### Convergence

On the 3×1×1 mesh VASP's real part begins with the static tensor:

```
  frequency dependent      REAL DIELECTRIC FUNCTION (independent particle, no local field effects) density-density
     E(ev)        X           Y           Z
    0.000000    2.347279    2.351549    2.498743
```

On the 4×2×1 mesh VASP's real part begins with the static tensor:

```
  frequency dependent      REAL DIELECTRIC FUNCTION (independent particle, no local field effects) density-density
     E(ev)        X           Y           Z
    0.000000    2.342081    2.341094    2.497841
```

| Mesh | Distinct points | Bands | Complete to (eV) | Least direct gap (eV) | ε₁(0) along x | Along y | Along z | Mean |
| --- | --- | --- | --- | --- | --- | --- | --- | --- |
| 3×1×1 | 2 | 600 | 25.89 | 2.360 | 2.347 | 2.351 | 2.499 | 2.399 |
| 4×2×1 | 6 | 600 | 25.83 | 2.350 | 2.342 | 2.341 | 2.498 | 2.394 |

A run is complete up to its top band's lowest level, measured from the valence top. VASP rounds the number of bands up to suit its processors, so two meshes can have unlike numbers. The finer mesh is the one used from here on. As a check, the static limit was also summed directly from the dipoles at the mesh's points, as ε = 1 + (8π e²/V) Σ w r²/ΔE, where r² is the squared dipole as a mean over x, y and z, with e² = 14.400 eV Å, V = 1328.75 Å³ and w each point's weight with its spins. That gives 2.394, against 2.394 from VASP. Up to 23 eV, where both runs are complete, this sum is 2.352 on the coarser mesh and 2.347 on the finer. The table shows how this sum and the oscillator strengths build up with the transitions' energy.

| Up to (eV) | ε₁(0) so far | Electrons' worth of strength |
| --- | --- | --- |
| 3 | 1.007 | 0.05 |
| 4 | 1.022 | 0.22 |
| 5 | 1.043 | 0.63 |
| 6 | 1.061 | 1.16 |
| 7 | 1.097 | 2.62 |
| 8 | 1.202 | 8.39 |
| 9 | 1.295 | 14.78 |
| 10 | 1.435 | 27.00 |
| 12 | 1.768 | 66.12 |
| 14 | 2.007 | 104.56 |
| 16 | 2.142 | 133.39 |
| 18 | 2.232 | 158.24 |
| 20 | 2.295 | 180.34 |
| 22 | 2.331 | 195.52 |
| 24 | 2.358 | 209.18 |
| 26 | 2.374 | 218.85 |
| 28 | 2.384 | 225.32 |
| 30 | 2.387 | 228.31 |
| all | 2.394 | 237.34 |

A complete set of bands would give about the cell's 448 electrons, so 211 are missing, all in transitions above 25.83 eV. One electron's strength at the energy ΔE adds (4π e² ħ²/mV)/ΔE² = 1.04 eV²/ΔE² to the static permittivity. So the permittivity here is too low, by at most 211 × 1.04/25.83² = 0.33, and by less as far as those transitions lie higher.

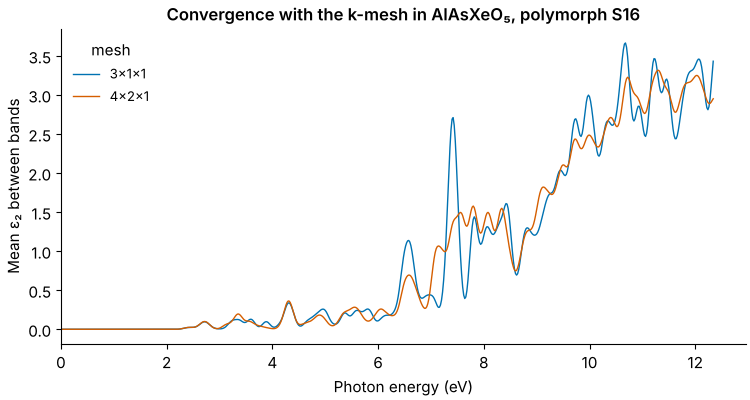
The mean ε₂ of transitions between bands on each k-mesh, as calculated, with no shift and no further smoothing.

#### The gap

The band edges were sought on the finer mesh and in a further run at the held density, at Γ and at the band edges' own points. These are VASP's levels in eV round the gap, where the edges and the least direct gap lie.

```
 spin component 2
 k-point     2 :       0.2500    0.0000    0.0000
  band No.  band energies     occupation
    219      -1.8534      1.00000
    220      -1.8399      1.00000
    221       0.5138      0.00000
    222       0.5157      0.00000
 spin component 2
 k-point     3 :       0.0000    0.0000    0.0000
  band No.  band energies     occupation
    219      -1.8904      1.00000
    220      -1.8676      1.00000
    221       0.4947      0.00000
    222       0.4982      0.00000
 spin component 2
 k-point     1 :       0.5000    0.5000    0.0000
  band No.  band energies     occupation
    219      -1.8790      1.00000
    220      -1.8551      1.00000
    221       0.4950      0.00000
    222       0.4966      0.00000
```

So r²SCAN+rVV10 has the valence top at (0.25, 0, 0), spin 2 and the conduction bottom at Γ, spin 2, and its gap is 0.4947 − (-1.8399) = 2.335 eV. The least direct gap is 2.350 eV, at (0.5, 0.5, 0), spin 2.

A semilocal functional tends to make gaps too narrow, so the levels were calculated again in the hybrid HSE06. A gap needs fewer k-points than a spectrum does. It was run at 500 eV on a 2×2×1 mesh, with the band edges' own points added at no weight where the mesh lacks them. r²SCAN was run first with the same settings and no rVV10, to give the starting orbitals and a gap to compare with.

```
 spin component 1
 k-point     1 :       0.0000    0.0000    0.0000
  band No.  band energies     occupation
    227      -1.8831      1.00000
    228      -1.8594      1.00000
    229       2.7774      0.00000
    230       2.8805      0.00000
 k-point     2 :       0.5000    0.0000    0.0000
  band No.  band energies     occupation
    227      -1.8484      1.00000
    228      -1.8342      1.00000
    229       4.2612      0.00000
    230       4.2668      0.00000
 k-point     3 :       0.0000    0.5000    0.0000
  band No.  band energies     occupation
    227      -1.8588      1.00000
    228      -1.8377      1.00000
    229       3.4488      0.00000
    230       3.4501      0.00000
 k-point     4 :       0.5000    0.5000    0.0000
  band No.  band energies     occupation
    227      -1.8712      1.00000
    228      -1.8473      1.00000
    229       4.2208      0.00000
    230       4.2262      0.00000
 k-point     5 :       0.2500    0.0000    0.0000
  band No.  band energies     occupation
    227      -1.8461      1.00000
    228      -1.8333      1.00000
    229       3.3092      0.00000
    230       3.3745      0.00000
 spin component 2
 k-point     1 :       0.0000    0.0000    0.0000
  band No.  band energies     occupation
    219      -1.8822      1.00000
    220      -1.8599      1.00000
    221       0.4945      0.00000
    222       0.4979      0.00000
 k-point     2 :       0.5000    0.0000    0.0000
  band No.  band energies     occupation
    219      -1.8483      1.00000
    220      -1.8343      1.00000
    221       0.5127      0.00000
    222       0.5140      0.00000
 k-point     3 :       0.0000    0.5000    0.0000
  band No.  band energies     occupation
    219      -1.8594      1.00000
    220      -1.8385      1.00000
    221       0.5277      0.00000
    222       0.5286      0.00000
 k-point     4 :       0.5000    0.5000    0.0000
  band No.  band energies     occupation
    219      -1.8725      1.00000
    220      -1.8472      1.00000
    221       0.4943      0.00000
    222       0.4959      0.00000
 k-point     5 :       0.2500    0.0000    0.0000
  band No.  band energies     occupation
    219      -1.8470      1.00000
    220      -1.8332      1.00000
    221       0.5131      0.00000
    222       0.5152      0.00000
```

Its gap is 0.4943 − (-1.8332) = 2.328 eV, and its least direct gap among these few points 2.341 eV. The hybrid then took these settings and cycles.

```
ENCUT = 500
NBANDS = 240
ISPIN = 2
GGA = PE
LHFCALC = True
HFSCREEN = 0.20787
PRECFOCK = Fast
```

```
       N       E                     dE             d eps       ncg     rms          rms(c)
DAV:   1    -0.460344941968E+03   -0.46034E+03   -0.13876E+01  6210   0.197E+01    0.133E+01
DAV:   2    -0.460486289639E+03   -0.14135E+00   -0.11396E+00  7140   0.426E+00    0.166E+01
DAV:   3    -0.460475858335E+03    0.10431E-01   -0.55018E-02  7410   0.758E-01    0.133E+01
DAV:   4    -0.460464940163E+03    0.10918E-01   -0.50992E-03  5070   0.254E-01    0.101E+01
DAV:   5    -0.460458681859E+03    0.62583E-02   -0.22429E-03  4050   0.179E-01    0.755E+00
DAV:   6    -0.460455316350E+03    0.33655E-02   -0.16403E-03  3570   0.140E-01    0.564E+00
DAV:   7    -0.460453513549E+03    0.18028E-02   -0.81363E-04  3300   0.134E-01    0.420E+00
DAV:   8    -0.460452535667E+03    0.97788E-03   -0.70708E-04  3300   0.115E-01    0.313E+00
DAV:   9    -0.460452019682E+03    0.51599E-03   -0.46870E-04  3300   0.105E-01
   1 F= -.46045202E+03 E0= -.46045202E+03  d E =-.105264E-13  mag=     8.0000
```

These are its levels at every point that was run.

```
 spin component 1
 k-point     1 :       0.0000    0.0000    0.0000
  band No.  band energies     occupation
    227      -2.3792      1.00000
    228      -2.3579      1.00000
    229       3.2482      0.00000
    230       3.3727      0.00000
 k-point     2 :       0.5000    0.0000    0.0000
  band No.  band energies     occupation
    227      -2.3454      1.00000
    228      -2.3317      1.00000
    229       4.8657      0.00000
    230       4.8719      0.00000
 k-point     3 :       0.0000    0.5000    0.0000
  band No.  band energies     occupation
    227      -2.3560      1.00000
    228      -2.3349      1.00000
    229       3.9657      0.00000
    230       3.9672      0.00000
 k-point     4 :       0.5000    0.5000    0.0000
  band No.  band energies     occupation
    227      -2.3689      1.00000
    228      -2.3452      1.00000
    229       4.8236      0.00000
    230       4.8291      0.00000
 k-point     5 :       0.2500    0.0000    0.0000
  band No.  band energies     occupation
    227      -2.3421      1.00000
    228      -2.3299      1.00000
    229       3.8121      0.00000
    230       3.8954      0.00000
 spin component 2
 k-point     1 :       0.0000    0.0000    0.0000
  band No.  band energies     occupation
    219      -2.3787      1.00000
    220      -2.3582      1.00000
    221       1.2401      0.00000
    222       1.2435      0.00000
 k-point     2 :       0.5000    0.0000    0.0000
  band No.  band energies     occupation
    219      -2.3454      1.00000
    220      -2.3318      1.00000
    221       1.2571      0.00000
    222       1.2585      0.00000
 k-point     3 :       0.0000    0.5000    0.0000
  band No.  band energies     occupation
    219      -2.3563      1.00000
    220      -2.3353      1.00000
    221       1.2738      0.00000
    222       1.2749      0.00000
 k-point     4 :       0.5000    0.5000    0.0000
  band No.  band energies     occupation
    219      -2.3697      1.00000
    220      -2.3452      1.00000
    221       1.2401      0.00000
    222       1.2417      0.00000
 k-point     5 :       0.2500    0.0000    0.0000
  band No.  band energies     occupation
    219      -2.3425      1.00000
    220      -2.3299      1.00000
    221       1.2561      0.00000
    222       1.2583      0.00000
```

The valence top lies at (0.25, 0, 0) in spin 1 and the conduction bottom at Γ in spin 2, so the gap is 1.2401 − (-2.3299) = 3.570 eV. Among these points the least direct gap is 3.585 eV, at (0.5, 0.5, 0). At the same settings the hybrid thus changes the gap by +1.242 eV. Those settings, with no rVV10, a lower cutoff and fewer points, take the gap from r²SCAN+rVV10's 2.335 to 2.328 eV, which no error bar here covers. Against the gap of the spectrum's own bands, HSE06's lies 3.5700 − 2.3346 = 1.2354 eV higher. Moving all their empty levels up by that puts their least direct gap at 2.350 + 1.235 = 3.59 eV.

These are the gaps within each spin, from the levels of those two runs.

| Spin | r²SCAN (eV) | HSE06 (eV) | Change |
| --- | --- | --- | --- |
| 1 | 4.611 | 5.578 | +0.967 |
| 2 | 2.328 | 3.570 | +1.242 |

So one shift doesn't suit every transition. The table of error bars also has the values with all of them moved by 0.967 eV, which shows what that could do to the permittivity and index, and doesn't apply to the edge.

For an error bar both were run again on a 2×1×1 mesh. First r²SCAN, then HSE06:

```
 spin component 1
 k-point     3 :       0.2500    0.0000    0.0000
  band No.  band energies     occupation
    227      -1.8464      1.00000
    228      -1.8335      1.00000
    229       3.3099      0.00000
    230       3.3752      0.00000
 spin component 2
 k-point     1 :       0.0000    0.0000    0.0000
  band No.  band energies     occupation
    219      -1.8825      1.00000
    220      -1.8601      1.00000
    221       0.4964      0.00000
    222       0.4999      0.00000
```

```
 spin component 1
 k-point     2 :       0.5000    0.0000    0.0000
  band No.  band energies     occupation
    227      -2.3471      1.00000
    228      -2.3333      1.00000
    229       4.8681      0.00000
    230       4.8743      0.00000
 spin component 2
 k-point     1 :       0.0000    0.0000    0.0000
  band No.  band energies     occupation
    219      -2.3800      1.00000
    220      -2.3599      1.00000
    221       1.2412      0.00000
    222       1.2446      0.00000
```

Here the gaps are 0.4964 − (-1.8335) = 2.330 eV and 1.2412 − (-2.3333) = 3.575 eV, so the hybrid's change is +1.245 eV. HSE06's gaps on the two meshes differ by |3.5700 − 3.5745| = 0.0045 eV.

Heavy atoms' orbitals make up part of the band edges, but the run with spin–orbit coupling gave no result, because it ran out of time.

#### Which transitions are allowed

A transition's oscillator strength along an axis is f = ΔE |r|² / (ħ²/2m), with r the dipole between its two states, read from VASP's file WAVEDER. It is added up over degenerate levels, for one spin. ħ²/2m is 3.810 eV Å². Here and below, physical constants are CODATA's. V1 is the highest filled band and C1 the lowest empty one. Here a transition counts as allowed if f reaches 0.05 along some axis, as forbidden if it stays under 0.001, and as weak in between. These are the lowest at the points of the further run, among those from at most the 11 highest filled bands to at most the 7 lowest empty ones, with r²SCAN+rVV10's own energies.

At (0.5, 0.5, 0):

| ΔE (eV) | Spin | From | To | r² along x, y, z (Å²) | f along x | f along y | f along z | Kind |
| --- | --- | --- | --- | --- | --- | --- | --- | --- |
| 2.353 | 2 | V1 (Xe p 97%) | C1+2+3+4 (O p 98%) | 0.0062, 0.0023, 0.0022 | 0.0038 | 0.0014 | 0.0014 | weak |
| 2.377 | 2 | V2 (Xe p 98%) | C1+2+3+4 (O p 98%) | 0.0008, 0.0003, 0.0083 | 0.0005 | 0.0002 | 0.0052 | weak |
| 2.381 | 2 | V3 (Xe p 97%) | C1+2+3+4 (O p 98%) | 0.0025, 0.0007, 0.0058 | 0.0016 | 0.0005 | 0.0036 | weak |
| 2.410 | 2 | V4 (Xe p 97%) | C1+2+3+4 (O p 98%) | 0.0056, 0.0019, 0.0019 | 0.0036 | 0.0012 | 0.0012 | weak |
| 2.447 | 2 | V5 (Xe p 97%) | C1+2+3+4 (O p 98%) | 0.0001, 0.0001, 0.0008 | 0.0001 | 0.0001 | 0.0005 | forbidden |
| 2.452 | 2 | V6 (Xe p 97%) | C1+2+3+4 (O p 98%) | 0.0003, 0.0002, 0.0011 | 0.0002 | 0.0001 | 0.0007 | forbidden |
| 2.594 | 2 | V7 (Xe p 88% and O p 12%) | C1+2+3+4 (O p 98%) | 0.0076, 0.0030, 0.0001 | 0.0052 | 0.0021 | 0.0001 | weak |
| 2.598 | 2 | V8 (Xe p 88% and O p 11%) | C1+2+3+4 (O p 98%) | 0.0068, 0.0032, 0.0003 | 0.0047 | 0.0022 | 0.0002 | weak |
| 2.622 | 2 | V9 (Xe p 89% and O p 10%) | C1+2+3+4 (O p 98%) | 0.0135, 0.0039, 0.0007 | 0.0093 | 0.0027 | 0.0005 | weak |
| 2.628 | 2 | V10 (Xe p 89%) | C1+2+3+4 (O p 98%) | 0.0129, 0.0041, 0.0002 | 0.0089 | 0.0028 | 0.0001 | weak |
| 2.690 | 2 | V11 (Xe p 93%) | C1+2+3+4 (O p 98%) | 0.0001, 0.0000, 0.0000 | 0.0001 | 0.0000 | 0.0000 | forbidden |
| 6.054 | 1 | V1 (Xe p 97%) | C1 (O p 44%, As s 27% and O s 18%) | 0.0000, 0.0004, 0.0008 | 0.0000 | 0.0006 | 0.0012 | weak |

At (0.25, 0, 0):

| ΔE (eV) | Spin | From | To | r² along x, y, z (Å²) | f along x | f along y | f along z | Kind |
| --- | --- | --- | --- | --- | --- | --- | --- | --- |
| 2.355 | 2 | V1 (Xe p 97%) | C1+2 (O p 98%) | 0.0004, 0.0028, 0.0012 | 0.0002 | 0.0018 | 0.0007 | weak |
| 2.368 | 2 | V2 (Xe p 98%) | C1+2 (O p 98%) | 0.0001, 0.0001, 0.0003 | 0.0001 | 0.0001 | 0.0002 | forbidden |
| 2.377 | 2 | V1 (Xe p 97%) | C3+4 (O p 98%) | 0.0009, 0.0004, 0.0001 | 0.0006 | 0.0002 | 0.0001 | forbidden |
| 2.380 | 2 | V1 (Xe p 97%) | C5 (O p 98%) | 0.0000, 0.0000, 0.0008 | 0.0000 | 0.0000 | 0.0005 | forbidden |
| 2.382 | 2 | V1 (Xe p 97%) | C6 (O p 98%) | 0.0001, 0.0000, 0.0001 | 0.0000 | 0.0000 | 0.0000 | forbidden |
| 2.390 | 2 | V2 (Xe p 98%) | C3+4 (O p 98%) | 0.0001, 0.0001, 0.0012 | 0.0001 | 0.0000 | 0.0008 | forbidden |
| 2.392 | 2 | V3 (Xe p 97%) | C1+2 (O p 98%) | 0.0006, 0.0025, 0.0014 | 0.0004 | 0.0015 | 0.0008 | weak |
| 2.393 | 2 | V2 (Xe p 98%) | C5 (O p 98%) | 0.0000, 0.0001, 0.0032 | 0.0000 | 0.0001 | 0.0020 | weak |
| 2.396 | 2 | V2 (Xe p 98%) | C6 (O p 98%) | 0.0020, 0.0000, 0.0001 | 0.0013 | 0.0000 | 0.0001 | weak |
| 2.414 | 2 | V3 (Xe p 97%) | C3+4 (O p 98%) | 0.0008, 0.0003, 0.0001 | 0.0005 | 0.0002 | 0.0001 | forbidden |
| 2.417 | 2 | V3 (Xe p 97%) | C5 (O p 98%) | 0.0000, 0.0000, 0.0003 | 0.0000 | 0.0000 | 0.0002 | forbidden |
| 2.420 | 2 | V3 (Xe p 97%) | C6 (O p 98%) | 0.0000, 0.0000, 0.0002 | 0.0000 | 0.0000 | 0.0001 | forbidden |

At Γ:

| ΔE (eV) | Spin | From | To | r² along x, y, z (Å²) | f along x | f along y | f along z | Kind |
| --- | --- | --- | --- | --- | --- | --- | --- | --- |
| 2.362 | 2 | V1 (Xe p 97%) | C1 (O p 98%) | 0.0000, 0.0006, 0.0003 | 0.0000 | 0.0004 | 0.0002 | forbidden |
| 2.366 | 2 | V1 (Xe p 97%) | C2 (O p 98%) | 0.0000, 0.0050, 0.0040 | 0.0000 | 0.0031 | 0.0025 | weak |
| 2.385 | 2 | V2 (Xe p 98%) | C1 (O p 98%) | 0.0000, 0.0006, 0.0001 | 0.0000 | 0.0004 | 0.0000 | forbidden |
| 2.389 | 2 | V2 (Xe p 98%) | C2 (O p 98%) | 0.0000, 0.0000, 0.0010 | 0.0000 | 0.0000 | 0.0006 | forbidden |
| 2.403 | 2 | V3 (Xe p 97%) | C1 (O p 98%) | 0.0000, 0.0003, 0.0013 | 0.0000 | 0.0002 | 0.0008 | forbidden |
| 2.407 | 2 | V3 (Xe p 97%) | C2 (O p 98%) | 0.0000, 0.0039, 0.0033 | 0.0000 | 0.0025 | 0.0021 | weak |
| 2.426 | 2 | V1 (Xe p 97%) | C3 (O p 98%) | 0.0000, 0.0000, 0.0000 | 0.0000 | 0.0000 | 0.0000 | forbidden |
| 2.428 | 2 | V1 (Xe p 97%) | C4 (O p 98%) | 0.0001, 0.0000, 0.0000 | 0.0001 | 0.0000 | 0.0000 | forbidden |
| 2.438 | 2 | V4 (Xe p 97%) | C1 (O p 98%) | 0.0000, 0.0000, 0.0000 | 0.0000 | 0.0000 | 0.0000 | forbidden |
| 2.442 | 2 | V4 (Xe p 97%) | C2 (O p 98%) | 0.0000, 0.0000, 0.0001 | 0.0000 | 0.0000 | 0.0001 | forbidden |
| 2.449 | 2 | V2 (Xe p 98%) | C3 (O p 98%) | 0.0001, 0.0000, 0.0000 | 0.0001 | 0.0000 | 0.0000 | forbidden |
| 2.451 | 2 | V2 (Xe p 98%) | C4 (O p 98%) | 0.0001, 0.0000, 0.0000 | 0.0000 | 0.0000 | 0.0000 | forbidden |

The lowest transition, at (0.5, 0.5, 0), goes from Xe p 97% to O p 98%. It is weak, with f = 0.004 along x. None of the transitions listed is allowed.

#### The spectrum

These are rows of VASP's imaginary part, every 0.1 eV and then every 0.5, on the 4×2×1 mesh, from just under the gap, before any shift.

```
  frequency dependent IMAGINARY DIELECTRIC FUNCTION (independent particle, no local field effects) density-density
     E(ev)      X         Y         Z
    2.100000    0.000009    0.000009    0.000010
    2.200000    0.000687    0.000737    0.000872
    2.300000    0.008483    0.008993    0.011950
    2.400000    0.019901    0.020421    0.031432
    2.500000    0.021636    0.022215    0.029858
    2.600000    0.048100    0.049735    0.055012
    2.700000    0.077627    0.077848    0.137817
    2.800000    0.051226    0.051239    0.103080
    2.900000    0.013510    0.012260    0.021764
    3.000000    0.026505    0.010666    0.008626
    3.100000    0.093626    0.047747    0.024341
    3.200000    0.080648    0.106592    0.063601
    3.300000    0.146861    0.233494    0.119696
    3.400000    0.183340    0.188733    0.155086
    3.500000    0.095995    0.066593    0.162095
    3.600000    0.070582    0.042801    0.175465
    3.700000    0.058249    0.033588    0.080886
    3.800000    0.042741    0.035935    0.026451
    3.900000    0.019365    0.023828    0.015375
    4.000000    0.007648    0.012687    0.004011
    4.100000    0.018811    0.029738    0.038908
    4.200000    0.107011    0.115546    0.310814
    4.300000    0.236861    0.226708    0.622283
    4.400000    0.175583    0.168120    0.285203
    4.500000    0.040435    0.040978    0.111648
    4.600000    0.026827    0.034790    0.166009
    4.700000    0.080411    0.094532    0.124611
    4.800000    0.198939    0.190860    0.049365
    4.900000    0.255729    0.242892    0.045451
    5.000000    0.147606    0.152588    0.078535
    5.100000    0.049230    0.045002    0.056504
    5.200000    0.029779    0.027872    0.134804
    5.300000    0.029819    0.068472    0.410312
    5.400000    0.067137    0.103410    0.529929
    5.500000    0.142548    0.099094    0.572890
    5.600000    0.150103    0.126688    0.530633
    5.700000    0.107024    0.117893    0.293330
    5.800000    0.092214    0.076544    0.145051
    5.900000    0.145164    0.109892    0.179778
    6.000000    0.232368    0.176848    0.300959
    6.100000    0.264553    0.199554    0.278154
    6.200000    0.225594    0.179097    0.164490
    6.300000    0.191948    0.185555    0.159026
    6.400000    0.298787    0.326321    0.319413
    6.500000    0.637879    0.741348    0.454234
    6.600000    0.746644    0.827921    0.528546
    6.700000    0.663933    0.456998    0.549176
    6.800000    0.445419    0.301340    0.330497
    6.900000    0.288177    0.262818    0.263678
    7.000000    0.455403    0.865591    0.423229
    7.100000    0.782826    1.459683    0.819708
    7.200000    1.056177    0.909722    1.154663
    7.300000    1.213266    0.715347    1.130897
    7.400000    1.419628    1.168462    1.443323
    7.500000    1.301238    1.418361    1.639369
    7.600000    1.103479    1.180680    2.046696
    7.700000    0.682026    0.579061    2.686212
    7.800000    0.839631    0.889237    2.990862
    7.900000    0.890024    1.033979    2.026139
    8.000000    0.753992    0.795882    2.471588
    8.100000    0.987260    0.737690    2.734413
    8.200000    1.113496    0.982404    1.694116
    8.300000    1.246037    1.260706    1.976793
    8.400000    1.228801    1.156403    1.814281
    8.500000    0.876173    0.848192    1.195826
    8.600000    0.777668    0.818059    0.630132
    8.700000    1.043769    1.137310    0.703647
    8.800000    1.322393    1.473146    0.921754
    8.900000    1.502229    1.455003    0.892353
    9.000000    1.729863    1.795978    1.076751
    9.100000    1.982677    2.110954    1.356226
    9.200000    2.016231    1.947397    1.388799
    9.300000    1.792267    1.864169    1.530432
    9.400000    2.000372    1.994979    1.772591
    9.500000    2.198579    2.178630    1.927579
    9.600000    2.069522    1.837121    2.394179
    9.700000    1.910642    1.931899    3.372609
    9.800000    1.637607    1.765716    3.653994
    9.900000    1.625831    1.777449    3.679823
   10.000000    1.935649    1.941534    3.581887
   10.100000    2.030412    2.053037    3.071294
   10.200000    2.107224    2.013551    2.957390
   10.300000    2.322016    2.298321    3.117773
   10.400000    2.558361    2.531860    3.074066
   10.500000    2.652540    2.452548    2.688362
   10.600000    2.914854    2.737380    2.695416
   10.700000    3.551984    3.354371    2.724639
   10.800000    3.341940    2.993559    2.960605
   10.900000    2.824832    2.788588    3.288145
   11.000000    2.517918    2.893581    2.987566
   11.100000    2.768917    3.210526    2.609503
   11.200000    3.130616    3.412194    3.014665
   11.300000    3.452674    3.168880    3.327030
   11.400000    3.297134    3.137567    3.034783
   11.500000    2.987841    3.231173    2.859767
   11.600000    2.589483    2.720725    3.057107
   11.700000    2.623373    2.710791    3.360620
   11.800000    2.926142    3.111553    3.358078
   11.900000    3.112191    3.287956    3.111576
   12.000000    3.122699    2.870822    3.725531
   12.100000    2.868664    2.554977    4.123005
   12.200000    2.775774    2.554954    3.573490
   12.300000    2.566260    2.521436    3.662731
   12.500000    2.814113    2.993471    3.102708
   13.000000    2.027181    1.972652    1.906085
   13.500000    2.097982    2.354723    1.763190
   14.000000    2.442775    2.182558    1.880672
   14.500000    1.964942    1.919218    1.311301
   15.000000    1.406845    1.634203    1.184748
   15.500000    1.931443    1.873737    1.013225
   16.000000    1.268897    1.254586    0.890562
   16.500000    0.862907    0.793099    1.891203
   17.000000    0.952606    0.952101    2.190224
   17.500000    1.091978    1.034668    1.313854
   18.000000    1.084890    0.996135    1.244326
   18.500000    0.970048    1.032479    0.892798
   19.000000    0.897414    0.896080    0.951129
   19.500000    0.835666    0.862561    1.127165
   20.000000    0.791775    0.824862    0.977416
   20.500000    0.514272    0.540626    0.574858
   21.000000    0.555256    0.566074    0.461077
   21.500000    0.613521    0.592962    0.503304
   22.000000    0.647064    0.673311    0.468632
   22.500000    0.585645    0.573675    0.496578
   23.000000    0.533637    0.532037    0.524552
   23.500000    0.400714    0.397171    0.400693
```

Every transition under 30 eV was moved up by the 1.235 eV that brings the gap to HSE06's, with its dipole kept, and ε₁ was found again. That takes the mean static permittivity from 2.39 to 2.25, with principal values from 2.21 to 2.34.

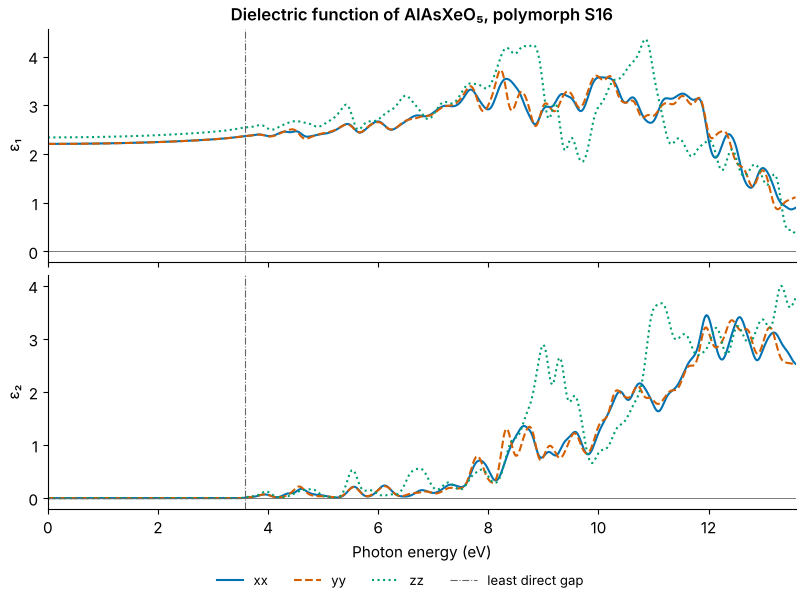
The real (top) and imaginary (bottom) diagonal parts of the dielectric tensor from independent transitions in r²SCAN+rVV10, moved up by 1.24 eV to HSE06's gap, smoothed by 0.05 eV.

The table gives the tensor that results, in the axes above, each value as a mean over 0.02 eV. The complex index is n + ik = √ε, the absorption coefficient is α = 4πk/λ, and the reflectance face on is |(√ε − 1)/(√ε + 1)|². In the table n, k and α are those of the mean of the tensor's diagonal, and R is the mean over its three principal polarisations.

| Energy (eV) | ε₁ xx | ε₁ yy | ε₁ zz | ε₁ xz | ε₁ yz | ε₂ xx | ε₂ yy | ε₂ zz | ε₂ xz | ε₂ yz | n | k | α (1/µm) | R (%) |
| --- | --- | --- | --- | --- | --- | --- | --- | --- | --- | --- | --- | --- | --- | --- |
| 0.0 | 2.21 | 2.21 | 2.34 | 0.00 | 0.00 | 0.00 | 0.00 | 0.00 | 0.00 | 0.00 | 1.500 | 0.000 | 0.00 | 4.0 |
| 0.5 | 2.21 | 2.21 | 2.34 | 0.00 | 0.00 | 0.00 | 0.00 | 0.00 | 0.00 | 0.00 | 1.501 | 0.000 | 0.00 | 4.0 |
| 1.0 | 2.22 | 2.22 | 2.35 | 0.00 | 0.00 | 0.00 | 0.00 | 0.00 | 0.00 | 0.00 | 1.504 | 0.000 | 0.00 | 4.0 |
| 1.5 | 2.23 | 2.23 | 2.37 | 0.00 | 0.00 | 0.00 | 0.00 | 0.00 | 0.00 | 0.00 | 1.508 | 0.000 | 0.00 | 4.1 |
| 2.0 | 2.24 | 2.24 | 2.39 | 0.00 | 0.00 | 0.00 | 0.00 | 0.00 | 0.00 | 0.00 | 1.514 | 0.000 | 0.00 | 4.2 |
| 2.5 | 2.27 | 2.27 | 2.41 | 0.00 | 0.00 | 0.00 | 0.00 | 0.00 | 0.00 | 0.00 | 1.522 | 0.000 | 0.00 | 4.3 |
| 2.6 | 2.27 | 2.27 | 2.42 | 0.00 | 0.00 | 0.00 | 0.00 | 0.00 | 0.00 | 0.00 | 1.524 | 0.000 | 0.00 | 4.3 |
| 2.7 | 2.28 | 2.28 | 2.43 | 0.00 | 0.00 | 0.00 | 0.00 | 0.00 | 0.00 | 0.00 | 1.526 | 0.000 | 0.00 | 4.3 |
| 2.8 | 2.29 | 2.29 | 2.44 | 0.00 | 0.00 | 0.00 | 0.00 | 0.00 | 0.00 | 0.00 | 1.529 | 0.000 | 0.00 | 4.4 |
| 2.9 | 2.29 | 2.29 | 2.45 | 0.00 | 0.00 | 0.00 | 0.00 | 0.00 | 0.00 | 0.00 | 1.531 | 0.000 | 0.00 | 4.4 |
| 3.0 | 2.30 | 2.30 | 2.46 | 0.00 | 0.00 | 0.00 | 0.00 | 0.00 | 0.00 | 0.00 | 1.534 | 0.000 | 0.00 | 4.4 |
| 3.1 | 2.31 | 2.31 | 2.47 | 0.00 | 0.00 | 0.00 | 0.00 | 0.00 | 0.00 | 0.00 | 1.537 | 0.000 | 0.00 | 4.5 |
| 3.2 | 2.32 | 2.32 | 2.48 | 0.00 | 0.00 | 0.00 | 0.00 | 0.00 | 0.00 | 0.00 | 1.540 | 0.000 | 0.00 | 4.5 |
| 3.3 | 2.33 | 2.33 | 2.49 | 0.00 | 0.00 | 0.00 | 0.00 | 0.00 | 0.00 | 0.00 | 1.544 | 0.000 | 0.00 | 4.6 |
| 3.4 | 2.34 | 2.34 | 2.51 | 0.00 | 0.00 | 0.00 | 0.00 | 0.00 | 0.00 | 0.00 | 1.548 | 0.000 | 0.00 | 4.6 |
| 3.5 | 2.36 | 2.36 | 2.53 | 0.00 | 0.00 | 0.00 | 0.00 | 0.00 | 0.00 | 0.00 | 1.554 | 0.000 | 0.00 | 4.7 |
| 3.6 | 2.37 | 2.37 | 2.55 | 0.00 | 0.00 | 0.02 | 0.02 | 0.03 | 0.00 | 0.00 | 1.559 | 0.007 | 0.24 | 4.8 |
| 3.7 | 2.38 | 2.38 | 2.55 | 0.00 | -0.01 | 0.02 | 0.02 | 0.03 | 0.00 | 0.00 | 1.561 | 0.008 | 0.29 | 4.8 |
| 3.8 | 2.40 | 2.40 | 2.59 | 0.00 | -0.01 | 0.04 | 0.04 | 0.04 | 0.00 | -0.01 | 1.569 | 0.012 | 0.45 | 4.9 |
| 3.9 | 2.40 | 2.39 | 2.60 | 0.00 | 0.01 | 0.07 | 0.07 | 0.11 | 0.00 | -0.01 | 1.570 | 0.027 | 1.07 | 4.9 |
| 4.0 | 2.36 | 2.36 | 2.51 | 0.00 | 0.01 | 0.07 | 0.07 | 0.13 | 0.00 | 0.00 | 1.553 | 0.028 | 1.15 | 4.7 |
| 4.1 | 2.37 | 2.37 | 2.49 | 0.00 | 0.00 | 0.02 | 0.02 | 0.04 | 0.00 | 0.00 | 1.553 | 0.010 | 0.40 | 4.7 |
| 4.2 | 2.43 | 2.41 | 2.56 | 0.00 | 0.00 | 0.01 | 0.01 | 0.01 | 0.00 | 0.00 | 1.571 | 0.003 | 0.12 | 4.9 |
| 4.3 | 2.47 | 2.47 | 2.61 | 0.00 | 0.00 | 0.07 | 0.03 | 0.02 | 0.00 | 0.00 | 1.586 | 0.012 | 0.54 | 5.1 |
| 4.4 | 2.43 | 2.50 | 2.66 | 0.00 | 0.00 | 0.09 | 0.08 | 0.05 | 0.00 | 0.00 | 1.591 | 0.023 | 1.04 | 5.2 |
| 4.5 | 2.48 | 2.51 | 2.68 | 0.00 | 0.00 | 0.10 | 0.19 | 0.10 | 0.00 | 0.00 | 1.599 | 0.041 | 1.87 | 5.3 |
| 4.6 | 2.42 | 2.34 | 2.66 | 0.00 | 0.00 | 0.20 | 0.23 | 0.15 | 0.00 | 0.00 | 1.574 | 0.062 | 2.87 | 5.0 |
| 4.7 | 2.34 | 2.30 | 2.64 | 0.00 | 0.01 | 0.12 | 0.09 | 0.16 | 0.00 | 0.00 | 1.558 | 0.040 | 1.89 | 4.8 |
| 4.8 | 2.37 | 2.36 | 2.60 | 0.00 | -0.01 | 0.08 | 0.05 | 0.18 | 0.00 | 0.01 | 1.564 | 0.033 | 1.60 | 4.9 |
| 4.9 | 2.40 | 2.40 | 2.54 | 0.00 | -0.01 | 0.06 | 0.03 | 0.12 | 0.00 | -0.01 | 1.564 | 0.022 | 1.10 | 4.8 |
| 5.0 | 2.41 | 2.43 | 2.60 | 0.00 | 0.01 | 0.05 | 0.04 | 0.03 | 0.00 | 0.00 | 1.574 | 0.013 | 0.67 | 5.0 |
| 5.1 | 2.43 | 2.45 | 2.67 | 0.00 | 0.00 | 0.03 | 0.03 | 0.02 | 0.00 | 0.00 | 1.586 | 0.008 | 0.41 | 5.1 |
| 5.2 | 2.47 | 2.48 | 2.74 | 0.00 | 0.00 | 0.01 | 0.02 | 0.01 | 0.00 | 0.00 | 1.601 | 0.004 | 0.19 | 5.3 |
| 5.3 | 2.54 | 2.54 | 2.86 | 0.00 | 0.00 | 0.01 | 0.02 | 0.01 | 0.00 | 0.00 | 1.627 | 0.004 | 0.23 | 5.7 |
| 5.4 | 2.62 | 2.61 | 3.04 | 0.00 | 0.00 | 0.06 | 0.08 | 0.17 | 0.00 | 0.00 | 1.661 | 0.031 | 1.68 | 6.2 |
| 5.5 | 2.61 | 2.60 | 2.92 | 0.00 | 0.01 | 0.20 | 0.20 | 0.57 | 0.00 | 0.00 | 1.649 | 0.097 | 5.43 | 6.2 |
| 5.6 | 2.46 | 2.46 | 2.46 | 0.00 | 0.00 | 0.22 | 0.21 | 0.45 | 0.00 | 0.01 | 1.572 | 0.094 | 5.33 | 5.1 |
| 5.7 | 2.43 | 2.44 | 2.55 | 0.00 | 0.00 | 0.08 | 0.07 | 0.13 | 0.00 | 0.00 | 1.572 | 0.030 | 1.74 | 5.0 |
| 5.8 | 2.54 | 2.55 | 2.68 | 0.00 | 0.00 | 0.02 | 0.03 | 0.15 | 0.00 | 0.00 | 1.608 | 0.020 | 1.20 | 5.5 |
| 5.9 | 2.63 | 2.63 | 2.66 | 0.00 | -0.01 | 0.06 | 0.07 | 0.15 | 0.00 | 0.00 | 1.625 | 0.028 | 1.65 | 5.7 |
| 6.0 | 2.68 | 2.67 | 2.70 | 0.00 | -0.01 | 0.15 | 0.15 | 0.07 | 0.00 | -0.01 | 1.639 | 0.038 | 2.30 | 5.9 |
| 6.1 | 2.61 | 2.60 | 2.81 | 0.00 | 0.01 | 0.26 | 0.24 | 0.04 | 0.00 | -0.01 | 1.636 | 0.054 | 3.36 | 5.9 |
| 6.2 | 2.49 | 2.50 | 2.89 | 0.00 | 0.01 | 0.19 | 0.20 | 0.07 | 0.00 | 0.00 | 1.621 | 0.048 | 3.00 | 5.6 |
| 6.3 | 2.51 | 2.51 | 2.94 | 0.00 | 0.00 | 0.08 | 0.08 | 0.06 | 0.00 | 0.01 | 1.629 | 0.022 | 1.41 | 5.7 |
| 6.4 | 2.60 | 2.61 | 3.10 | 0.00 | -0.01 | 0.03 | 0.03 | 0.09 | 0.00 | 0.00 | 1.664 | 0.015 | 0.97 | 6.2 |
| 6.5 | 2.67 | 2.69 | 3.23 | 0.00 | -0.01 | 0.03 | 0.05 | 0.31 | 0.00 | 0.00 | 1.693 | 0.038 | 2.51 | 6.6 |
| 6.6 | 2.75 | 2.72 | 3.10 | 0.00 | 0.00 | 0.05 | 0.10 | 0.51 | 0.00 | -0.01 | 1.691 | 0.065 | 4.34 | 6.7 |
| 6.7 | 2.80 | 2.73 | 2.98 | 0.00 | 0.00 | 0.12 | 0.09 | 0.55 | 0.00 | 0.01 | 1.686 | 0.075 | 5.09 | 6.7 |
| 6.8 | 2.77 | 2.78 | 2.82 | 0.00 | -0.01 | 0.16 | 0.12 | 0.57 | 0.00 | -0.01 | 1.673 | 0.084 | 5.80 | 6.5 |
| 6.9 | 2.77 | 2.78 | 2.68 | 0.00 | 0.01 | 0.12 | 0.13 | 0.39 | 0.00 | 0.00 | 1.658 | 0.064 | 4.50 | 6.2 |
| 7.0 | 2.84 | 2.81 | 2.79 | 0.00 | 0.00 | 0.09 | 0.09 | 0.18 | 0.00 | 0.01 | 1.678 | 0.036 | 2.52 | 6.4 |
| 7.1 | 2.94 | 2.91 | 2.99 | 0.00 | -0.01 | 0.12 | 0.09 | 0.15 | 0.00 | -0.01 | 1.717 | 0.035 | 2.51 | 7.0 |
| 7.2 | 3.00 | 2.98 | 3.09 | 0.00 | 0.01 | 0.20 | 0.15 | 0.26 | 0.00 | -0.01 | 1.739 | 0.059 | 4.32 | 7.3 |
| 7.3 | 2.98 | 2.99 | 3.03 | 0.00 | 0.01 | 0.26 | 0.20 | 0.31 | 0.00 | 0.01 | 1.734 | 0.075 | 5.51 | 7.3 |
| 7.4 | 2.98 | 3.02 | 3.06 | 0.00 | -0.01 | 0.24 | 0.18 | 0.20 | 0.00 | 0.00 | 1.739 | 0.060 | 4.47 | 7.3 |
| 7.5 | 3.06 | 3.13 | 3.23 | 0.00 | 0.00 | 0.20 | 0.18 | 0.15 | 0.00 | 0.00 | 1.772 | 0.049 | 3.75 | 7.8 |
| 7.6 | 3.25 | 3.32 | 3.42 | 0.00 | 0.00 | 0.24 | 0.24 | 0.24 | 0.00 | 0.00 | 1.826 | 0.066 | 5.10 | 8.6 |
| 7.7 | 3.36 | 3.44 | 3.45 | 0.00 | 0.00 | 0.53 | 0.59 | 0.43 | 0.00 | -0.01 | 1.853 | 0.139 | 10.86 | 9.2 |
| 7.8 | 3.17 | 3.11 | 3.44 | 0.00 | 0.00 | 0.71 | 0.86 | 0.49 | 0.00 | -0.01 | 1.810 | 0.190 | 15.04 | 8.8 |
| 7.9 | 2.99 | 2.81 | 3.37 | 0.00 | 0.02 | 0.70 | 0.60 | 0.57 | 0.00 | -0.01 | 1.759 | 0.177 | 14.21 | 7.9 |
| 8.0 | 2.88 | 2.99 | 3.33 | 0.00 | 0.01 | 0.55 | 0.33 | 0.41 | 0.00 | 0.01 | 1.755 | 0.122 | 9.92 | 7.7 |
| 8.1 | 3.04 | 3.27 | 3.56 | 0.00 | 0.01 | 0.31 | 0.25 | 0.26 | 0.00 | 0.01 | 1.816 | 0.076 | 6.27 | 8.5 |
| 8.2 | 3.39 | 3.81 | 3.92 | 0.00 | -0.01 | 0.36 | 0.54 | 0.33 | 0.00 | 0.02 | 1.928 | 0.106 | 8.81 | 10.2 |
| 8.3 | 3.56 | 3.52 | 4.20 | 0.00 | -0.03 | 0.68 | 1.41 | 0.68 | 0.00 | -0.02 | 1.954 | 0.237 | 19.90 | 11.1 |
| 8.4 | 3.53 | 2.79 | 4.14 | 0.00 | 0.02 | 0.97 | 1.14 | 1.08 | -0.01 | -0.03 | 1.888 | 0.281 | 23.91 | 10.3 |
| 8.5 | 3.37 | 3.04 | 4.01 | 0.01 | 0.02 | 1.16 | 0.70 | 1.12 | 0.00 | 0.01 | 1.883 | 0.264 | 22.75 | 10.1 |
| 8.6 | 3.21 | 3.35 | 4.23 | 0.00 | 0.00 | 1.37 | 1.01 | 1.27 | 0.01 | -0.01 | 1.922 | 0.316 | 27.55 | 11.0 |
| 8.7 | 2.87 | 3.13 | 4.18 | -0.01 | 0.04 | 1.33 | 1.32 | 1.63 | 0.00 | 0.01 | 1.881 | 0.378 | 33.36 | 10.8 |
| 8.8 | 2.65 | 2.65 | 4.27 | 0.00 | 0.01 | 1.24 | 1.37 | 1.87 | -0.01 | 0.04 | 1.832 | 0.408 | 36.37 | 10.4 |
| 8.9 | 2.61 | 2.55 | 4.15 | 0.00 | 0.01 | 0.77 | 0.72 | 2.49 | -0.01 | 0.05 | 1.800 | 0.368 | 33.24 | 9.5 |
| 9.0 | 2.97 | 3.08 | 3.37 | 0.00 | -0.10 | 0.77 | 0.75 | 3.07 | -0.01 | 0.07 | 1.821 | 0.420 | 38.29 | 10.9 |
| 9.1 | 2.96 | 3.00 | 2.49 | 0.00 | -0.10 | 0.91 | 1.03 | 2.32 | 0.00 | -0.10 | 1.728 | 0.410 | 37.81 | 9.7 |
| 9.2 | 2.99 | 2.82 | 3.22 | -0.01 | 0.04 | 0.77 | 0.91 | 2.08 | 0.00 | -0.11 | 1.771 | 0.354 | 32.96 | 9.4 |
| 9.3 | 3.25 | 3.04 | 2.60 | 0.00 | 0.07 | 0.88 | 0.70 | 2.88 | -0.01 | -0.04 | 1.772 | 0.420 | 39.59 | 10.7 |
| 9.4 | 3.20 | 3.29 | 1.90 | 0.01 | 0.11 | 1.10 | 0.89 | 1.99 | 0.00 | 0.02 | 1.716 | 0.387 | 36.83 | 9.7 |
| 9.5 | 3.18 | 3.29 | 2.47 | 0.00 | 0.01 | 1.17 | 1.16 | 1.77 | 0.00 | 0.13 | 1.769 | 0.386 | 37.21 | 9.7 |
| 9.6 | 2.98 | 2.98 | 2.05 | 0.00 | -0.11 | 1.30 | 1.26 | 2.00 | 0.01 | 0.03 | 1.695 | 0.448 | 43.55 | 9.6 |
| 9.7 | 2.83 | 2.94 | 1.78 | 0.00 | -0.03 | 1.00 | 0.93 | 1.43 | 0.00 | -0.09 | 1.624 | 0.345 | 33.95 | 7.7 |
| 9.8 | 3.12 | 3.25 | 2.01 | 0.00 | 0.06 | 0.78 | 0.80 | 0.78 | 0.00 | -0.02 | 1.688 | 0.233 | 23.18 | 7.3 |
| 9.9 | 3.49 | 3.59 | 2.69 | 0.00 | 0.02 | 0.93 | 1.00 | 0.61 | 0.00 | 0.05 | 1.819 | 0.233 | 23.38 | 9.0 |
| 10.0 | 3.58 | 3.61 | 2.99 | 0.01 | -0.03 | 1.24 | 1.39 | 0.88 | 0.00 | 0.01 | 1.868 | 0.313 | 31.72 | 10.2 |
| 10.1 | 3.57 | 3.46 | 3.09 | 0.00 | 0.01 | 1.44 | 1.47 | 0.90 | 0.00 | 0.00 | 1.868 | 0.340 | 34.77 | 10.4 |
| 10.2 | 3.56 | 3.66 | 3.40 | 0.00 | -0.01 | 1.63 | 1.62 | 0.98 | 0.00 | 0.02 | 1.917 | 0.368 | 38.01 | 11.3 |
| 10.3 | 3.49 | 3.42 | 3.55 | 0.00 | -0.02 | 1.89 | 2.08 | 1.28 | 0.00 | -0.01 | 1.922 | 0.455 | 47.53 | 12.2 |
| 10.4 | 3.18 | 3.08 | 3.53 | 0.00 | 0.01 | 2.06 | 1.97 | 1.38 | 0.00 | 0.00 | 1.870 | 0.483 | 50.91 | 11.8 |
| 10.5 | 3.00 | 3.04 | 3.71 | 0.00 | -0.05 | 1.84 | 1.89 | 1.46 | 0.00 | 0.03 | 1.862 | 0.465 | 49.49 | 11.5 |
| 10.6 | 3.20 | 3.12 | 3.86 | 0.00 | -0.05 | 1.88 | 1.89 | 1.69 | 0.00 | -0.07 | 1.904 | 0.478 | 51.38 | 12.1 |
| 10.7 | 3.08 | 2.98 | 3.96 | 0.00 | 0.04 | 2.16 | 2.19 | 1.87 | 0.00 | -0.05 | 1.908 | 0.543 | 58.94 | 12.9 |
| 10.8 | 2.77 | 2.67 | 4.30 | 0.00 | 0.01 | 2.15 | 1.94 | 2.15 | 0.00 | 0.00 | 1.884 | 0.552 | 60.43 | 12.7 |
| 10.9 | 2.65 | 2.85 | 4.39 | 0.00 | -0.03 | 1.97 | 1.89 | 3.06 | 0.01 | -0.05 | 1.913 | 0.603 | 66.66 | 13.3 |
| 11.0 | 2.63 | 2.74 | 3.62 | -0.01 | 0.09 | 1.75 | 1.84 | 3.64 | 0.01 | -0.10 | 1.850 | 0.651 | 72.57 | 13.2 |
| 11.1 | 2.93 | 2.92 | 3.12 | -0.01 | 0.11 | 1.58 | 1.75 | 3.64 | 0.00 | 0.04 | 1.840 | 0.630 | 70.92 | 13.1 |
| 11.2 | 3.17 | 3.05 | 2.57 | -0.01 | 0.04 | 1.83 | 1.89 | 3.69 | 0.00 | 0.05 | 1.839 | 0.672 | 76.32 | 13.9 |
| 11.3 | 3.12 | 3.03 | 2.14 | -0.01 | 0.02 | 2.00 | 2.04 | 3.24 | 0.00 | 0.04 | 1.794 | 0.676 | 77.43 | 13.6 |
| 11.4 | 3.16 | 3.02 | 2.29 | -0.01 | 0.02 | 2.06 | 2.01 | 2.93 | -0.01 | 0.04 | 1.802 | 0.648 | 74.86 | 13.2 |
| 11.5 | 3.25 | 3.22 | 2.33 | -0.01 | -0.01 | 2.24 | 2.16 | 3.07 | -0.01 | 0.03 | 1.842 | 0.676 | 78.80 | 14.0 |
| 11.6 | 3.22 | 3.14 | 2.09 | 0.00 | -0.01 | 2.49 | 2.47 | 3.10 | -0.01 | 0.02 | 1.831 | 0.734 | 86.30 | 14.7 |
| 11.7 | 3.10 | 2.96 | 1.89 | 0.01 | -0.02 | 2.64 | 2.49 | 2.83 | 0.00 | 0.01 | 1.789 | 0.742 | 87.96 | 14.4 |
| 11.8 | 3.15 | 3.18 | 2.12 | -0.01 | -0.01 | 2.76 | 2.56 | 2.66 | 0.01 | -0.04 | 1.829 | 0.726 | 86.88 | 14.4 |
| 11.9 | 3.04 | 3.07 | 2.19 | -0.02 | 0.07 | 3.35 | 3.20 | 2.74 | -0.01 | -0.04 | 1.860 | 0.833 | 100.48 | 16.2 |
| 12.0 | 2.23 | 2.32 | 2.31 | -0.01 | 0.11 | 3.47 | 3.18 | 2.86 | -0.02 | 0.05 | 1.760 | 0.901 | 109.57 | 16.5 |
| 12.1 | 1.88 | 2.34 | 2.18 | 0.01 | 0.04 | 3.00 | 2.80 | 3.21 | -0.03 | 0.15 | 1.706 | 0.880 | 107.96 | 15.8 |
| 12.2 | 2.00 | 2.45 | 1.65 | 0.02 | -0.07 | 2.59 | 2.87 | 3.17 | 0.00 | 0.07 | 1.667 | 0.863 | 106.69 | 15.3 |
| 12.3 | 2.38 | 2.51 | 1.71 | 0.00 | -0.01 | 2.64 | 3.05 | 2.65 | 0.00 | 0.06 | 1.694 | 0.820 | 102.24 | 14.6 |
| 12.4 | 2.42 | 2.20 | 2.17 | 0.01 | -0.07 | 3.02 | 3.42 | 2.80 | -0.02 | 0.06 | 1.744 | 0.883 | 111.02 | 16.0 |
| 12.5 | 2.21 | 1.80 | 1.94 | 0.01 | -0.04 | 3.34 | 3.25 | 3.30 | -0.01 | 0.02 | 1.707 | 0.965 | 122.31 | 17.4 |
| 12.6 | 1.62 | 1.74 | 1.54 | 0.02 | -0.08 | 3.44 | 3.12 | 3.15 | -0.01 | 0.03 | 1.622 | 0.998 | 127.39 | 17.6 |
| 12.7 | 1.35 | 1.59 | 1.57 | 0.02 | -0.07 | 3.08 | 3.25 | 2.90 | 0.00 | -0.03 | 1.569 | 0.980 | 126.09 | 17.0 |
| 12.8 | 1.26 | 1.23 | 1.80 | 0.01 | -0.04 | 2.74 | 2.91 | 2.96 | 0.00 | -0.06 | 1.522 | 0.942 | 122.20 | 16.1 |
| 12.9 | 1.62 | 1.55 | 1.76 | 0.01 | 0.03 | 2.53 | 2.65 | 3.28 | 0.00 | -0.05 | 1.567 | 0.900 | 117.67 | 15.2 |
| 13.0 | 1.74 | 1.73 | 1.43 | 0.01 | 0.07 | 2.84 | 2.96 | 3.42 | 0.01 | 0.04 | 1.598 | 0.961 | 126.58 | 16.7 |
| 13.1 | 1.58 | 1.37 | 1.34 | 0.00 | -0.01 | 3.05 | 3.29 | 3.13 | 0.01 | 0.13 | 1.565 | 1.009 | 134.01 | 17.6 |
| 13.2 | 1.28 | 0.87 | 1.70 | 0.00 | -0.17 | 3.16 | 3.04 | 3.43 | 0.00 | 0.08 | 1.539 | 1.043 | 139.51 | 18.5 |
| 13.3 | 0.98 | 0.87 | 1.17 | 0.00 | -0.19 | 2.96 | 2.62 | 4.11 | 0.00 | -0.13 | 1.482 | 1.090 | 146.96 | 19.2 |
| 13.4 | 0.94 | 1.05 | 0.40 | 0.00 | 0.02 | 2.81 | 2.55 | 3.79 | 0.00 | -0.21 | 1.404 | 1.085 | 147.39 | 19.1 |
| 13.5 | 0.83 | 1.06 | 0.51 | 0.01 | 0.14 | 2.64 | 2.53 | 3.50 | -0.01 | -0.05 | 1.378 | 1.048 | 143.45 | 18.3 |
| 14.0 | 1.01 | 0.68 | -0.38 | 0.00 | -0.04 | 1.86 | 1.87 | 1.74 | 0.00 | 0.06 | 1.075 | 0.847 | 120.23 | 16.2 |
| 14.5 | 0.92 | 0.94 | 0.43 | 0.01 | -0.13 | 3.03 | 2.72 | 1.67 | 0.00 | -0.04 | 1.295 | 0.955 | 140.32 | 16.3 |
| 15.0 | 0.59 | 0.33 | 0.31 | 0.00 | -0.04 | 2.61 | 2.61 | 1.79 | 0.02 | -0.07 | 1.179 | 0.991 | 150.69 | 17.8 |
| 15.5 | 0.09 | 0.33 | -0.05 | 0.00 | 0.00 | 2.06 | 2.26 | 1.26 | 0.01 | -0.03 | 0.997 | 0.933 | 146.63 | 18.5 |
| 16.0 | 0.01 | 0.04 | 0.27 | 0.00 | -0.02 | 1.80 | 2.05 | 1.26 | 0.00 | 0.02 | 0.952 | 0.895 | 145.12 | 17.2 |
| 16.5 | 0.18 | 0.20 | 0.42 | 0.00 | -0.01 | 1.69 | 1.61 | 1.07 | 0.00 | -0.02 | 0.936 | 0.779 | 130.19 | 13.9 |
| 17.0 | -0.08 | -0.04 | 0.62 | 0.00 | -0.01 | 1.19 | 1.28 | 1.08 | 0.00 | -0.01 | 0.825 | 0.716 | 123.31 | 14.9 |
| 17.5 | 0.08 | 0.06 | 1.22 | 0.00 | 0.02 | 1.11 | 1.06 | 1.40 | 0.00 | -0.02 | 0.930 | 0.640 | 113.59 | 12.8 |
| 18.0 | 0.32 | 0.27 | 0.97 | -0.01 | 0.07 | 1.04 | 1.03 | 1.79 | 0.00 | 0.02 | 0.976 | 0.658 | 120.07 | 11.1 |
| 18.5 | 0.41 | 0.43 | -0.04 | 0.00 | -0.02 | 0.91 | 0.90 | 1.83 | 0.00 | 0.02 | 0.869 | 0.698 | 130.91 | 12.3 |
| 19.0 | 0.33 | 0.31 | -0.02 | 0.00 | -0.01 | 0.99 | 1.02 | 1.22 | 0.00 | 0.01 | 0.808 | 0.666 | 128.29 | 13.0 |
| 19.5 | 0.32 | 0.37 | -0.06 | 0.00 | -0.04 | 0.98 | 0.96 | 0.95 | 0.00 | -0.01 | 0.774 | 0.622 | 122.95 | 12.9 |
| 20.0 | 0.27 | 0.29 | 0.22 | 0.00 | 0.03 | 0.85 | 0.91 | 0.82 | 0.00 | -0.02 | 0.760 | 0.566 | 114.83 | 11.1 |
| 20.5 | 0.17 | 0.14 | 0.12 | 0.00 | -0.02 | 0.88 | 0.95 | 1.19 | 0.00 | 0.00 | 0.763 | 0.661 | 137.43 | 13.9 |
| 21.0 | 0.19 | 0.18 | 0.03 | 0.00 | 0.01 | 0.91 | 0.87 | 0.99 | 0.00 | -0.03 | 0.730 | 0.634 | 134.86 | 14.0 |
| 21.5 | 0.10 | 0.12 | -0.06 | 0.00 | -0.01 | 0.67 | 0.62 | 0.71 | 0.00 | 0.00 | 0.601 | 0.555 | 121.03 | 16.3 |
| 22.0 | 0.31 | 0.34 | 0.09 | 0.00 | 0.00 | 0.57 | 0.53 | 0.54 | 0.00 | -0.01 | 0.649 | 0.421 | 93.97 | 10.8 |
| 22.5 | 0.40 | 0.37 | 0.20 | 0.00 | 0.00 | 0.58 | 0.57 | 0.48 | 0.00 | 0.01 | 0.692 | 0.395 | 89.98 | 8.7 |
| 23.0 | 0.34 | 0.42 | 0.26 | 0.00 | 0.00 | 0.67 | 0.61 | 0.52 | 0.00 | 0.01 | 0.719 | 0.419 | 97.59 | 8.3 |
| 23.5 | 0.33 | 0.30 | 0.28 | 0.00 | -0.02 | 0.56 | 0.60 | 0.48 | 0.00 | 0.00 | 0.682 | 0.399 | 95.08 | 8.8 |
| 24.0 | 0.30 | 0.31 | 0.31 | 0.00 | 0.01 | 0.53 | 0.57 | 0.50 | 0.00 | 0.01 | 0.677 | 0.393 | 95.53 | 8.7 |
| 24.5 | 0.24 | 0.23 | 0.21 | 0.00 | 0.00 | 0.44 | 0.44 | 0.46 | 0.00 | 0.00 | 0.604 | 0.372 | 92.40 | 10.9 |
| 25.0 | 0.31 | 0.31 | 0.25 | 0.00 | -0.01 | 0.36 | 0.38 | 0.36 | 0.00 | -0.01 | 0.617 | 0.299 | 75.84 | 8.8 |

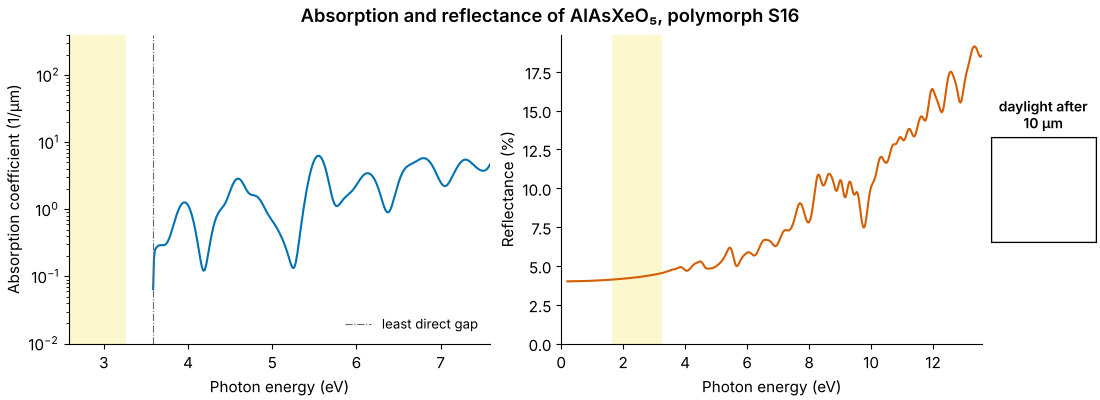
The absorption coefficient of the mean permittivity (left), and the reflectance face on as a mean over polarisations, smoothed by 0.05 eV (middle), moved up by 1.24 eV to HSE06's gap. Yellow marks the visible range. The square is the colour of daylight after 10 µm of the crystal, with no loss to reflection.

Daylight that has passed 10 µm of the crystal has the CIELAB coordinates L* 100, a* 0, b* 0, which is colourless. With no shift it has L* 91, a* 3, b* 106, which is yellow. Daylight and the eye are the CIE's standards, D65 and the observer of 1931. Excitons, which are left out, absorb below the gap, and so could colour it.

These are the most prominent peaks of the mean ε₂ between bands below 14 eV, after smoothing by 0.1 eV. The shares are those of the transitions within 0.25 eV of each, by the shells on which they start and end.

| Energy (eV) | ε₂ | Largest shares |
| --- | --- | --- |
| 4.60 | 0.15 | O p → O p 83% and Xe p → O p 13% |
| 5.54 | 0.24 | O p → O p 87% |
| 6.76 | 0.25 | O p → O p 37%, Xe p → O p 18% and Xe p → As s 15% |
| 7.84 | 0.60 | O p → As s 20%, O p → O s 19% and O p → O p 19% |
| 9.00 | 1.43 | O p → O p 61% and O p → As s 12% |
| 12.54 | 3.20 | O p → O p 17%, Xe p → O p 14% and O p → As p 10% |

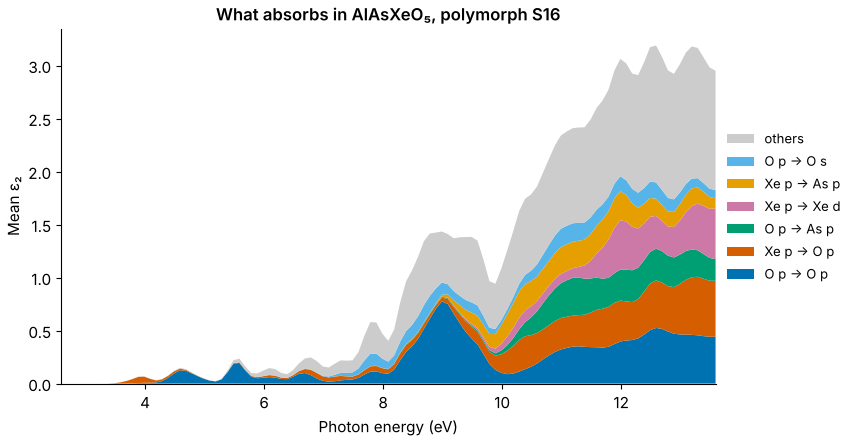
The mean ε₂, moved up by 1.24 eV to HSE06's gap, smoothed by 0.1 eV and split by the shells on which its transitions start and end. The shares are those at the coarser mesh's points, by the states' weights in the atoms' spheres.

#### Energy loss and films

A fast electron loses energy in proportion to −Im(1/ε), which peaks at a plasmon, where ε₁ passes through zero. A peak at which ε₁ stays far from zero comes from transitions between bands, and the main plasmon can lie above the range shown. Local fields, which are left out, move such peaks, and transitions above 30 eV count here only by their static part. The curve is highest near the end of its range, and isn't reliable there, since local fields can damp such a rise strongly and the calculated bands are running out.

A free-standing film of thickness d passes the share |(1 − r²) e^(iδ) / (1 − r² e^(2iδ))|² of the light, with r = (√ε − 1)/(√ε + 1) and δ = 2π √ε d/λ. The table gives it in %, for the mean permittivity.

| Wavelength (nm) | 50 nm | 200 nm | 1000 nm |
| --- | --- | --- | --- |
| 193 | 89.9 | 63.1 | 26.7 |
| 248 | 82.1 | 72.7 | 45.2 |
| 355 | 83.4 | 90.7 | 90.8 |
| 405 | 85.6 | 83.7 | 84.6 |
| 486 | 88.5 | 91.2 | 90.5 |
| 589 | 91.3 | 99.8 | 96.6 |
| 656 | 92.6 | 98.9 | 86.2 |
| 1064 | 96.8 | 85.5 | 95.6 |
| 1550 | 98.4 | 86.6 | 99.4 |
| 2500 | 99.4 | 92.4 | 94.3 |

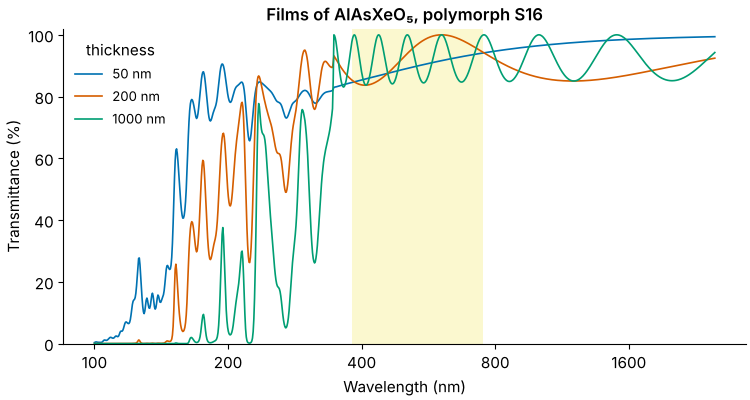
The transmittance of free-standing films of fine grains, with their interference fringes, moved up by 1.24 eV to HSE06's gap. Yellow marks the visible range.

#### Refractive index

Under the gap the principal indices are the roots of the tensor's eigenvalues, and the birefringence is the greatest less the least. The lattice's part, which lowers the index in the infrared, is left out.

| Wavelength (nm) | Least | Middle | Greatest | Mean | Birefringence |
| --- | --- | --- | --- | --- | --- |
| 405 | 1.518 | 1.519 | 1.569 | 1.535 | 0.051 |
| 486 | 1.507 | 1.507 | 1.555 | 1.523 | 0.048 |
| 589 | 1.499 | 1.500 | 1.546 | 1.515 | 0.047 |
| 656 | 1.497 | 1.497 | 1.543 | 1.512 | 0.046 |
| 1064 | 1.490 | 1.490 | 1.535 | 1.505 | 0.045 |
| 1550 | 1.487 | 1.488 | 1.532 | 1.502 | 0.045 |
| 2500 | 1.486 | 1.486 | 1.531 | 1.501 | 0.044 |
| 5000 | 1.486 | 1.486 | 1.530 | 1.501 | 0.044 |

The Abbe number is (n₅₈₉ − 1)/(n₄₈₆ − n₆₅₆) = 0.5152/0.01084 = 48. Infrared phonons and excitons, which are missing, would both lower it.

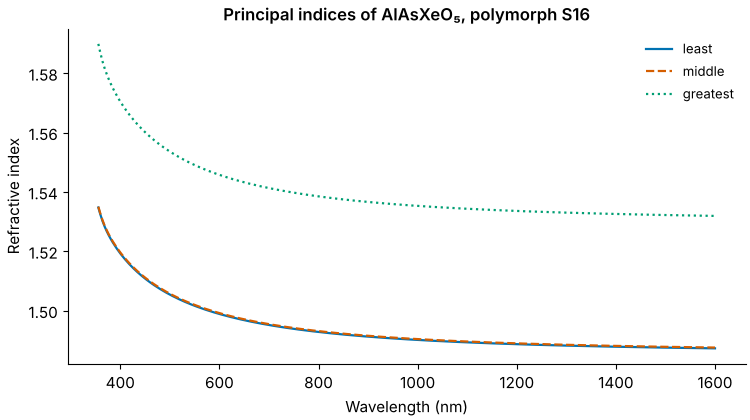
The three principal refractive indices where the crystal doesn't absorb by direct transitions, moved up by 1.24 eV to HSE06's gap. The lattice's part is left out.

Up to 2.69 eV the mean permittivity fits Sellmeier's form n² = 1.7211 + 0.5304 λ²/(λ² − 0.02699), with λ in µm, and misses by 4.1e-05 as a root mean square. From it come the group index, n − λ dn/dλ, and the dispersion of the group velocity, λ³/(2πc²) d²n/dλ². The lattice's part, which turns the dispersion negative in the infrared, is left out.

| Wavelength (nm) | Index | Group index | Dispersion (fs²/mm) |
| --- | --- | --- | --- |
| 486 | 1.523 | 1.574 | 152 |
| 589 | 1.515 | 1.547 | 111 |
| 656 | 1.512 | 1.537 | 95 |
| 1064 | 1.505 | 1.514 | 51 |
| 1550 | 1.503 | 1.507 | 34 |
| 2500 | 1.501 | 1.503 | 21 |

#### As a solar absorber

A film of thickness d with a mirror behind it absorbs the share 1 − exp(−2αd) of each energy in the standard spectrum AM1.5G (ASTM G173, 1000 W/m²), which gives its short-circuit current J. Its dark current is taken as the emission of a perfect absorber with its gap of 3.5700 eV, without spin–orbit coupling, at 300 K: J₀ = 2πq (kT)³ (x² + 2x + 2) exp(−x)/(h³c²) = 5.63e-54 mA/cm², with q the electron's charge and x the gap over kT. So a weak edge lowers the current, and isn't allowed to raise the open-circuit voltage, V = kT ln(J/J₀ + 1)/q. The efficiency is the greatest power on the diode's curve, J × V × the fill factor, over the sunlight's. All the sunlight above the gap would give 0.3 mA/cm² and 1.0%, which is Shockley and Queisser's limit. Defects, reflection and transport are left out.

| Thickness (nm) | J (mA/cm²) | Share of the light above the gap (%) | V (V) | Fill factor | Efficiency (%) |
| --- | --- | --- | --- | --- | --- |
| 50 | 0.01 | 4 | 3.058 | 0.952 | 0.0 |
| 100 | 0.03 | 8 | 3.075 | 0.952 | 0.1 |
| 200 | 0.05 | 15 | 3.092 | 0.952 | 0.1 |
| 500 | 0.10 | 31 | 3.111 | 0.952 | 0.3 |
| 1000 | 0.17 | 50 | 3.123 | 0.952 | 0.5 |
| 2000 | 0.24 | 70 | 3.132 | 0.952 | 0.7 |
| 5000 | 0.30 | 89 | 3.139 | 0.953 | 0.9 |

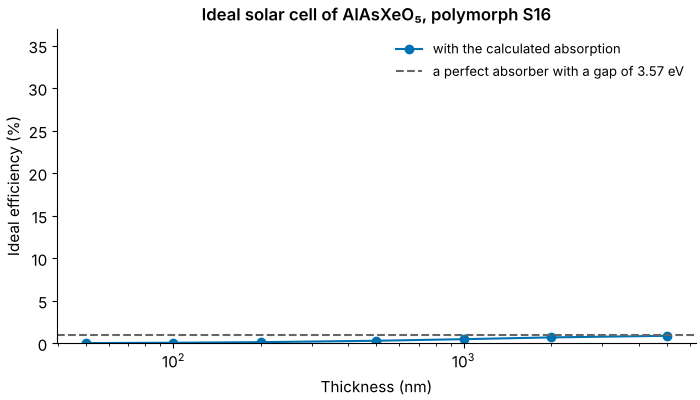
An ideal solar cell's efficiency against the film's thickness, with two passes of the light and a perfect absorber's dark current.

#### Error bars

Each value was found again from the coarser mesh's spectrum, and with the gap raised by its own error bar. Its error bar is the root of the sum of the two changes' squares. That covers the sampling of the Brillouin zone alone, and not along a₃, where both meshes have the same count. The last column has each value with r²SCAN+rVV10's own gap, and so shows how much it hangs on the functional. Neither covers excitons, local fields or the lattice's motion.

|  | Finer mesh | Coarser mesh | Gap raised by its error bar | ± | Shifted by 0.97 eV | With no shift |
| --- | --- | --- | --- | --- | --- | --- |
| Mean electronic permittivity after the shift | 2.251 | 2.256 | 2.251 | 0.005 | 2.279 | 2.394 |
| Least principal permittivity | 2.207 | 2.212 | 2.206 | 0.005 | 2.233 | 2.341 |
| Greatest principal permittivity | 2.340 | 2.341 | 2.340 | 0.001 | 2.371 | 2.498 |
| Mean index at 589 nm | 1.5152 | 1.5168 | 1.5150 | 0.0016 | 1.5259 | 1.5738 |
| Birefringence at 589 nm without local fields | 0.0470 | 0.0455 | 0.0470 | 0.0015 | 0.0485 | 0.0560 |
| Abbe number | 47.5 | 47.6 | 47.6 | 0.1 | 43.0 | – |
| Energy at which absorption first reaches 1 per µm (eV) | 3.889 | 3.895 | 3.893 | 0.007 | 3.633 | 3.227 |
| Absorption 0.5 eV above the least direct gap (1/µm) | 0.50 | 0.50 | 0.50 | 0.00 | 0.46 | 0.34 |
| Absorption 1 eV above the least direct gap (1/µm) | 2.86 | 1.83 | 2.87 | 1.03 | 2.68 | 2.06 |
| Ideal solar efficiency of a 500 nm film (%) | 0.31 | 0.30 | 0.30 | 0.01 | 0.79 | 5.23 |
| Ideal solar efficiency of a 2 µm film (%) | 0.70 | 0.69 | 0.69 | 0.02 | 1.66 | 11.00 |
| Solar limit of a perfect absorber with the same gap (%) | 1.00 | 1.00 | 0.98 | 0.02 | 2.25 | 15.78 |
| Reflectance at 589 nm (%) | 4.20 | 4.22 | 4.20 | 0.02 | 4.34 | 4.97 |

The error bar of HSE06's gaps is the 0.0045 eV between its two meshes, and covers the mesh alone.

#### Limits

The run with spin–orbit coupling gave no result, because it ran out of time.

The shift rests on HSE06. Another hybrid can give another gap, which the error bars don't cover.

Local fields differ between the axes, so they can change the birefringence by far more than its error bar here. A self-consistent response to a field includes them, and this spectrum doesn't.

Gaussians at a few k-points give the absorption just above the edge as separate bumps, and what they spill under the least direct gap is cut from ε₂ but kept in ε₁. So the onset and any thin film's efficiency are rough.

Transitions within an open shell (d–d or f–f), which are weak but can set a crystal's colour, aren't described by independent electrons. Nor are the multiplets and the pull of a hole left in such a shell, so an edge that starts on one is rough.



Further known sources of error: the limited number of empty bands; the electrons' incomplete convergence.

## Carrier masses

The bands are VASP's, in r²SCAN, with a Hubbard U where the polymorph has one.

### Carrier masses of AlAsXeO5 (S16)

State S16 stands for the polymorph. Values are also given for S9, which has no share of its own.

### Ordering S16

#### The bands

The cell, in Å, is the one relaxed in r²SCAN+rVV10, with 64 atoms. Tensors below are in its Cartesian frame, directions in square brackets are the nearest short multiples of its vectors, within 8°, and k-points are fractions of its reciprocal vectors.

```
    5.5351    -0.0004     0.0086
   -0.0010     9.5863    -0.0082
   -0.0474    -0.1013    25.0416
```

The density was found in r²SCAN without spin–orbit coupling, in VASP, with plane waves to 500 eV on a 5×3×2 mesh. rVV10, which serves the forces, is left out. No Hubbard term is added. The moments were started opposed, as in the lowest of the calculated orders, and the cell ended with 0.0 μB. That state is kept at every temperature.

VASP printed these iterations, with the energy, its change and the residuals:

```
       N       E                     dE             d eps       ncg     rms          rms(c)
DAV:   1     0.818928761236E+04    0.81893E+04   -0.15581E+05 31965   0.435E+03
DAV:   2     0.157089117191E+04   -0.66184E+04   -0.61156E+04 22830   0.146E+03
DAV:   3    -0.576812886076E+03   -0.21477E+04   -0.20341E+04 24375   0.360E+02
DAV:   4    -0.857933513745E+03   -0.28112E+03   -0.27555E+03 23970   0.150E+02
DAV:   5    -0.873683416589E+03   -0.15750E+02   -0.15580E+02 26505   0.428E+01
DAV:   6    -0.874277691369E+03   -0.59427E+00   -0.59184E+00 27015   0.803E+00    0.505E+01
DAV:   7    -0.719652333830E+03    0.15463E+03   -0.30449E+01 31200   0.312E+01    0.345E+01
DAV:   8    -0.705280278105E+03    0.14372E+02   -0.13153E+02 31680   0.449E+01    0.172E+01
DAV:   9    -0.705302345825E+03   -0.22068E-01   -0.99934E+00 26295   0.116E+01    0.123E+01
DAV:  10    -0.705434465443E+03   -0.13212E+00   -0.17376E+00 31110   0.669E+00    0.718E+00
DAV:  11    -0.705770435234E+03   -0.33597E+00   -0.93853E-01 26970   0.382E+00    0.140E+00
DAV:  12    -0.705793004449E+03   -0.22569E-01   -0.12566E-01 24465   0.135E+00    0.756E-01
DAV:  13    -0.705797729409E+03   -0.47250E-02   -0.29180E-02 28575   0.584E-01    0.345E-01
DAV:  14    -0.705799973067E+03   -0.22437E-02   -0.65513E-03 28650   0.292E-01    0.208E-01
DAV:  15    -0.705802189594E+03   -0.22165E-02   -0.28537E-03 23730   0.198E-01    0.848E-02
DAV:  16    -0.705802484335E+03   -0.29474E-03   -0.45525E-04 19110   0.111E-01    0.513E-02
DAV:  17    -0.705802814605E+03   -0.33027E-03   -0.35100E-04 16965   0.640E-02    0.219E-02
DAV:  18    -0.705802911583E+03   -0.96978E-04   -0.11440E-04 15495   0.361E-02    0.187E-02
DAV:  19    -0.705803098805E+03   -0.18722E-03   -0.98845E-05 13920   0.392E-02    0.127E-02
DAV:  20    -0.705803218563E+03   -0.11976E-03   -0.11880E-04 15345   0.407E-02    0.101E-02
DAV:  21    -0.705803322319E+03   -0.10376E-03   -0.78571E-05 13410   0.331E-02    0.913E-03
DAV:  22    -0.705803312336E+03    0.99826E-05   -0.50342E-05 14355   0.222E-02
   1 F= -.70580331E+03 E0= -.70580331E+03  d E =-.695589E-21  mag=     0.0000
```

Transport needs the bands' slopes within a few kT of each edge, which a uniform mesh smooths over where a valley is narrow. So the levels were found on an 8×4×2 mesh. No band bends sharply enough near an edge to need a finer spacing there. The mesh has 36 distinct k-points. 88 valence and 8 conduction levels come within 1.2 eV of the edges, and BoltzTraP2 fitted each by a Fourier series that reaches 92 Å in real space.

These are the levels in eV that VASP returned at those k-points, beginning with the nearest to either edge. V1 is the highest valence level and C1 the lowest conduction level.

| k | V3 | V2 | V1 | C1 | C2 | C3 |
| --- | --- | --- | --- | --- | --- | --- |
| (0.5, 0.5, 0.5) | −1.8715 | −1.8473 | −1.8473 | 0.5102 | 0.5115 | 0.5129 |
| (0.5, 0.5, 0) | −1.8716 | −1.8473 | −1.8473 | 0.5103 | 0.5115 | 0.5130 |
| (0.375, 0, 0) | −1.8446 | −1.8302 | −1.8300 | 0.5190 | 0.5204 | 0.5222 |
| (0.375, 0, 0.5) | −1.8446 | −1.8302 | −1.8300 | 0.5191 | 0.5204 | 0.5222 |
| (0.5, 0.25, 0.5) | −1.8589 | −1.8416 | −1.8414 | 0.5114 | 0.5127 | 0.5141 |
| (0.5, 0.25, 0) | −1.8590 | −1.8416 | −1.8414 | 0.5115 | 0.5128 | 0.5142 |
| (0.5, 0, 0) | −1.8482 | −1.8345 | −1.8341 | 0.5126 | 0.5138 | 0.5153 |
| (0.5, 0, 0.5) | −1.8482 | −1.8345 | −1.8342 | 0.5128 | 0.5140 | 0.5155 |
| (0.25, 0, 0) | −1.8465 | −1.8334 | −1.8333 | 0.5344 | 0.5347 | 0.5349 |
| (0.25, 0, 0.5) | −1.8465 | −1.8333 | −1.8333 | 0.5344 | 0.5347 | 0.5350 |
| (0.125, 0.5, 0) | −1.8536 | −1.8359 | −1.8355 | 0.5303 | 0.5308 | 0.5312 |
| (0.125, 0.5, 0.5) | −1.8536 | −1.8358 | −1.8355 | 0.5303 | 0.5308 | 0.5312 |
| (0.375, 0.5, 0) | −1.8615 | −1.8483 | −1.8480 | 0.5171 | 0.5185 | 0.5199 |
| (0.375, 0.5, 0.5) | −1.8615 | −1.8483 | −1.8480 | 0.5171 | 0.5186 | 0.5200 |
| (0.25, 0.25, 0) | −1.8486 | −1.8365 | −1.8364 | 0.5338 | 0.5340 | 0.5351 |
| (0.25, 0.25, 0.5) | −1.8486 | −1.8365 | −1.8364 | 0.5339 | 0.5341 | 0.5351 |
| (0.375, 0.25, 0.5) | −1.8524 | −1.8381 | −1.8381 | 0.5180 | 0.5194 | 0.5210 |
| (0.375, −0.25, 0.5) | −1.8534 | −1.8389 | −1.8389 | 0.5180 | 0.5194 | 0.5210 |
| (0.375, 0.25, 0) | −1.8524 | −1.8381 | −1.8381 | 0.5181 | 0.5194 | 0.5211 |
| (0.375, −0.25, 0) | −1.8534 | −1.8389 | −1.8389 | 0.5181 | 0.5195 | 0.5211 |
| (0, 0.5, 0.5) | −1.8589 | −1.8384 | −1.8377 | 0.5282 | 0.5286 | 0.5291 |
| (0, 0.5, 0) | −1.8589 | −1.8384 | −1.8378 | 0.5282 | 0.5286 | 0.5291 |
| (0.25, −0.25, 0) | −1.8481 | −1.8388 | −1.8387 | 0.5340 | 0.5347 | 0.5353 |
| (0.25, −0.25, 0.5) | −1.8481 | −1.8388 | −1.8387 | 0.5340 | 0.5347 | 0.5353 |
| (0.25, 0.5, 0.5) | −1.8511 | −1.8392 | −1.8390 | 0.5336 | 0.5345 | 0.5353 |
| (0.25, 0.5, 0) | −1.8511 | −1.8392 | −1.8391 | 0.5336 | 0.5345 | 0.5353 |
| (0.125, 0.25, 0) | −1.8590 | −1.8442 | −1.8440 | 0.5302 | 0.5305 | 0.5314 |
| (0.125, 0.25, 0.5) | −1.8590 | −1.8443 | −1.8440 | 0.5302 | 0.5306 | 0.5314 |
| (0.125, −0.25, 0) | −1.8585 | −1.8459 | −1.8456 | 0.5302 | 0.5306 | 0.5314 |
| (0.125, −0.25, 0.5) | −1.8586 | −1.8459 | −1.8456 | 0.5302 | 0.5306 | 0.5314 |
| (0, 0.25, 0) | −1.8687 | −1.8525 | −1.8519 | 0.5281 | 0.5284 | 0.5294 |
| (0, 0, 0) | −1.8825 | −1.8600 | −1.8595 | 0.5282 | 0.5285 | 0.5296 |
| (0, 0, 0.5) | −1.8829 | −1.8600 | −1.8594 | 0.5282 | 0.5285 | 0.5297 |
| (0, 0.25, 0.5) | −1.8688 | −1.8525 | −1.8520 | 0.5282 | 0.5285 | 0.5294 |
| (0.125, 0, 0) | −1.8658 | −1.8491 | −1.8488 | 0.5302 | 0.5305 | 0.5316 |
| (0.125, 0, 0.5) | −1.8659 | −1.8491 | −1.8488 | 0.5302 | 0.5305 | 0.5315 |

BoltzTraP2 returned −1.8294 eV for the valence band's top and 0.5102 eV for the conduction band's bottom. Their difference is a gap of 2.340 eV, against 2.331 eV in the run that relaxed the cell, which had rVV10 and other settings. The gap is left as it is, with no hybrid's correction.

A series can swing between its points, so 36 further k-points beside the edges were calculated and kept out of the fit:

| k | V1 calculated | V1 fitted | C1 calculated | C1 fitted |
| --- | --- | --- | --- | --- |
| (0.259, −0.007, 0.021) | −1.8326 | −1.8326 | 0.5336 | 0.5340 |
| (0.256, 0.039, −0.056) | −1.8328 | −1.8327 | 0.5339 | 0.5340 |
| (0.226, 0.024, 0.141) | −1.8355 | −1.8355 | 0.5336 | 0.5348 |
| (0.206, 0.102, −0.113) | −1.8379 | −1.8378 | 0.5329 | 0.5344 |
| (0.259, −0.007, −0.479) | −1.8326 | −1.8326 | 0.5336 | 0.5340 |
| (0.256, 0.039, 0.444) | −1.8327 | −1.8327 | 0.5339 | 0.5340 |
| (0.226, 0.024, −0.359) | −1.8355 | −1.8355 | 0.5336 | 0.5348 |
| (0.206, 0.102, 0.387) | −1.8379 | −1.8378 | 0.5329 | 0.5344 |
| (0.384, −0.007, 0.021) | −1.8303 | −1.8303 | 0.5182 | 0.5180 |
| (0.381, 0.039, −0.056) | −1.8304 | −1.8304 | 0.5184 | 0.5182 |
| (0.351, 0.024, 0.141) | −1.8296 | −1.8295 | 0.5215 | 0.5223 |
| (0.331, 0.102, −0.113) | −1.8308 | −1.8307 | 0.5238 | 0.5251 |
| (0.384, −0.007, −0.479) | −1.8303 | −1.8303 | 0.5182 | 0.5181 |
| (0.381, 0.039, 0.444) | −1.8304 | −1.8304 | 0.5184 | 0.5183 |
| (0.351, 0.024, −0.359) | −1.8296 | −1.8295 | 0.5215 | 0.5223 |
| (0.331, 0.102, 0.387) | −1.8308 | −1.8307 | 0.5238 | 0.5251 |
| (−0.491, −0.007, 0.021) | −1.8341 | −1.8341 | 0.5126 | 0.5126 |
| (−0.494, 0.039, −0.056) | −1.8343 | −1.8343 | 0.5126 | 0.5126 |
| (0.476, 0.024, 0.141) | −1.8340 | −1.8339 | 0.5129 | 0.5128 |
| (0.456, 0.102, −0.113) | −1.8348 | −1.8347 | 0.5133 | 0.5129 |
| (−0.491, 0.243, 0.021) | −1.8410 | −1.8411 | 0.5116 | 0.5116 |
| (−0.494, 0.289, −0.056) | −1.8429 | −1.8430 | 0.5112 | 0.5112 |
| (0.476, 0.274, 0.141) | −1.8422 | −1.8423 | 0.5116 | 0.5114 |
| (0.456, 0.352, −0.113) | −1.8449 | −1.8451 | 0.5116 | 0.5114 |
| (−0.491, 0.243, −0.479) | −1.8410 | −1.8411 | 0.5116 | 0.5115 |
| (−0.494, 0.289, 0.444) | −1.8429 | −1.8430 | 0.5112 | 0.5111 |
| (0.476, 0.274, −0.359) | −1.8422 | −1.8423 | 0.5115 | 0.5114 |
| (0.456, 0.352, 0.387) | −1.8449 | −1.8451 | 0.5116 | 0.5113 |
| (−0.491, 0.493, 0.021) | −1.8473 | −1.8473 | 0.5103 | 0.5103 |
| (−0.494, −0.461, −0.056) | −1.8471 | −1.8472 | 0.5103 | 0.5103 |
| (0.476, −0.476, 0.141) | −1.8474 | −1.8475 | 0.5105 | 0.5104 |
| (0.456, −0.398, −0.113) | −1.8465 | −1.8466 | 0.5114 | 0.5111 |
| (−0.491, 0.493, −0.479) | −1.8473 | −1.8473 | 0.5103 | 0.5102 |
| (−0.494, −0.461, 0.444) | −1.8471 | −1.8472 | 0.5103 | 0.5102 |
| (0.476, −0.476, −0.359) | −1.8474 | −1.8475 | 0.5105 | 0.5104 |
| (0.456, −0.398, 0.387) | −1.8465 | −1.8466 | 0.5114 | 0.5111 |

Over all the bands, weighted by how near each level is to its edge, the root mean square miss is 0.5 meV. The series overshoots the calculated edges by 1 meV at most.

#### Valleys and band edges

A valley is a minimum of a band's distance from the gap. Minima with a barrier of under 15 meV between them count as one valley, which is placed at a point of symmetry if it holds one, and its depth is that of its lowest point. These lie within 0.3 eV of their edge. Copies are those that symmetry makes, less any that are joined in that way, and more copies or bands hold more carriers at the same energy. Each band here holds one electron to a cell, since the two spins are counted apart.

| Carriers | k | Depth (eV) | Copies | Bands |
| --- | --- | --- | --- | --- |
| holes | (0.5, 0, 0) | 0.000 | 1 | 4 |
| holes | (0.5, 0, 0) | 0.031 | 1 | 2 |
| holes | (0.5, 0, 0) | 0.057 | 1 | 1 |
| holes | (0.5, 0, 0.5) | 0.057 | 1 | 1 |
| holes | (0.5, 0.5, 0.5) | 0.113 | 1 | 3 |
| holes | (0.5, 0.5, 0) | 0.118 | 1 | 1 |
| holes | (0.5, 0.5, 0.5) | 0.251 | 1 | 4 |
| holes | (0, 0, 0.5) | 0.277 | 1 | 3 |
| holes | (0.5, 0.5, 0.5) | 0.277 | 1 | 4 |
| holes | (0, 0, 0) | 0.281 | 1 | 1 |
| electrons | (0.5, 0.5, 0.5) | 0.000 | 1 | 4 |
| electrons | (0.5, 0, 0) | 0.025 | 1 | 4 |

The highest valence band is 0.03 eV wide among the calculated points, and the lowest conduction band 0.02 eV.

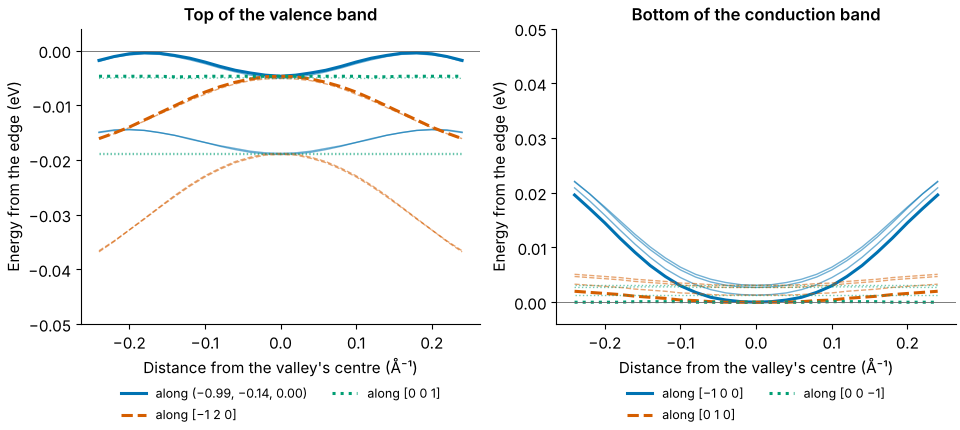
The interpolated bands of state S16 of AlAsXeO5 near each edge, in r²SCAN, along the three principal axes of that side's conductivity. Thick lines are the band at the edge, and thin ones any of the next three that come into view. The two panels have their own scales.

The band at the holes' edge, in eV from that edge, through k = (0.5, 0, 0):

| Distance (Å⁻¹) | Along (−0.99, −0.14, 0.00) | Along [−1 2 0] | Along [0 0 1] |
| --- | --- | --- | --- |
| −0.24 | −0.0018 | −0.0161 | −0.0047 |
| −0.22 | −0.0011 | −0.0151 | −0.0047 |
| −0.20 | −0.0006 | −0.0140 | −0.0047 |
| −0.18 | −0.0004 | −0.0127 | −0.0047 |
| −0.16 | −0.0005 | −0.0114 | −0.0047 |
| −0.14 | −0.0009 | −0.0101 | −0.0048 |
| −0.12 | −0.0014 | −0.0088 | −0.0048 |
| −0.10 | −0.0021 | −0.0076 | −0.0047 |
| −0.08 | −0.0029 | −0.0066 | −0.0047 |
| −0.06 | −0.0036 | −0.0058 | −0.0047 |
| −0.04 | −0.0041 | −0.0052 | −0.0047 |
| −0.02 | −0.0045 | −0.0048 | −0.0047 |
| 0.00 | −0.0047 | −0.0047 | −0.0047 |
| 0.02 | −0.0045 | −0.0048 | −0.0047 |
| 0.04 | −0.0041 | −0.0052 | −0.0047 |
| 0.06 | −0.0036 | −0.0058 | −0.0047 |
| 0.08 | −0.0029 | −0.0066 | −0.0047 |
| 0.10 | −0.0021 | −0.0076 | −0.0047 |
| 0.12 | −0.0014 | −0.0088 | −0.0048 |
| 0.14 | −0.0009 | −0.0101 | −0.0048 |
| 0.16 | −0.0005 | −0.0114 | −0.0047 |
| 0.18 | −0.0004 | −0.0127 | −0.0047 |
| 0.20 | −0.0006 | −0.0140 | −0.0047 |
| 0.22 | −0.0011 | −0.0151 | −0.0047 |
| 0.24 | −0.0018 | −0.0161 | −0.0047 |

Its rise is its mean move away from the gap at ±0.04 Å⁻¹, and a parabola has m/mₑ = 3.81 eV Å² × k² over that rise. These masses are the fitted series' at this one point, and the next section's average over all the warm carriers. A rise that is smaller than the fit's miss of 0.5 meV gives only a rough one.

| Along | Rise (meV) | Mass (mₑ) |
| --- | --- | --- |
| (−0.99, −0.14, 0.00) | −0.60 | bends towards the gap |
| [−1 2 0] | 0.50 | 12 |
| [0 0 1] | 0.00 | flat |

The band at the electrons' edge, in eV from that edge, through k = (0.5, 0.5, 0.5):

| Distance (Å⁻¹) | Along [−1 0 0] | Along [0 1 0] | Along [0 0 −1] |
| --- | --- | --- | --- |
| −0.24 | 0.0196 | 0.0020 | 0.0000 |
| −0.22 | 0.0171 | 0.0018 | 0.0000 |
| −0.20 | 0.0145 | 0.0016 | 0.0000 |
| −0.18 | 0.0117 | 0.0014 | 0.0000 |
| −0.16 | 0.0091 | 0.0011 | 0.0001 |
| −0.14 | 0.0067 | 0.0009 | 0.0001 |
| −0.12 | 0.0047 | 0.0007 | 0.0001 |
| −0.10 | 0.0030 | 0.0004 | 0.0001 |
| −0.08 | 0.0018 | 0.0003 | 0.0000 |
| −0.06 | 0.0009 | 0.0001 | 0.0000 |
| −0.04 | 0.0004 | 0.0000 | 0.0000 |
| −0.02 | 0.0001 | 0.0000 | 0.0000 |
| 0.00 | 0.0000 | 0.0000 | 0.0000 |
| 0.02 | 0.0001 | 0.0000 | 0.0000 |
| 0.04 | 0.0004 | 0.0000 | 0.0000 |
| 0.06 | 0.0009 | 0.0001 | 0.0000 |
| 0.08 | 0.0018 | 0.0003 | 0.0000 |
| 0.10 | 0.0030 | 0.0004 | 0.0001 |
| 0.12 | 0.0047 | 0.0007 | 0.0001 |
| 0.14 | 0.0067 | 0.0009 | 0.0001 |
| 0.16 | 0.0091 | 0.0011 | 0.0001 |
| 0.18 | 0.0117 | 0.0014 | 0.0000 |
| 0.20 | 0.0145 | 0.0016 | 0.0000 |
| 0.22 | 0.0171 | 0.0018 | 0.0000 |
| 0.24 | 0.0196 | 0.0020 | 0.0000 |

Its rises and masses are found in the same way. A rise that is smaller than the fit's miss gives only a rough mass.

| Along | Rise (meV) | Mass (mₑ) |
| --- | --- | --- |
| [−1 0 0] | 0.40 | 15 |
| [0 1 0] | 0.00 | flat |
| [0 0 −1] | 0.00 | flat |

#### Effective masses

The mass that counts for conduction averages over every valley and band that the carriers occupy. With one time τ between collisions, σ = ne²τ/m, so the calculated σ/τ and n give the tensor 1/m without any knowledge of τ.

For holes at 300 K, BoltzTraP2 returned these densities and conductivities, with σ/τ in 10¹⁶ S/(m s):

| Fermi level into the band (eV) | Holes per cm³ | xx | xy | xz | yy | yz | zz |
| --- | --- | --- | --- | --- | --- | --- | --- |
| −0.310 | 1.12×10¹⁶ | 0.0006 | 0.0000 | 0.0000 | 0.0005 | 0.0000 | 0.0000 |
| −0.290 | 2.43×10¹⁶ | 0.0014 | 0.0001 | 0.0000 | 0.0010 | 0.0000 | 0.0000 |
| −0.270 | 5.27×10¹⁶ | 0.0030 | 0.0001 | 0.0000 | 0.0022 | 0.0000 | 0.0000 |
| −0.250 | 1.14×10¹⁷ | 0.0064 | 0.0003 | 0.0000 | 0.0047 | 0.0000 | 0.0000 |
| −0.230 | 2.48×10¹⁷ | 0.0140 | 0.0006 | 0.0000 | 0.0102 | 0.0000 | 0.0000 |
| −0.210 | 5.37×10¹⁷ | 0.0302 | 0.0012 | 0.0000 | 0.0221 | 0.0000 | 0.0000 |
| −0.190 | 1.16×10¹⁸ | 0.0655 | 0.0026 | 0.0001 | 0.0478 | 0.0000 | 0.0000 |
| −0.170 | 2.52×10¹⁸ | 0.1420 | 0.0057 | 0.0002 | 0.1036 | −0.0001 | 0.0000 |
| −0.150 | 5.46×10¹⁸ | 0.3074 | 0.0124 | 0.0005 | 0.2242 | −0.0002 | 0.0000 |
| −0.130 | 1.18×10¹⁹ | 0.6647 | 0.0267 | 0.0010 | 0.4846 | −0.0004 | 0.0000 |
| −0.110 | 2.55×10¹⁹ | 1.4334 | 0.0573 | 0.0022 | 1.0437 | −0.0008 | 0.0001 |
| −0.090 | 5.48×10¹⁹ | 3.0725 | 0.1216 | 0.0047 | 2.2315 | −0.0017 | 0.0001 |

Between those rows, the 1.0×10¹⁷ holes per cm³ of a net doping of 10¹⁷ have this σ/τ, in the same unit:

```
    0.005631     0.000227     0.000009
    0.000227     0.004110    -0.000003
    0.000009    -0.000003     0.000000
```

Dividing by ne²/mₑ = 0.2818, also in that unit, gives 1/m in 1/mₑ:

```
    0.01998     0.00081     0.00003
    0.00081     0.01458    -0.00001
    0.00003    -0.00001     0.00000
```

Its principal masses are over 30 along (0.99, 0.14, 0.00), over 30 along [−1 2 0] and over 30 along [0 0 1]. The conductivity mass of grains side by side is their harmonic mean, 86.8 mₑ, which says only that the band is flat and its carriers are localised. The Fermi level lies 0.253 eV from the edge, inside the gap, where one parabolic band of free electrons would hold 1.39×10¹⁵ per cm³. The density-of-states mass is therefore (1.00×10¹⁷/1.39×10¹⁵)^(2/3) = 17.3 mₑ.

With four different tenths of the k-points left out of the fit, though never the two at the edges, the conductivity mass is 87.85, 86.98, 86.35 and 87.22. Its largest change, 1.1 mₑ, is taken as the error from the sampling.

For electrons at 300 K, BoltzTraP2 returned these densities and conductivities, with σ/τ in 10¹⁶ S/(m s):

| Fermi level into the band (eV) | Electrons per cm³ | xx | xy | xz | yy | yz | zz |
| --- | --- | --- | --- | --- | --- | --- | --- |
| −0.320 | 1.06×10¹⁶ | 0.0006 | 0.0000 | 0.0000 | 0.0000 | 0.0000 | 0.0000 |
| −0.300 | 2.29×10¹⁶ | 0.0014 | 0.0000 | 0.0000 | 0.0000 | 0.0000 | 0.0000 |
| −0.280 | 4.97×10¹⁶ | 0.0030 | 0.0000 | 0.0000 | 0.0000 | 0.0000 | 0.0000 |
| −0.260 | 1.08×10¹⁷ | 0.0066 | 0.0000 | 0.0000 | 0.0000 | 0.0000 | 0.0000 |
| −0.240 | 2.33×10¹⁷ | 0.0142 | 0.0000 | 0.0000 | 0.0001 | 0.0000 | 0.0000 |
| −0.220 | 5.06×10¹⁷ | 0.0309 | 0.0000 | 0.0000 | 0.0002 | 0.0000 | 0.0000 |
| −0.200 | 1.10×10¹⁸ | 0.0669 | 0.0000 | 0.0001 | 0.0004 | 0.0000 | 0.0000 |
| −0.180 | 2.38×10¹⁸ | 0.1449 | 0.0000 | 0.0002 | 0.0008 | 0.0000 | 0.0000 |
| −0.160 | 5.15×10¹⁸ | 0.3137 | −0.0001 | 0.0005 | 0.0017 | 0.0000 | 0.0000 |
| −0.140 | 1.11×10¹⁹ | 0.6785 | −0.0002 | 0.0011 | 0.0037 | 0.0000 | 0.0000 |
| −0.120 | 2.41×10¹⁹ | 1.4632 | −0.0004 | 0.0023 | 0.0079 | 0.0000 | 0.0001 |
| −0.100 | 5.19×10¹⁹ | 3.1370 | −0.0009 | 0.0049 | 0.0169 | 0.0000 | 0.0002 |

Between those rows, the 1.0×10¹⁷ electrons per cm³ of a net doping of 10¹⁷ have this σ/τ, in the same unit:

```
    0.006101    -0.000002     0.000010
   -0.000002     0.000033     0.000000
    0.000010     0.000000     0.000000
```

Dividing by ne²/mₑ = 0.2818, also in that unit, gives 1/m in 1/mₑ:

```
    0.02165    -0.00001     0.00003
   -0.00001     0.00012     0.00000
    0.00003     0.00000     0.00000
```

Its principal masses are over 30 along [1 0 0], over 30 along [0 1 0] and over 30 along [0 0 1]. The conductivity mass of grains side by side is their harmonic mean, 138 mₑ, which says only that the band is flat and its carriers are localised. The Fermi level lies 0.262 eV from the edge, inside the gap, where one parabolic band of free electrons would hold 1.01×10¹⁵ per cm³. The density-of-states mass is therefore (1.00×10¹⁷/1.01×10¹⁵)^(2/3) = 21.4 mₑ.

With four different tenths of the k-points left out of the fit, though never the two at the edges, the conductivity mass is 137.9, 139.0, 137.0 and 137.4. Its largest change, 1.2 mₑ, is taken as the error from the sampling. BoltzTraP2's four fits and sums, for both carriers, took 36 s on 4 CPUs (AMD EPYC).

Hotter carriers reach further from the edge, where a band is no longer a parabola and other valleys begin:

| Carriers | T (K) | Lightest | Middle | Heaviest | Conductivity mass | Density-of-states mass |
| --- | --- | --- | --- | --- | --- | --- |
| holes | 300 | over 30 | over 30 | over 30 | over 30 | 17.3 |
| holes | 600 | over 30 | over 30 | over 30 | over 30 | 12.4 |
| holes | 900 | over 30 | over 30 | over 30 | over 30 | 10.2 |
| electrons | 300 | over 30 | over 30 | over 30 | over 30 | 21.4 |
| electrons | 600 | over 30 | over 30 | over 30 | over 30 | 14.1 |
| electrons | 900 | over 30 | over 30 | over 30 | over 30 | 10.4 |

#### Polarons

A carrier in a polar crystal polarises the ions round it, and drags that cloud along. The coupling comes from the gap between the electronic permittivity ε∞ and the static one ε₀, which were calculated with the infrared response:

```
    2.196     0.000     0.000
    0.000     2.196     0.000
    0.000     0.000     2.178
```

```
    3.789     0.000     0.002
    0.000     3.789     0.002
    0.002     0.002     2.619
```

For long waves along x, y and z the longitudinal modes are the zeros of ε(ω), and each contributes a part of 1/ε∞ − 1/ε₀, here divided by three for the mean over the directions. The strongest are:

| Wave along | Energy (meV) | Frequency (THz) | Part of 1/ε∞ − 1/ε₀ |
| --- | --- | --- | --- |
| y | 46.0 | 11.11 | 0.0336 |
| x | 46.0 | 11.11 | 0.0336 |
| y | 126.3 | 30.54 | 0.0216 |
| x | 126.3 | 30.54 | 0.0216 |
| z | 69.8 | 16.89 | 0.0160 |
| z | 138.6 | 33.51 | 0.0092 |
| y | 23.8 | 5.77 | 0.0047 |
| x | 23.8 | 5.77 | 0.0047 |
| y | 75.5 | 18.25 | 0.0027 |
| x | 75.5 | 18.25 | 0.0027 |
| y | 13.5 | 3.25 | 0.0013 |
| x | 13.5 | 3.25 | 0.0013 |

All of them add up to 0.1535. They are replaced by the one phonon that a slow carrier would absorb as often, which is 55.0 meV at 300 K.

The holes and the electrons have a mass over 30, so they are localised already, and the models of a polaron and a hydrogen-like dopant don't apply to them.

#### The undoped crystal

A band holds carriers as N = 2(m kT/2πħ²)^(3/2) levels at its edge would, with m the density-of-states mass above. Heat then excites nᵢ = √(N_c N_v) exp(−E_g/2kT) of each kind. The gap is 2.340 eV, as these bands have it, with no hybrid's correction, which may make nᵢ too high, and is kept at its value for atoms at rest.

| T (K) | N_c (per cm³) | N_v (per cm³) | E_g/2kT | nᵢ (per cm³) | Fermi level above the valence top (eV) |
| --- | --- | --- | --- | --- | --- |
| 300 | 2.48×10²¹ | 1.81×10²¹ | 45.25 | 47.2 | 1.166 |
| 600 | 3.76×10²¹ | 3.11×10²¹ | 22.63 | 5.11×10¹¹ | 1.165 |
| 900 | 4.37×10²¹ | 4.27×10²¹ | 15.08 | 1.22×10¹⁵ | 1.169 |

### Ordering S9

#### The bands

The cell, in Å, is the one relaxed in r²SCAN+rVV10, with 64 atoms. Tensors below are in its Cartesian frame, directions in square brackets are the nearest short multiples of its vectors, within 8°, and k-points are fractions of its reciprocal vectors.

```
    5.5375    -0.0003    -0.0009
    0.0007     9.5908    -0.0021
    0.0060     0.0018    25.0862
```

The density was found in r²SCAN without spin–orbit coupling, in VASP, with plane waves to 500 eV on a 5×3×2 mesh. rVV10, which serves the forces, is left out. No Hubbard term is added. The moments were started opposed, as in the lowest of the calculated orders, and the cell ended with 0.0 μB. That state is kept at every temperature.

VASP printed these iterations, with the energy, its change and the residuals:

```
       N       E                     dE             d eps       ncg     rms          rms(c)
DAV:   1     0.817535620860E+04    0.81754E+04   -0.15623E+05 32055   0.434E+03
DAV:   2     0.154937235539E+04   -0.66260E+04   -0.60988E+04 22920   0.146E+03
DAV:   3    -0.580857766272E+03   -0.21302E+04   -0.20190E+04 24345   0.359E+02
DAV:   4    -0.858069245559E+03   -0.27721E+03   -0.27167E+03 23955   0.149E+02
DAV:   5    -0.873714523490E+03   -0.15645E+02   -0.15479E+02 26625   0.425E+01
DAV:   6    -0.874284815985E+03   -0.57029E+00   -0.56785E+00 26925   0.784E+00    0.505E+01
DAV:   7    -0.719563872431E+03    0.15472E+03   -0.30443E+01 31200   0.312E+01    0.345E+01
DAV:   8    -0.705214321676E+03    0.14350E+02   -0.13156E+02 31680   0.449E+01    0.172E+01
DAV:   9    -0.705250049579E+03   -0.35728E-01   -0.99708E+00 26160   0.116E+01    0.123E+01
DAV:  10    -0.705382117667E+03   -0.13207E+00   -0.17198E+00 31200   0.666E+00    0.718E+00
DAV:  11    -0.705731111339E+03   -0.34899E+00   -0.93550E-01 26775   0.383E+00    0.140E+00
DAV:  12    -0.705753264944E+03   -0.22154E-01   -0.12653E-01 24600   0.136E+00    0.755E-01
DAV:  13    -0.705756606253E+03   -0.33413E-02   -0.28914E-02 28590   0.580E-01    0.344E-01
DAV:  14    -0.705758376865E+03   -0.17706E-02   -0.66378E-03 29280   0.295E-01    0.206E-01
DAV:  15    -0.705760231246E+03   -0.18544E-02   -0.28634E-03 23775   0.199E-01    0.845E-02
DAV:  16    -0.705760287763E+03   -0.56517E-04   -0.45448E-04 18990   0.111E-01    0.509E-02
DAV:  17    -0.705760398026E+03   -0.11026E-03   -0.36474E-04 16785   0.644E-02    0.222E-02
DAV:  18    -0.705760500333E+03   -0.10231E-03   -0.11893E-04 15435   0.360E-02    0.192E-02
DAV:  19    -0.705760669075E+03   -0.16874E-03   -0.10951E-04 14070   0.402E-02    0.131E-02
DAV:  20    -0.705760781644E+03   -0.11257E-03   -0.12763E-04 15360   0.415E-02    0.104E-02
DAV:  21    -0.705760864358E+03   -0.82714E-04   -0.85148E-05 13530   0.360E-02    0.919E-03
DAV:  22    -0.705760871492E+03   -0.71344E-05   -0.51574E-05 14415   0.222E-02
   1 F= -.70576087E+03 E0= -.70576087E+03  d E =-.394670E-26  mag=    -0.0000
```

Transport needs the bands' slopes within a few kT of each edge, which a uniform mesh smooths over where a valley is narrow. So the levels were found on an 8×4×2 mesh. No band bends sharply enough near an edge to need a finer spacing there. The mesh has 36 distinct k-points. 88 valence and 8 conduction levels come within 1.2 eV of the edges, and BoltzTraP2 fitted each by a Fourier series that reaches 93 Å in real space.

These are the levels in eV that VASP returned at those k-points, beginning with the nearest to either edge. V1 is the highest valence level and C1 the lowest conduction level.

| k | V3 | V2 | V1 | C1 | C2 | C3 |
| --- | --- | --- | --- | --- | --- | --- |
| (0.5, 0.5, 0) | −1.9029 | −1.8987 | −1.8986 | 0.5027 | 0.5030 | 0.5035 |
| (0.5, 0.5, 0.5) | −1.9028 | −1.8987 | −1.8986 | 0.5027 | 0.5029 | 0.5034 |
| (0.125, 0.5, 0) | −1.8761 | −1.8730 | −1.8730 | 0.5239 | 0.5240 | 0.5245 |
| (0.125, 0.5, 0.5) | −1.8761 | −1.8730 | −1.8730 | 0.5238 | 0.5239 | 0.5244 |
| (0.375, 0, 0) | −1.8745 | −1.8732 | −1.8732 | 0.5113 | 0.5116 | 0.5128 |
| (0.375, 0, 0.5) | −1.8745 | −1.8732 | −1.8732 | 0.5113 | 0.5115 | 0.5127 |
| (0.5, 0.25, 0) | −1.8906 | −1.8895 | −1.8894 | 0.5039 | 0.5042 | 0.5047 |
| (0.5, 0.25, 0.5) | −1.8906 | −1.8894 | −1.8894 | 0.5039 | 0.5042 | 0.5046 |
| (0.5, 0, 0) | −1.8786 | −1.8774 | −1.8774 | 0.5050 | 0.5053 | 0.5057 |
| (0.5, 0, 0.5) | −1.8786 | −1.8774 | −1.8774 | 0.5052 | 0.5055 | 0.5059 |
| (0.25, 0, 0) | −1.8766 | −1.8759 | −1.8758 | 0.5273 | 0.5275 | 0.5280 |
| (0.25, 0, 0.5) | −1.8766 | −1.8759 | −1.8758 | 0.5274 | 0.5276 | 0.5282 |
| (0, 0.5, 0.5) | −1.8794 | −1.8761 | −1.8760 | 0.5217 | 0.5218 | 0.5223 |
| (0, 0.5, 0) | −1.8795 | −1.8761 | −1.8761 | 0.5218 | 0.5219 | 0.5224 |
| (0.25, 0.5, 0) | −1.8791 | −1.8763 | −1.8763 | 0.5263 | 0.5266 | 0.5270 |
| (0.25, 0.5, 0.5) | −1.8791 | −1.8763 | −1.8763 | 0.5262 | 0.5265 | 0.5269 |
| (0.25, 0.25, 0.5) | −1.8790 | −1.8767 | −1.8766 | 0.5266 | 0.5268 | 0.5277 |
| (0.25, 0.25, 0) | −1.8791 | −1.8767 | −1.8767 | 0.5264 | 0.5266 | 0.5278 |
| (0.25, −0.25, 0) | −1.8790 | −1.8767 | −1.8767 | 0.5265 | 0.5268 | 0.5278 |
| (0.25, −0.25, 0.5) | −1.8790 | −1.8767 | −1.8767 | 0.5267 | 0.5270 | 0.5278 |
| (0.375, 0.5, 0) | −1.8949 | −1.8926 | −1.8926 | 0.5096 | 0.5099 | 0.5103 |
| (0.375, 0.5, 0.5) | −1.8949 | −1.8926 | −1.8926 | 0.5096 | 0.5099 | 0.5103 |
| (0.375, 0.25, 0.5) | −1.8847 | −1.8835 | −1.8834 | 0.5104 | 0.5107 | 0.5115 |
| (0.375, −0.25, 0.5) | −1.8847 | −1.8828 | −1.8828 | 0.5104 | 0.5107 | 0.5116 |
| (0.375, 0.25, 0) | −1.8847 | −1.8835 | −1.8835 | 0.5105 | 0.5107 | 0.5115 |
| (0.375, −0.25, 0) | −1.8847 | −1.8829 | −1.8829 | 0.5105 | 0.5107 | 0.5115 |
| (0.125, 0.25, 0) | −1.8852 | −1.8827 | −1.8827 | 0.5237 | 0.5239 | 0.5248 |
| (0.125, 0.25, 0.5) | −1.8852 | −1.8828 | −1.8827 | 0.5238 | 0.5239 | 0.5247 |
| (0.125, −0.25, 0) | −1.8852 | −1.8828 | −1.8828 | 0.5237 | 0.5239 | 0.5248 |
| (0.125, −0.25, 0.5) | −1.8852 | −1.8828 | −1.8828 | 0.5238 | 0.5239 | 0.5248 |
| (0, 0.25, 0) | −1.8931 | −1.8906 | −1.8906 | 0.5216 | 0.5217 | 0.5228 |
| (0, 0.25, 0.5) | −1.8932 | −1.8906 | −1.8906 | 0.5217 | 0.5218 | 0.5226 |
| (0.125, 0, 0) | −1.8948 | −1.8907 | −1.8907 | 0.5237 | 0.5239 | 0.5249 |
| (0.125, 0, 0.5) | −1.8948 | −1.8907 | −1.8907 | 0.5237 | 0.5238 | 0.5249 |
| (0, 0, 0) | −1.9066 | −1.9014 | −1.9014 | 0.5217 | 0.5218 | 0.5230 |
| (0, 0, 0.5) | −1.9065 | −1.9014 | −1.9013 | 0.5218 | 0.5219 | 0.5230 |

BoltzTraP2 returned −1.8724 eV for the valence band's top and 0.5027 eV for the conduction band's bottom. Their difference is a gap of 2.375 eV, against 2.365 eV in the run that relaxed the cell, which had rVV10 and other settings. The gap is left as it is, with no hybrid's correction.

A series can swing between its points, so 40 further k-points beside the edges were calculated and kept out of the fit:

| k | V1 calculated | V1 fitted | C1 calculated | C1 fitted |
| --- | --- | --- | --- | --- |
| (0.009, 0.493, 0.021) | −1.8761 | −1.8761 | 0.5218 | 0.5218 |
| (0.006, −0.461, −0.056) | −1.8764 | −1.8766 | 0.5218 | 0.5218 |
| (−0.024, −0.476, 0.141) | −1.8760 | −1.8761 | 0.5218 | 0.5218 |
| (−0.044, −0.398, −0.113) | −1.8780 | −1.8786 | 0.5220 | 0.5218 |
| (0.134, 0.493, 0.021) | −1.8728 | −1.8728 | 0.5242 | 0.5243 |
| (0.131, −0.461, −0.056) | −1.8731 | −1.8732 | 0.5240 | 0.5242 |
| (0.101, −0.476, 0.141) | −1.8738 | −1.8739 | 0.5231 | 0.5229 |
| (0.081, −0.398, −0.113) | −1.8767 | −1.8771 | 0.5226 | 0.5223 |
| (0.134, 0.493, −0.479) | −1.8728 | −1.8728 | 0.5241 | 0.5242 |
| (0.131, −0.461, 0.444) | −1.8731 | −1.8732 | 0.5241 | 0.5241 |
| (0.101, −0.476, −0.359) | −1.8738 | −1.8739 | 0.5231 | 0.5229 |
| (0.081, −0.398, 0.387) | −1.8766 | −1.8771 | 0.5227 | 0.5223 |
| (0.384, −0.007, 0.021) | −1.8737 | −1.8735 | 0.5105 | 0.5103 |
| (0.381, 0.039, −0.056) | −1.8739 | −1.8738 | 0.5107 | 0.5105 |
| (0.351, 0.024, 0.141) | −1.8724 | −1.8728 | 0.5138 | 0.5145 |
| (0.331, 0.102, −0.113) | −1.8744 | −1.8742 | 0.5160 | 0.5174 |
| (0.384, −0.007, −0.479) | −1.8737 | −1.8735 | 0.5104 | 0.5103 |
| (0.381, 0.039, 0.444) | −1.8739 | −1.8738 | 0.5107 | 0.5105 |
| (0.351, 0.024, −0.359) | −1.8724 | −1.8728 | 0.5138 | 0.5145 |
| (0.331, 0.102, 0.387) | −1.8744 | −1.8742 | 0.5160 | 0.5174 |
| (−0.491, −0.007, 0.021) | −1.8774 | −1.8774 | 0.5051 | 0.5050 |
| (−0.494, 0.039, −0.056) | −1.8777 | −1.8778 | 0.5051 | 0.5050 |
| (0.476, 0.024, 0.141) | −1.8774 | −1.8773 | 0.5054 | 0.5051 |
| (0.456, 0.102, −0.113) | −1.8792 | −1.8792 | 0.5057 | 0.5053 |
| (−0.491, 0.243, 0.021) | −1.8888 | −1.8888 | 0.5040 | 0.5040 |
| (−0.494, 0.289, −0.056) | −1.8923 | −1.8919 | 0.5036 | 0.5036 |
| (0.476, 0.274, 0.141) | −1.8912 | −1.8908 | 0.5040 | 0.5039 |
| (0.456, 0.352, −0.113) | −1.8949 | −1.8946 | 0.5041 | 0.5038 |
| (−0.491, 0.243, −0.479) | −1.8887 | −1.8888 | 0.5040 | 0.5040 |
| (−0.494, 0.289, 0.444) | −1.8923 | −1.8919 | 0.5036 | 0.5036 |
| (0.476, 0.274, −0.359) | −1.8912 | −1.8908 | 0.5040 | 0.5039 |
| (0.456, 0.352, 0.387) | −1.8949 | −1.8946 | 0.5041 | 0.5038 |
| (−0.491, 0.493, 0.021) | −1.8986 | −1.8986 | 0.5028 | 0.5027 |
| (−0.494, −0.461, −0.056) | −1.8985 | −1.8984 | 0.5028 | 0.5027 |
| (0.476, −0.476, 0.141) | −1.8987 | −1.8984 | 0.5030 | 0.5029 |
| (0.456, −0.398, −0.113) | −1.8965 | −1.8962 | 0.5038 | 0.5036 |
| (−0.491, 0.493, −0.479) | −1.8986 | −1.8986 | 0.5027 | 0.5027 |
| (−0.494, −0.461, 0.444) | −1.8984 | −1.8984 | 0.5027 | 0.5027 |
| (0.476, −0.476, −0.359) | −1.8987 | −1.8984 | 0.5029 | 0.5029 |
| (0.456, −0.398, 0.387) | −1.8965 | −1.8962 | 0.5038 | 0.5035 |

Over all the bands, weighted by how near each level is to its edge, the root mean square miss is 1.5 meV. The series overshoots the calculated edges by 1 meV at most.

#### Valleys and band edges

A valley is a minimum of a band's distance from the gap. Minima with a barrier of under 15 meV between them count as one valley, which is placed at a point of symmetry if it holds one, and its depth is that of its lowest point. These lie within 0.3 eV of their edge. Copies are those that symmetry makes, less any that are joined in that way, and more copies or bands hold more carriers at the same energy. Each band here holds one electron to a cell, since the two spins are counted apart.

| Carriers | k | Depth (eV) | Copies | Bands |
| --- | --- | --- | --- | --- |
| holes | (0, 0.5, 0) | 0.000 | 1 | 1 |
| holes | (0, 0.5, 0.5) | 0.000 | 1 | 1 |
| holes | (0.5, 0, 0) | 0.001 | 1 | 2 |
| holes | (0.5, 0, 0.5) | 0.003 | 1 | 2 |
| holes | (0.5, 0, 0) | 0.023 | 1 | 2 |
| holes | (0.5, 0.5, 0) | 0.090 | 1 | 1 |
| holes | (0.5, 0.5, 0.5) | 0.090 | 1 | 3 |
| holes | (0, 0, 0.5) | 0.238 | 1 | 2 |
| holes | (0.5, 0.5, 0.5) | 0.246 | 1 | 2 |
| holes | (0.5, 0.5, 0) | 0.252 | 1 | 4 |
| electrons | (0.5, 0.5, 0.5) | 0.000 | 1 | 4 |
| electrons | (0.5, 0, 0) | 0.025 | 1 | 4 |

The highest valence band is 0.03 eV wide among the calculated points, and the lowest conduction band 0.02 eV.

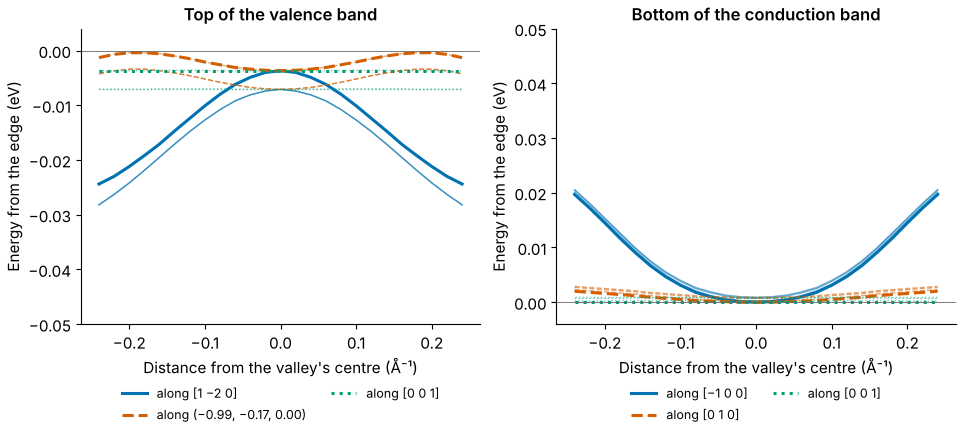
The interpolated bands of state S9 of AlAsXeO5 (S16) near each edge, in r²SCAN, along the three principal axes of that side's conductivity. Thick lines are the band at the edge, and thin ones any of the next three that come into view. The two panels have their own scales.

The band at the holes' edge, in eV from that edge, through k = (0, 0.5, 0):

| Distance (Å⁻¹) | Along [1 −2 0] | Along (−0.99, −0.17, 0.00) | Along [0 0 1] |
| --- | --- | --- | --- |
| −0.24 | −0.0244 | −0.0013 | −0.0037 |
| −0.22 | −0.0230 | −0.0007 | −0.0037 |
| −0.20 | −0.0212 | −0.0004 | −0.0037 |
| −0.18 | −0.0192 | −0.0004 | −0.0037 |
| −0.16 | −0.0171 | −0.0006 | −0.0037 |
| −0.14 | −0.0147 | −0.0010 | −0.0037 |
| −0.12 | −0.0124 | −0.0015 | −0.0037 |
| −0.10 | −0.0101 | −0.0021 | −0.0037 |
| −0.08 | −0.0080 | −0.0026 | −0.0037 |
| −0.06 | −0.0062 | −0.0031 | −0.0037 |
| −0.04 | −0.0049 | −0.0034 | −0.0037 |
| −0.02 | −0.0040 | −0.0036 | −0.0037 |
| 0.00 | −0.0037 | −0.0037 | −0.0037 |
| 0.02 | −0.0040 | −0.0036 | −0.0037 |
| 0.04 | −0.0049 | −0.0034 | −0.0037 |
| 0.06 | −0.0062 | −0.0031 | −0.0037 |
| 0.08 | −0.0080 | −0.0026 | −0.0037 |
| 0.10 | −0.0101 | −0.0021 | −0.0037 |
| 0.12 | −0.0124 | −0.0015 | −0.0037 |
| 0.14 | −0.0147 | −0.0010 | −0.0037 |
| 0.16 | −0.0171 | −0.0006 | −0.0037 |
| 0.18 | −0.0192 | −0.0004 | −0.0037 |
| 0.20 | −0.0212 | −0.0004 | −0.0037 |
| 0.22 | −0.0230 | −0.0007 | −0.0037 |
| 0.24 | −0.0244 | −0.0013 | −0.0037 |

Its rise is its mean move away from the gap at ±0.04 Å⁻¹, and a parabola has m/mₑ = 3.81 eV Å² × k² over that rise. These masses are the fitted series' at this one point, and the next section's average over all the warm carriers. A rise that is smaller than the fit's miss of 1.5 meV gives only a rough one.

| Along | Rise (meV) | Mass (mₑ) |
| --- | --- | --- |
| [1 −2 0] | 1.20 | 5.1 |
| (−0.99, −0.17, 0.00) | −0.30 | bends towards the gap |
| [0 0 1] | 0.00 | flat |

The band at the electrons' edge, in eV from that edge, through k = (0.5, 0.5, 0.5):

| Distance (Å⁻¹) | Along [−1 0 0] | Along [0 1 0] | Along [0 0 1] |
| --- | --- | --- | --- |
| −0.24 | 0.0197 | 0.0020 | 0.0000 |
| −0.22 | 0.0172 | 0.0018 | 0.0000 |
| −0.20 | 0.0145 | 0.0016 | 0.0000 |
| −0.18 | 0.0117 | 0.0014 | 0.0000 |
| −0.16 | 0.0091 | 0.0012 | 0.0000 |
| −0.14 | 0.0067 | 0.0009 | 0.0000 |
| −0.12 | 0.0047 | 0.0007 | 0.0000 |
| −0.10 | 0.0031 | 0.0005 | 0.0000 |
| −0.08 | 0.0018 | 0.0003 | 0.0000 |
| −0.06 | 0.0010 | 0.0002 | 0.0000 |
| −0.04 | 0.0004 | 0.0001 | 0.0000 |
| −0.02 | 0.0001 | 0.0000 | 0.0000 |
| 0.00 | 0.0000 | 0.0000 | 0.0000 |
| 0.02 | 0.0001 | 0.0000 | 0.0000 |
| 0.04 | 0.0004 | 0.0001 | 0.0000 |
| 0.06 | 0.0010 | 0.0002 | 0.0000 |
| 0.08 | 0.0018 | 0.0003 | 0.0000 |
| 0.10 | 0.0031 | 0.0005 | 0.0000 |
| 0.12 | 0.0047 | 0.0007 | 0.0000 |
| 0.14 | 0.0067 | 0.0009 | 0.0000 |
| 0.16 | 0.0091 | 0.0012 | 0.0000 |
| 0.18 | 0.0117 | 0.0014 | 0.0000 |
| 0.20 | 0.0145 | 0.0016 | 0.0000 |
| 0.22 | 0.0172 | 0.0018 | 0.0000 |
| 0.24 | 0.0197 | 0.0020 | 0.0000 |

Its rises and masses are found in the same way. A rise that is smaller than the fit's miss gives only a rough mass.

| Along | Rise (meV) | Mass (mₑ) |
| --- | --- | --- |
| [−1 0 0] | 0.40 | 15 |
| [0 1 0] | 0.10 | flat |
| [0 0 1] | 0.00 | flat |

#### Effective masses

The mass that counts for conduction averages over every valley and band that the carriers occupy. With one time τ between collisions, σ = ne²τ/m, so the calculated σ/τ and n give the tensor 1/m without any knowledge of τ.

For holes at 300 K, BoltzTraP2 returned these densities and conductivities, with σ/τ in 10¹⁶ S/(m s):

| Fermi level into the band (eV) | Holes per cm³ | xx | xy | xz | yy | yz | zz |
| --- | --- | --- | --- | --- | --- | --- | --- |
| −0.320 | 1.16×10¹⁶ | 0.0010 | 0.0000 | 0.0000 | 0.0010 | 0.0000 | 0.0000 |
| −0.300 | 2.51×10¹⁶ | 0.0022 | 0.0000 | 0.0000 | 0.0023 | 0.0000 | 0.0000 |
| −0.280 | 5.43×10¹⁶ | 0.0048 | 0.0000 | 0.0000 | 0.0049 | 0.0000 | 0.0000 |
| −0.260 | 1.18×10¹⁷ | 0.0104 | 0.0000 | 0.0000 | 0.0106 | 0.0000 | 0.0000 |
| −0.240 | 2.55×10¹⁷ | 0.0225 | −0.0001 | 0.0000 | 0.0230 | 0.0000 | 0.0000 |
| −0.220 | 5.53×10¹⁷ | 0.0489 | −0.0002 | 0.0000 | 0.0498 | 0.0000 | 0.0000 |
| −0.200 | 1.20×10¹⁸ | 0.1059 | −0.0004 | 0.0000 | 0.1080 | 0.0000 | 0.0000 |
| −0.180 | 2.60×10¹⁸ | 0.2295 | −0.0008 | 0.0000 | 0.2339 | −0.0001 | 0.0000 |
| −0.160 | 5.63×10¹⁸ | 0.4970 | −0.0017 | −0.0001 | 0.5066 | −0.0001 | 0.0000 |
| −0.140 | 1.22×10¹⁹ | 1.0752 | −0.0037 | −0.0002 | 1.0958 | −0.0002 | 0.0001 |
| −0.120 | 2.63×10¹⁹ | 2.3204 | −0.0080 | −0.0004 | 2.3646 | −0.0005 | 0.0001 |
| −0.100 | 5.67×10¹⁹ | 4.9827 | −0.0171 | −0.0008 | 5.0764 | −0.0011 | 0.0002 |

Between those rows, the 1.0×10¹⁷ holes per cm³ of a net doping of 10¹⁷ have this σ/τ, in the same unit:

```
    0.008831    -0.000031    -0.000001
   -0.000031     0.009002    -0.000002
   -0.000001    -0.000002     0.000000
```

Dividing by ne²/mₑ = 0.2818, also in that unit, gives 1/m in 1/mₑ:

```
    0.03134    -0.00011    -0.00001
   -0.00011     0.03194    -0.00001
   -0.00001    -0.00001     0.00000
```

Its principal masses are over 30 along [−1 2 0], over 30 along (0.99, 0.17, 0.00) and over 30 along [0 0 1]. The conductivity mass of grains side by side is their harmonic mean, 47.4 mₑ, which says only that the band is flat and its carriers are localised. The Fermi level lies 0.264 eV from the edge, inside the gap, where one parabolic band of free electrons would hold 9.13×10¹⁴ per cm³. The density-of-states mass is therefore (1.00×10¹⁷/9.13×10¹⁴)^(2/3) = 22.9 mₑ.

With four different tenths of the k-points left out of the fit, though never the two at the edges, the conductivity mass is 47.81, 47.79, 48.00 and 47.60. Its largest change, 0.59 mₑ, is taken as the error from the sampling.

For electrons at 300 K, BoltzTraP2 returned these densities and conductivities, with σ/τ in 10¹⁶ S/(m s):

| Fermi level into the band (eV) | Electrons per cm³ | xx | xy | xz | yy | yz | zz |
| --- | --- | --- | --- | --- | --- | --- | --- |
| −0.315 | 1.28×10¹⁶ | 0.0008 | 0.0000 | 0.0000 | 0.0000 | 0.0000 | 0.0000 |
| −0.295 | 2.77×10¹⁶ | 0.0018 | 0.0000 | 0.0000 | 0.0000 | 0.0000 | 0.0000 |
| −0.275 | 6.01×10¹⁶ | 0.0039 | 0.0000 | 0.0000 | 0.0000 | 0.0000 | 0.0000 |
| −0.255 | 1.30×10¹⁷ | 0.0084 | 0.0000 | 0.0000 | 0.0000 | 0.0000 | 0.0000 |
| −0.235 | 2.82×10¹⁷ | 0.0182 | 0.0000 | 0.0000 | 0.0001 | 0.0000 | 0.0000 |
| −0.215 | 6.12×10¹⁷ | 0.0395 | 0.0000 | 0.0000 | 0.0002 | 0.0000 | 0.0000 |
| −0.195 | 1.33×10¹⁸ | 0.0856 | 0.0000 | 0.0000 | 0.0005 | 0.0000 | 0.0000 |
| −0.175 | 2.87×10¹⁸ | 0.1853 | 0.0000 | 0.0000 | 0.0010 | 0.0000 | 0.0000 |
| −0.155 | 6.23×10¹⁸ | 0.4012 | −0.0001 | −0.0001 | 0.0021 | 0.0000 | 0.0000 |
| −0.135 | 1.35×10¹⁹ | 0.8671 | −0.0001 | −0.0001 | 0.0046 | 0.0000 | 0.0001 |
| −0.115 | 2.91×10¹⁹ | 1.8675 | −0.0003 | −0.0003 | 0.0099 | 0.0000 | 0.0002 |
| −0.095 | 6.27×10¹⁹ | 3.9925 | −0.0007 | −0.0007 | 0.0211 | 0.0000 | 0.0004 |

Between those rows, the 1.0×10¹⁷ electrons per cm³ of a net doping of 10¹⁷ have this σ/τ, in the same unit:

```
    0.006452    -0.000001    -0.000001
   -0.000001     0.000034     0.000000
   -0.000001     0.000000     0.000001
```

Dividing by ne²/mₑ = 0.2818, also in that unit, gives 1/m in 1/mₑ:

```
    0.02289     0.00000     0.00000
    0.00000     0.00012     0.00000
    0.00000     0.00000     0.00000
```

Its principal masses are over 30 along [1 0 0], over 30 along [0 1 0] and over 30 along [0 0 1]. The conductivity mass of grains side by side is their harmonic mean, 130 mₑ, which says only that the band is flat and its carriers are localised. The Fermi level lies 0.262 eV from the edge, inside the gap, where one parabolic band of free electrons would hold 9.99×10¹⁴ per cm³. The density-of-states mass is therefore (1.00×10¹⁷/9.99×10¹⁴)^(2/3) = 21.6 mₑ.

With four different tenths of the k-points left out of the fit, though never the two at the edges, the conductivity mass is 130.7, 131.8, 129.9 and 129.6. Its largest change, 1.5 mₑ, is taken as the error from the sampling. BoltzTraP2's four fits and sums, for both carriers, took 24 s on 4 CPUs (AMD EPYC).

Hotter carriers reach further from the edge, where a band is no longer a parabola and other valleys begin:

| Carriers | T (K) | Lightest | Middle | Heaviest | Conductivity mass | Density-of-states mass |
| --- | --- | --- | --- | --- | --- | --- |
| holes | 300 | over 30 | over 30 | over 30 | over 30 | 22.9 |
| holes | 600 | over 30 | over 30 | over 30 | over 30 | 14.8 |
| holes | 900 | over 30 | over 30 | over 30 | over 30 | 11.6 |
| electrons | 300 | over 30 | over 30 | over 30 | over 30 | 21.6 |
| electrons | 600 | over 30 | over 30 | over 30 | over 30 | 14.2 |
| electrons | 900 | over 30 | over 30 | over 30 | over 30 | 10.4 |

#### Polarons

A carrier in a polar crystal polarises the ions round it, and drags that cloud along. The coupling comes from the gap between the electronic permittivity ε∞ and the static one ε₀, which were calculated with the infrared response:

```
    2.196     0.000     0.000
    0.000     2.196     0.000
    0.000     0.000     2.178
```

```
    3.789     0.000     0.000
    0.000     3.789     0.000
    0.000     0.000     2.619
```

For long waves along x, y and z the longitudinal modes are the zeros of ε(ω), and each contributes a part of 1/ε∞ − 1/ε₀, here divided by three for the mean over the directions. The strongest are:

| Wave along | Energy (meV) | Frequency (THz) | Part of 1/ε∞ − 1/ε₀ |
| --- | --- | --- | --- |
| y | 46.0 | 11.11 | 0.0336 |
| x | 46.0 | 11.11 | 0.0336 |
| y | 126.3 | 30.54 | 0.0216 |
| x | 126.3 | 30.54 | 0.0216 |
| z | 69.8 | 16.89 | 0.0160 |
| z | 138.6 | 33.51 | 0.0092 |
| y | 23.8 | 5.77 | 0.0047 |
| x | 23.8 | 5.77 | 0.0047 |
| y | 75.5 | 18.25 | 0.0027 |
| x | 75.5 | 18.25 | 0.0027 |
| x | 13.5 | 3.25 | 0.0013 |
| y | 13.5 | 3.25 | 0.0013 |

All of them add up to 0.1535. They are replaced by the one phonon that a slow carrier would absorb as often, which is 55.0 meV at 300 K.

The holes and the electrons have a mass over 30, so they are localised already, and the models of a polaron and a hydrogen-like dopant don't apply to them.

#### The undoped crystal

A band holds carriers as N = 2(m kT/2πħ²)^(3/2) levels at its edge would, with m the density-of-states mass above. Heat then excites nᵢ = √(N_c N_v) exp(−E_g/2kT) of each kind. The gap is 2.375 eV, as these bands have it, with no hybrid's correction, which may make nᵢ too high, and is kept at its value for atoms at rest.

| T (K) | N_c (per cm³) | N_v (per cm³) | E_g/2kT | nᵢ (per cm³) | Fermi level above the valence top (eV) |
| --- | --- | --- | --- | --- | --- |
| 300 | 2.51×10²¹ | 2.75×10²¹ | 45.94 | 29.5 | 1.189 |
| 600 | 3.78×10²¹ | 4.04×10²¹ | 22.97 | 4.14×10¹¹ | 1.189 |
| 900 | 4.38×10²¹ | 5.18×10²¹ | 15.31 | 1.07×10¹⁵ | 1.194 |

#### Limits

A mass's error bar is its largest change when a tenth of the k-points is left out of the fit. That covers the sampling alone, and not the functional or the model. Spin–orbit coupling is left out of S16 and S9, though heavy elements make up much of a band edge in the run that relaxed the cell, so that side's mass is uncertain. Any open shell's filling is the one in which the run settled, and wasn't compared with others. No Boltzmann mobility is given. Moments that heat has disordered would scatter the carriers and change their bands, which this calculation leaves out. Whether the crystal can be doped is a question for its defects.

## Field gradients and hyperfine fields at the nuclei of AlAsXeO5, polymorph S16

A nucleus with a spin above 1/2 isn't spherical, so its energy depends on its direction in the gradient of the electric field at its site. That gradient is a traceless tensor, zero at a cubic site, and comes mostly from the atom's own p and d electrons close to the nucleus. It is therefore a sensitive mark of how a site is bonded. Its principal values are ordered so that |Vxx| ≤ |Vyy| ≤ |Vzz|, and it is described by Vzz and the asymmetry η = |Vxx − Vyy|/|Vzz|. The sign of Vzz means little where η is near 1.

VASP finds the tensor from the all-electron density that the PAW method rebuilds inside each atom. The structures are held as they were relaxed in r²SCAN+rVV10, and the dispersion term, which hardly touches the density, is left out here. Each run is made in r²SCAN and again in LAK, a meta-GGA of another design, and the difference is the error bar. Each functional has its own zero of total energy, so the two energies can't be compared. The bar shows how far a value hangs on the functional, and leaves out the error of the structure, vibrations and spin–orbit coupling. Like atoms' values are averaged. A gradient under 0.005×10²¹ V/m² is within the numerical noise, and gets no η or coupling.

The coupling C_Q = eQVzz/h sets the levels of H = h C_Q [3Iz² − I(I + 1) + η(Ix² − Iy²)]/(4I(2I − 1)), whose transitions in no magnetic field are the lines of quadrupole resonance. Nuclear constants, which are inputs: ¹⁷O, spin 5/2, Q = -25.6 mb; ²⁷Al, spin 5/2, Q = 146.6 mb; ⁷⁵As, spin 3/2, Q = 311 mb; ¹³¹Xe, spin 3/2, Q = -114 mb.

In a magnet, the spin density at and around a nucleus gives it a field. The contact part has a share from the valence electrons and one from the core, which their exchange polarises. VASP estimates the core's share afterwards, and in PBE whatever the valence's functional. The field at an ion with a large moment also hangs strongly on how exchange is treated, so it is far less sure than the change between two meta-GGAs says. The core here is only what the PAW file freezes, so a semicore s shell that the file treats as valence counts in the valence share. The two shares have opposite signs at an ion with a large moment. The dipolar part, from the spin density round the nucleus, is a traceless tensor, of which the principal value of largest size is given. The orbital part is left out.

Polymorph S16 has the space group P1 and 64 atoms in its cell.

Spins in S16 are parallel (ferromagnetic), as relaxed, which need not be the lowest order; in O2 are parallel (ferromagnetic), as relaxed, which need not be the lowest order. No phase here has a Hubbard U.

For reference, AlAsO4, Xe and O2 are relaxed in the same way and put through the same calculation. They made up the lowest mixture of competing phases at 0 K in the learned potential of the structure search. DFT may favour another mixture, so a sample that split could hold other phases, with other spectra.

### AlAsXeO5, polymorph S16

Within 0.02 Å its space group is P1, and its cell of 64 atoms has these vectors in Å, which fix x, y and z: a₁ = (5.5351, -0.0004, 0.0086); a₂ = (-0.0010, 9.5863, -0.0082); a₃ = (-0.0474, -0.1013, 25.0416). Each atom's number in VASP's tables for this cell (a supercell has its own), its site and its fractional coordinates are:

```
  1 O1    0.31595 0.67479 0.45207
  2 O2    0.32092 0.99084 0.04193
  3 O3    0.82094 0.82324 0.06430
  4 O4    0.57691 0.74209 0.97425
  5 O5    0.06620 0.74191 0.97457
  6 O6    0.82211 0.98634 0.97474
  7 O7    0.56015 0.75714 0.54205
  8 O8    0.07092 0.75738 0.54190
  9 O9    0.31470 0.51295 0.54201
 10 O10   0.81510 0.50865 0.47433
 11 O11   0.32323 0.65799 0.06783
 12 O12   0.31521 0.00810 0.42601
 13 O13   0.81499 0.84097 0.44847
 14 O14   0.57071 0.75862 0.35852
 15 O15   0.05967 0.75832 0.35865
 16 O16   0.81597 0.00303 0.35875
 17 O17   0.56667 0.74028 0.15798
 18 O18   0.07789 0.74027 0.15762
 19 O19   0.32182 0.49560 0.15733
 20 O20   0.82333 0.49112 0.09038
 21 O21   0.81499 0.17534 0.45200
 22 O22   0.82271 0.49051 0.04207
 23 O23   0.32461 0.32317 0.06397
 24 O24   0.07699 0.24201 0.97429
 25 O25   0.56637 0.24232 0.97350
 26 O26   0.32039 0.48649 0.97454
 27 O27   0.05996 0.25753 0.54181
 28 O28   0.57097 0.25745 0.54191
 29 O29   0.81588 0.01292 0.54162
 30 O30   0.31508 0.00850 0.47432
 31 O31   0.81957 0.15870 0.06757
 32 O32   0.81575 0.50805 0.42602
 33 O33   0.31585 0.34167 0.44850
 34 O34   0.07118 0.25831 0.35869
 35 O35   0.55967 0.25847 0.35854
 36 O36   0.31531 0.50305 0.35862
 37 O37   0.06673 0.24046 0.15717
 38 O38   0.57786 0.24026 0.15797
 39 O39   0.82307 0.99589 0.15718
 40 O40   0.32128 0.99065 0.09024
 41 Al1   0.81531 0.84209 0.51773
 42 Al2   0.32185 0.65712 0.99859
 43 Al3   0.82205 0.82488 0.13352
 44 Al4   0.31543 0.67370 0.38280
 45 Al5   0.31554 0.34240 0.51776
 46 Al6   0.82106 0.15743 0.99830
 47 Al7   0.32286 0.32494 0.13325
 48 Al8   0.81527 0.17378 0.38276
 49 As1   0.31546 0.67559 0.51883
 50 As2   0.82145 0.82344 0.99759
 51 As3   0.32251 0.65860 0.13455
 52 As4   0.81530 0.84021 0.38173
 53 As5   0.81536 0.17581 0.51872
 54 As6   0.32225 0.32343 0.99722
 55 As7   0.82167 0.15880 0.13430
 56 As8   0.31552 0.34037 0.38176
 57 Xe1   0.31184 0.32058 0.76192
 58 Xe2   0.32377 0.98172 0.87370
 59 Xe3   0.81226 0.49989 0.64534
 60 Xe4   0.82404 0.84333 0.75525
 61 Xe5   0.81667 0.50109 0.87198
 62 Xe6   0.31866 0.01085 0.64130
 63 Xe7   0.31922 0.00019 0.25816
 64 Xe8   0.81901 0.49951 0.25813
```

| Site | Atoms in the cell | Neighbours (within 1.2 times either atom's nearest, as they are or scaled by covalent radii, with no atom but hydrogen between; a cation among anions lists only those) |
| --- | --- | --- |
| O1 | 1 | 1 As at 1.67 Å; 1 Al at 1.73 Å |
| O2 | 1 | 1 O at 1.21 Å; 1 Xe at 4.21 Å |
| O3 | 1 | 1 As at 1.67 Å; 1 Al at 1.73 Å |
| O4 | 1 | 1 As at 1.67 Å; 1 Al at 1.74 Å; 2 Xe at 3.69 Å |
| O5 | 1 | 1 As at 1.67 Å; 1 Al at 1.74 Å; 2 Xe at 3.71 Å |
| O6 | 1 | 1 As at 1.67 Å; 1 Al at 1.74 Å; 2 Xe at 3.74–3.76 Å |
| O7 | 1 | 1 As at 1.67 Å; 1 Al at 1.74 Å; 2 Xe at 3.72–3.84 Å |
| O8 | 1 | 1 As at 1.67 Å; 1 Al at 1.74 Å; 2 Xe at 3.73–3.86 Å |
| O9 | 1 | 1 As at 1.67 Å; 1 Al at 1.74 Å; 2 Xe at 3.78–3.80 Å |
| O10 | 1 | 1 O at 1.21 Å; 1 Xe at 4.28 Å |
| O11 | 1 | 1 As at 1.67 Å; 1 Al at 1.73 Å |
| O12 | 1 | 1 O at 1.21 Å; 1 Xe at 4.20 Å |
| O13 | 1 | 1 As at 1.67 Å; 1 Al at 1.73 Å |
| O14 | 1 | 1 As at 1.67 Å; 1 Al at 1.74 Å; 2 Xe at 3.70–3.78 Å |
| O15 | 1 | 1 As at 1.67 Å; 1 Al at 1.74 Å; 2 Xe at 3.72–3.77 Å |
| O16 | 1 | 1 As at 1.67 Å; 1 Al at 1.74 Å; 2 Xe at 3.73–3.76 Å |
| O17 | 1 | 1 As at 1.67 Å; 1 Al at 1.74 Å; 2 Xe at 3.69–3.78 Å |
| O18 | 1 | 1 As at 1.67 Å; 1 Al at 1.74 Å; 2 Xe at 3.71–3.78 Å |
| O19 | 1 | 1 As at 1.67 Å; 1 Al at 1.74 Å; 2 Xe at 3.73–3.76 Å |
| O20 | 1 | 1 O at 1.21 Å; 1 Xe at 4.20 Å |
| O21 | 1 | 1 As at 1.67 Å; 1 Al at 1.73 Å |
| O22 | 1 | 1 O at 1.21 Å; 1 Xe at 4.26 Å |
| O23 | 1 | 1 As at 1.67 Å; 1 Al at 1.73 Å |
| O24 | 1 | 1 As at 1.67 Å; 1 Al at 1.74 Å; 2 Xe at 3.79–3.86 Å |
| O25 | 1 | 1 As at 1.67 Å; 1 Al at 1.74 Å; 2 Xe at 3.77–3.82 Å |
| O26 | 1 | 1 As at 1.67 Å; 1 Al at 1.74 Å; 2 Xe at 3.76–3.79 Å |
| O27 | 1 | 1 As at 1.67 Å; 1 Al at 1.74 Å; 2 Xe at 3.73–3.73 Å |
| O28 | 1 | 1 As at 1.67 Å; 1 Al at 1.74 Å; 2 Xe at 3.71–3.72 Å |
| O29 | 1 | 1 As at 1.67 Å; 1 Al at 1.74 Å; 2 Xe at 3.72–3.74 Å |
| O30 | 1 | 1 O at 1.21 Å; 1 Xe at 4.18 Å |
| O31 | 1 | 1 As at 1.67 Å; 1 Al at 1.73 Å |
| O32 | 1 | 1 O at 1.21 Å; 1 Xe at 4.20 Å |
| O33 | 1 | 1 As at 1.67 Å; 1 Al at 1.73 Å |
| O34 | 1 | 1 As at 1.67 Å; 1 Al at 1.74 Å; 2 Xe at 3.70–3.78 Å |
| O35 | 1 | 1 As at 1.67 Å; 1 Al at 1.74 Å; 2 Xe at 3.71–3.76 Å |
| O36 | 1 | 1 As at 1.67 Å; 1 Al at 1.74 Å; 2 Xe at 3.72–3.76 Å |
| O37 | 1 | 1 As at 1.67 Å; 1 Al at 1.74 Å; 2 Xe at 3.70–3.79 Å |
| O38 | 1 | 1 As at 1.67 Å; 1 Al at 1.74 Å; 2 Xe at 3.70–3.77 Å |
| O39 | 1 | 1 As at 1.67 Å; 1 Al at 1.74 Å; 2 Xe at 3.73–3.77 Å |
| O40 | 1 | 1 O at 1.21 Å; 1 Xe at 4.21 Å |
| Al1 | 1 | 4 O at 1.73–1.74 Å |
| Al2 | 1 | 4 O at 1.73–1.74 Å |
| Al3 | 1 | 4 O at 1.73–1.74 Å |
| Al4 | 1 | 4 O at 1.73–1.74 Å |
| Al5 | 1 | 4 O at 1.73–1.74 Å |
| Al6 | 1 | 4 O at 1.73–1.74 Å |
| Al7 | 1 | 4 O at 1.73–1.74 Å |
| Al8 | 1 | 4 O at 1.73–1.74 Å |
| As1 | 1 | 4 O at 1.67–1.67 Å |
| As2 | 1 | 4 O at 1.67 Å |
| As3 | 1 | 4 O at 1.67 Å |
| As4 | 1 | 4 O at 1.67 Å |
| As5 | 1 | 4 O at 1.67 Å |
| As6 | 1 | 4 O at 1.67–1.67 Å |
| As7 | 1 | 4 O at 1.67–1.67 Å |
| As8 | 1 | 4 O at 1.67 Å |
| Xe1 | 1 | 6 Xe at 4.23–4.38 Å |
| Xe2 | 1 | 6 O at 3.69–3.79 Å; 1 O at 4.21 Å |
| Xe3 | 1 | 6 O at 3.72–3.86 Å; 1 O at 4.28 Å |
| Xe4 | 1 | 6 Xe at 4.26–4.40 Å |
| Xe5 | 1 | 6 O at 3.69–3.86 Å; 1 O at 4.26 Å |
| Xe6 | 1 | 6 O at 3.71–3.74 Å; 1 O at 4.18 Å |
| Xe7 | 1 | 12 O at 3.70–3.78 Å; 2 O at 4.20 Å |
| Xe8 | 1 | 12 O at 3.69–3.79 Å; 2 O at 4.20 Å |

The main run is in r²SCAN, on a 4×3×1 mesh of k-points. Its settings, its last cycles and its gradients are:

```
ENCUT = 600
LASPH = True
EDIFF = 1.28e-05
ISMEAR = 0
SIGMA = 0.03
ISPIN = 2
METAGGA = R2SCAN
LEFG = True
LHYPERFINE = True
NGYROMAG = 1 1 1 1

       N       E                     dE             d eps       ncg     rms          rms(c)
DAV:  19    -0.705789562610E+03    0.49981E-04   -0.57389E-05  9165   0.409E-02    0.136E-02
DAV:  20    -0.705789520334E+03    0.42276E-04   -0.10804E-04  9360   0.453E-02    0.131E-02
DAV:  21    -0.705789520728E+03   -0.39420E-06   -0.86452E-05  9255   0.298E-02
   1 F= -.70578952E+03 E0= -.70578952E+03  d E =-.950201E-23  mag=     8.0000

Electric field gradients (V/A^2)
---------------------------------------------------------------------
 ion       V_xx      V_yy      V_zz      V_xy      V_xz      V_yz
---------------------------------------------------------------------
   1     -70.067   -69.892   139.959    -0.057    -0.666     0.152
   2     -71.571   -71.474   143.045     0.007    -0.063    -1.180
   3     -69.864   -69.667   139.531    -0.058    -0.475    -1.130
   4      73.602   -29.712   -43.890    88.851    44.855    25.752
   5      74.451   -29.572   -44.879   -88.984   -43.783    25.164
   6     -80.467   125.462   -44.995     0.337    -0.486   -51.179
   7      73.510   -29.720   -43.790    88.978    44.909    25.608
   8      73.920   -29.650   -44.270   -89.113   -44.269    25.389
   9     -80.978   124.594   -43.617     0.487    -0.422   -51.631
  10     -71.525   -71.570   143.095    -0.005    -1.053     0.157
  11     -69.761   -69.930   139.691    -0.114    -0.565     0.269
  12     -71.502   -71.421   142.923    -0.006    -0.547    -0.201
  13     -69.788   -69.942   139.730    -0.066    -0.587     0.185
  14      73.371   -29.722   -43.649    89.091    44.558    25.813
  15      73.646   -29.497   -44.149   -89.309   -43.926    25.546
  16     -80.870   125.229   -44.358     0.408    -0.411   -51.018
  17      72.871   -29.657   -43.214    89.186    45.032    26.259
  18      73.961   -29.650   -44.311   -89.206   -44.054    25.455
  19     -80.694   125.598   -44.903     0.435    -0.515   -50.246
  20     -71.505   -71.501   143.006    -0.007     0.183     0.162
  21     -69.854   -69.776   139.630     0.067    -0.224    -0.010
  22     -71.525   -71.518   143.043     0.014     0.211     0.168
  23     -70.052   -69.860   139.912     0.141     0.843    -0.619
  24      74.549   -30.180   -44.370    88.725    44.364    25.330
  25      73.269   -30.376   -42.893   -88.835   -45.267    25.699
  26     -80.535   125.559   -45.025    -1.117     0.729   -50.422
  27      73.681   -29.470   -44.211    89.089    44.406    25.641
  28      73.700   -29.264   -44.437   -89.242   -44.238    25.466
  29     -80.608   125.502   -44.894    -0.263     0.246   -50.877
  30     -71.569   -71.507   143.075     0.012    -0.527    -0.210
  31     -69.881   -69.990   139.872     0.105     0.668    -0.794
  32     -71.443   -71.514   142.957     0.007    -1.042     0.156
  33     -69.831   -69.973   139.805     0.014    -0.294     0.895
  34      73.097   -29.179   -43.918    89.320    44.450    26.085
  35      73.085   -29.345   -43.740   -89.347   -44.438    25.849
  36     -80.896   124.882   -43.986    -0.017    -0.010   -51.283
  37      74.129   -29.673   -44.457    88.952    43.984    25.590
  38      72.822   -29.966   -42.856   -89.048   -44.969    26.063
  39     -80.620   125.308   -44.689    -0.814     0.463   -51.258
  40     -71.533   -71.444   142.977     0.025    -0.037    -1.175
  41      -5.924    -6.053    11.978    -0.063     0.004     0.202
  42      -5.896    -6.009    11.904    -0.142    -0.064     0.074
  43      -5.877    -5.994    11.871    -0.037     0.003     0.268
  44      -5.980    -5.954    11.934    -0.020    -0.016    -0.028
  45      -5.980    -6.009    11.989     0.100     0.025    -0.101
  46      -5.826    -6.168    11.994     0.019    -0.191     0.500
  47      -5.991    -5.846    11.837     0.003    -0.176    -0.048
  48      -6.062    -5.847    11.909     0.099    -0.020    -0.059
  49     -22.877   -22.681    45.557    -0.074    -0.118     0.254
  50     -23.078   -22.014    45.092    -0.021    -0.450    -0.089
  51     -22.409   -22.744    45.153    -0.137    -0.492    -0.679
  52     -22.786   -22.632    45.419    -0.093    -0.173    -0.230
  53     -22.798   -22.485    45.282     0.115    -0.071    -0.382
  54     -23.178   -22.645    45.823     0.510     0.521    -0.544
  55     -23.004   -22.243    45.247     0.388     0.628    -0.347
  56     -22.345   -22.860    45.206    -0.022     0.058    -0.244
  57       4.567     2.188    -6.755     0.548     0.411    -3.073
  58       2.316     3.051    -5.366     0.074    -0.657     2.672
  59       3.627     0.816    -4.443    -0.008    -0.559    -4.544
  60       2.322     4.906    -7.228    -0.513     0.421    -1.417
  61       1.687     2.538    -4.225     0.051     1.276    -6.099
  62       3.157     2.009    -5.166    -0.288     1.151    -1.031
  63       1.442     0.652    -2.094    -0.093    -1.368     4.256
  64       0.806     1.054    -1.859    -0.084    -1.588     4.281
```

For an error bar it is repeated in LAK, on a 4×3×1 mesh of k-points. Its settings, its last cycles and its gradients are:

```
ENCUT = 600
LASPH = True
EDIFF = 1.28e-05
ISMEAR = 0
SIGMA = 0.03
ISPIN = 2
METAGGA = LAK
LEFG = True
LHYPERFINE = True
NGYROMAG = 1 1 1 1

       N       E                     dE             d eps       ncg     rms          rms(c)
DAV:  20     0.752220003439E+02    0.10304E-03   -0.60332E-05  8610   0.313E-02    0.123E-02
DAV:  21     0.752219784844E+02   -0.21859E-04   -0.40984E-05  7800   0.236E-02    0.140E-02
DAV:  22     0.752219853787E+02    0.68943E-05   -0.29070E-05  7710   0.227E-02
   1 F= 0.75221985E+02 E0= 0.75221985E+02  d E =-.792523E-38  mag=     8.0000

Electric field gradients (V/A^2)
---------------------------------------------------------------------
 ion       V_xx      V_yy      V_zz      V_xy      V_xz      V_yz
---------------------------------------------------------------------
   1     -67.857   -67.540   135.397    -0.056    -0.649     0.141
   2     -70.829   -70.757   141.586     0.006    -0.062    -1.159
   3     -67.664   -67.341   135.006    -0.068    -0.460    -1.109
   4      70.730   -28.697   -42.033    85.557    43.745    25.116
   5      71.569   -28.589   -42.980   -85.667   -42.712    24.543
   6     -77.582   120.671   -43.088     0.308    -0.479   -49.922
   7      70.667   -28.677   -41.991    85.630    43.837    24.892
   8      71.036   -28.596   -42.440   -85.770   -43.219    24.700
   9     -78.053   119.812   -41.759     0.479    -0.421   -50.356
  10     -70.780   -70.841   141.621    -0.005    -1.041     0.159
  11     -67.542   -67.548   135.091    -0.126    -0.540     0.256
  12     -70.747   -70.677   141.425    -0.004    -0.540    -0.196
  13     -67.583   -67.627   135.211    -0.068    -0.565     0.165
  14      70.484   -28.715   -41.770    85.784    43.419    25.216
  15      70.775   -28.535   -42.240   -85.982   -42.819    24.927
  16     -78.047   120.427   -42.380     0.379    -0.415   -49.755
  17      70.065   -28.592   -41.472    85.851    43.911    25.666
  18      71.099   -28.574   -42.526   -85.880   -42.971    24.882
  19     -77.785   120.847   -43.062     0.427    -0.523   -49.044
  20     -70.727   -70.756   141.482    -0.008     0.181     0.155
  21     -67.638   -67.427   135.065     0.070    -0.222    -0.018
  22     -70.774   -70.800   141.574     0.009     0.208     0.171
  23     -67.853   -67.537   135.390     0.162     0.825    -0.610
  24      71.647   -29.104   -42.543    85.373    43.285    24.684
  25      70.425   -29.312   -41.113   -85.484   -44.154    25.034
  26     -77.636   120.752   -43.116    -1.096     0.734   -49.189
  27      70.831   -28.460   -42.371    85.754    43.302    24.999
  28      70.827   -28.232   -42.595   -85.927   -43.139    24.842
  29     -77.757   120.733   -42.976    -0.236     0.250   -49.616
  30     -70.820   -70.767   141.588     0.009    -0.523    -0.205
  31     -67.651   -67.606   135.257     0.126     0.656    -0.779
  32     -70.679   -70.768   141.448     0.005    -1.030     0.158
  33     -67.632   -67.642   135.274     0.016    -0.279     0.858
  34      70.213   -28.211   -42.002    86.006    43.324    25.484
  35      70.240   -28.373   -41.867   -86.022   -43.319    25.219
  36     -78.064   120.104   -42.040    -0.023    -0.026   -50.009
  37      71.283   -28.618   -42.666    85.624    42.901    25.018
  38      70.008   -28.874   -41.134   -85.731   -43.850    25.467
  39     -77.709   120.558   -42.850    -0.775     0.432   -50.031
  40     -70.752   -70.688   141.440     0.020    -0.037    -1.169
  41      -5.953    -6.069    12.022    -0.061     0.006     0.198
  42      -5.921    -6.033    11.954    -0.137    -0.056     0.076
  43      -5.901    -6.015    11.916    -0.037     0.007     0.271
  44      -6.006    -5.985    11.991    -0.021    -0.015    -0.025
  45      -5.998    -6.036    12.034     0.097     0.021    -0.100
  46      -5.858    -6.184    12.043     0.020    -0.196     0.492
  47      -6.015    -5.875    11.890     0.003    -0.184    -0.037
  48      -6.083    -5.877    11.960     0.096    -0.024    -0.050
  49     -23.474   -23.302    46.777    -0.059    -0.128     0.271
  50     -23.680   -22.615    46.295    -0.022    -0.449    -0.087
  51     -23.049   -23.366    46.415    -0.182    -0.469    -0.694
  52     -23.375   -23.262    46.637    -0.116    -0.142    -0.256
  53     -23.393   -23.097    46.491     0.149    -0.108    -0.381
  54     -23.781   -23.224    47.005     0.525     0.546    -0.546
  55     -23.682   -22.842    46.525     0.387     0.638    -0.328
  56     -22.902   -23.505    46.407    -0.034     0.085    -0.291
  57       3.939     0.979    -4.918     0.469     0.539    -3.593
  58       2.677     3.275    -5.952     0.027    -0.716     2.688
  59       3.281     0.998    -4.279     0.050    -0.602    -5.312
  60       1.373     4.282    -5.654    -0.449     0.512    -1.975
  61       1.618     2.876    -4.495     0.151     1.470    -6.842
  62       3.363     1.644    -5.007    -0.352     1.338    -1.344
  63       2.429     1.568    -3.997    -0.095    -1.557     4.811
  64       1.811     1.972    -3.783    -0.072    -1.790     4.847
```

In r²SCAN, every nucleus was given a gyromagnetic ratio of 1 MHz/T, so a coupling in MHz, times half of the cell's moment of 8.000 μB, is a field in tesla.

```
Fermi contact (isotropic) hyperfine coupling parameter (MHz)
 -------------------------------------------------------------
  ion      A_pw      A_1PS     A_1AE     A_1c      A_tot
 -------------------------------------------------------------
   1      -0.012    -0.012    -0.050     0.010    -0.050
   2       3.262     3.262     5.917    -3.250     5.916
   3      -0.012    -0.012    -0.050     0.010    -0.050
   4       0.021     0.021     0.044    -0.021     0.044
   5       0.022     0.022     0.045    -0.021     0.045
   6       0.022     0.022     0.045    -0.021     0.045
   7       0.021     0.021     0.044    -0.021     0.044
   8       0.021     0.021     0.045    -0.021     0.045
   9       0.021     0.021     0.044    -0.021     0.044
  10       3.262     3.262     5.915    -3.250     5.915
  11      -0.012    -0.012    -0.050     0.010    -0.050
  12       3.262     3.262     5.915    -3.250     5.914
  13      -0.012    -0.012    -0.050     0.010    -0.050
  14       0.022     0.021     0.045    -0.021     0.045
  15       0.022     0.022     0.045    -0.021     0.045
  16       0.022     0.022     0.045    -0.021     0.045
  17       0.021     0.021     0.044    -0.021     0.044
  18       0.022     0.022     0.045    -0.022     0.045
  19       0.022     0.022     0.046    -0.022     0.046
  20       3.261     3.262     5.913    -3.249     5.913
  21      -0.012    -0.012    -0.050     0.010    -0.050
  22       3.262     3.263     5.917    -3.250     5.916
  23      -0.012    -0.012    -0.051     0.010    -0.051
  24       0.021     0.021     0.044    -0.021     0.044
  25       0.021     0.021     0.042    -0.020     0.042
  26       0.021     0.021     0.044    -0.021     0.044
  27       0.021     0.021     0.044    -0.021     0.044
  28       0.021     0.021     0.044    -0.021     0.044
  29       0.022     0.022     0.045    -0.021     0.045
  30       3.262     3.263     5.916    -3.250     5.916
  31      -0.012    -0.012    -0.050     0.010    -0.050
  32       3.261     3.262     5.914    -3.249     5.913
  33      -0.012    -0.012    -0.050     0.010    -0.050
  34       0.022     0.022     0.045    -0.021     0.045
  35       0.022     0.022     0.045    -0.021     0.045
  36       0.022     0.022     0.045    -0.021     0.045
  37       0.022     0.022     0.046    -0.022     0.046
  38       0.021     0.021     0.044    -0.021     0.044
  39       0.022     0.022     0.046    -0.022     0.046
  40       3.262     3.262     5.915    -3.250     5.914
  41      -0.000    -0.000    -0.007    -0.000    -0.007
  42      -0.000    -0.000    -0.007    -0.000    -0.007
  43      -0.000    -0.000    -0.007    -0.000    -0.007
  44      -0.000    -0.000    -0.007    -0.000    -0.007
  45      -0.000    -0.000    -0.007    -0.000    -0.007
  46      -0.000    -0.000    -0.007    -0.000    -0.007
  47      -0.000    -0.000    -0.007    -0.000    -0.007
  48      -0.000    -0.000    -0.007    -0.000    -0.007
  49       0.000     0.000    -0.004     0.000    -0.004
  50       0.000     0.000    -0.004     0.000    -0.004
  51       0.000     0.000    -0.005     0.000    -0.005
  52       0.000     0.000    -0.004     0.000    -0.004
  53       0.000     0.000    -0.004     0.000    -0.004
  54       0.000     0.000    -0.003     0.000    -0.003
  55       0.000     0.000    -0.005     0.000    -0.005
  56       0.000     0.000    -0.005     0.000    -0.005
  57       0.000     0.000    -0.001    -0.000    -0.001
  58       0.000     0.000    -0.007    -0.000    -0.007
  59       0.000    -0.000    -0.006    -0.000    -0.006
  60       0.000     0.000    -0.001    -0.000    -0.001
  61      -0.000    -0.000    -0.006    -0.000    -0.006
  62       0.000     0.000    -0.007    -0.000    -0.007
  63      -0.000    -0.000    -0.004     0.000    -0.004
  64      -0.000    -0.000    -0.004     0.000    -0.004

Dipolar hyperfine coupling parameters (MHz)
 ---------------------------------------------------------------------
  ion      A_xx      A_yy      A_zz      A_xy      A_xz      A_yz
 ---------------------------------------------------------------------
   1       0.015     0.015    -0.030    -0.000     0.000     0.000
   2       2.033     2.031    -4.064    -0.001     0.001     0.034
   3       0.015     0.015    -0.030    -0.000     0.000     0.000
   4      -0.016     0.025    -0.009    -0.036    -0.003    -0.001
   5      -0.016     0.026    -0.010     0.036     0.003    -0.001
   6       0.047    -0.037    -0.010     0.000     0.001     0.003
   7      -0.016     0.025    -0.009    -0.036    -0.003    -0.001
   8      -0.016     0.026    -0.009     0.036     0.003    -0.001
   9       0.046    -0.037    -0.009    -0.000     0.000     0.003
  10       2.032     2.032    -4.064    -0.000     0.030    -0.005
  11       0.015     0.015    -0.030    -0.000    -0.000     0.000
  12       2.032     2.032    -4.065    -0.001     0.015     0.006
  13       0.015     0.015    -0.030    -0.000     0.000    -0.000
  14      -0.016     0.026    -0.010    -0.036    -0.002    -0.002
  15      -0.016     0.026    -0.010     0.036     0.002    -0.002
  16       0.047    -0.037    -0.010    -0.000     0.001     0.003
  17      -0.016     0.025    -0.010    -0.036    -0.002    -0.002
  18      -0.016     0.026    -0.010     0.037     0.002    -0.002
  19       0.048    -0.037    -0.010     0.000     0.001     0.003
  20       2.032     2.032    -4.064    -0.001    -0.006    -0.005
  21       0.015     0.015    -0.030     0.000     0.000    -0.000
  22       2.033     2.031    -4.065     0.000    -0.006    -0.005
  23       0.015     0.015    -0.030     0.000    -0.000     0.000
  24      -0.016     0.025    -0.009    -0.036    -0.003    -0.001
  25      -0.016     0.024    -0.009     0.035     0.003    -0.001
  26       0.046    -0.037    -0.009     0.000    -0.001     0.003
  27      -0.016     0.026    -0.010    -0.036    -0.003    -0.001
  28      -0.016     0.025    -0.009     0.036     0.003    -0.001
  29       0.047    -0.037    -0.010    -0.000    -0.000     0.003
  30       2.033     2.032    -4.065     0.001     0.015     0.006
  31       0.015     0.015    -0.030     0.000     0.000    -0.000
  32       2.032     2.032    -4.064     0.000     0.030    -0.004
  33       0.015     0.015    -0.030     0.000     0.000     0.000
  34      -0.016     0.026    -0.010    -0.036    -0.002    -0.002
  35      -0.016     0.026    -0.010     0.036     0.002    -0.002
  36       0.047    -0.037    -0.010    -0.000     0.000     0.003
  37      -0.017     0.027    -0.010    -0.037    -0.002    -0.002
  38      -0.016     0.026    -0.010     0.036     0.002    -0.002
  39       0.047    -0.037    -0.010     0.000    -0.001     0.003
  40       2.033     2.031    -4.064     0.000     0.001     0.035
  41       0.009     0.009    -0.018     0.000     0.000     0.000
  42       0.009     0.009    -0.018     0.000    -0.000     0.000
  43       0.009     0.009    -0.018     0.000    -0.000    -0.000
  44       0.009     0.009    -0.018    -0.000     0.000    -0.000
  45       0.009     0.009    -0.018     0.000     0.000    -0.000
  46       0.009     0.009    -0.018     0.000     0.000     0.000
  47       0.009     0.009    -0.019     0.000     0.000    -0.000
  48       0.009     0.009    -0.018    -0.000     0.000    -0.000
  49       0.007     0.006    -0.013    -0.000     0.000     0.000
  50       0.007     0.006    -0.013     0.000     0.000    -0.000
  51       0.007     0.007    -0.013     0.000     0.000    -0.000
  52       0.006     0.007    -0.013     0.000     0.000    -0.000
  53       0.007     0.006    -0.013    -0.000     0.000    -0.000
  54       0.007     0.006    -0.013    -0.000     0.000    -0.000
  55       0.006     0.007    -0.013    -0.000     0.000    -0.000
  56       0.006     0.007    -0.013    -0.000     0.000    -0.000
  57      -0.005    -0.006     0.011     0.000    -0.000    -0.000
  58      -0.002    -0.002     0.005    -0.000     0.000    -0.001
  59      -0.003    -0.003     0.006    -0.000     0.000     0.001
  60      -0.006    -0.006     0.011    -0.000     0.000     0.000
  61      -0.003    -0.003     0.006     0.000    -0.000     0.001
  62      -0.002    -0.002     0.004    -0.000    -0.000    -0.000
  63       0.000     0.000    -0.001    -0.000     0.000    -0.001
  64       0.000     0.001    -0.001    -0.000     0.000    -0.001
```

In LAK, every nucleus was given a gyromagnetic ratio of 1 MHz/T, so a coupling in MHz, times half of the cell's moment of 8.000 μB, is a field in tesla.

```
Fermi contact (isotropic) hyperfine coupling parameter (MHz)
 -------------------------------------------------------------
  ion      A_pw      A_1PS     A_1AE     A_1c      A_tot
 -------------------------------------------------------------
   1      -0.017    -0.017    -0.073     0.014    -0.073
   2       3.284     3.279     6.669    -3.233     6.673
   3      -0.017    -0.017    -0.073     0.014    -0.073
   4       0.025     0.024     0.054    -0.024     0.054
   5       0.025     0.025     0.056    -0.024     0.056
   6       0.025     0.025     0.056    -0.024     0.056
   7       0.025     0.025     0.055    -0.024     0.055
   8       0.025     0.025     0.055    -0.024     0.056
   9       0.025     0.024     0.055    -0.024     0.055
  10       3.284     3.279     6.673    -3.233     6.678
  11      -0.017    -0.017    -0.073     0.014    -0.073
  12       3.284     3.279     6.674    -3.233     6.679
  13      -0.017    -0.017    -0.073     0.014    -0.073
  14       0.025     0.025     0.055    -0.024     0.055
  15       0.025     0.025     0.056    -0.024     0.056
  16       0.025     0.025     0.056    -0.024     0.056
  17       0.025     0.025     0.055    -0.024     0.055
  18       0.025     0.025     0.056    -0.025     0.056
  19       0.025     0.025     0.057    -0.025     0.057
  20       3.283     3.279     6.671    -3.233     6.675
  21      -0.017    -0.017    -0.073     0.014    -0.073
  22       3.284     3.279     6.668    -3.233     6.673
  23      -0.017    -0.017    -0.073     0.014    -0.073
  24       0.025     0.025     0.055    -0.024     0.055
  25       0.024     0.024     0.053    -0.023     0.053
  26       0.025     0.025     0.055    -0.024     0.055
  27       0.025     0.025     0.055    -0.024     0.055
  28       0.025     0.025     0.055    -0.024     0.055
  29       0.025     0.025     0.056    -0.024     0.056
  30       3.284     3.279     6.673    -3.233     6.678
  31      -0.017    -0.017    -0.072     0.014    -0.072
  32       3.283     3.279     6.673    -3.233     6.677
  33      -0.017    -0.017    -0.073     0.014    -0.073
  34       0.025     0.025     0.056    -0.024     0.056
  35       0.025     0.025     0.055    -0.024     0.056
  36       0.025     0.025     0.056    -0.024     0.056
  37       0.026     0.025     0.057    -0.025     0.058
  38       0.025     0.025     0.055    -0.024     0.055
  39       0.025     0.025     0.057    -0.025     0.057
  40       3.284     3.279     6.673    -3.233     6.678
  41      -0.000    -0.000    -0.010    -0.000    -0.010
  42      -0.000    -0.000    -0.010    -0.000    -0.010
  43      -0.000    -0.000    -0.010    -0.000    -0.010
  44      -0.000    -0.000    -0.010    -0.000    -0.010
  45      -0.000    -0.000    -0.010    -0.000    -0.010
  46      -0.000    -0.000    -0.010    -0.000    -0.010
  47      -0.000    -0.000    -0.010    -0.000    -0.010
  48      -0.000    -0.000    -0.010    -0.000    -0.010
  49       0.000     0.000    -0.018     0.000    -0.018
  50       0.000     0.000    -0.019     0.000    -0.019
  51       0.000     0.000    -0.019     0.000    -0.019
  52       0.000     0.000    -0.019     0.000    -0.019
  53       0.000     0.000    -0.018     0.000    -0.018
  54       0.000     0.000    -0.017     0.000    -0.017
  55       0.000     0.000    -0.020     0.000    -0.020
  56       0.000     0.000    -0.018     0.000    -0.018
  57       0.000     0.000     0.001     0.000     0.001
  58       0.000     0.000     0.004     0.000     0.004
  59       0.000     0.000     0.006     0.000     0.006
  60       0.000     0.000     0.001     0.000     0.001
  61       0.000     0.000     0.006     0.000     0.006
  62       0.000     0.000     0.005    -0.000     0.005
  63       0.000     0.000     0.010    -0.000     0.010
  64       0.000     0.000     0.008    -0.000     0.008

Dipolar hyperfine coupling parameters (MHz)
 ---------------------------------------------------------------------
  ion      A_xx      A_yy      A_zz      A_xy      A_xz      A_yz
 ---------------------------------------------------------------------
   1       0.013     0.013    -0.026    -0.000     0.000     0.000
   2       2.018     2.016    -4.034    -0.001     0.001     0.034
   3       0.013     0.013    -0.026    -0.000     0.000     0.000
   4      -0.017     0.027    -0.009    -0.038    -0.003    -0.001
   5      -0.018     0.027    -0.010     0.039     0.003    -0.001
   6       0.050    -0.040    -0.010     0.000     0.001     0.003
   7      -0.017     0.027    -0.009    -0.038    -0.003    -0.001
   8      -0.017     0.027    -0.009     0.038     0.002    -0.001
   9       0.049    -0.039    -0.009    -0.000     0.000     0.003
  10       2.017     2.017    -4.035    -0.000     0.030    -0.005
  11       0.013     0.013    -0.026    -0.000    -0.000     0.000
  12       2.018     2.018    -4.036    -0.001     0.015     0.006
  13       0.013     0.013    -0.026    -0.000     0.000    -0.000
  14      -0.017     0.027    -0.010    -0.038    -0.002    -0.002
  15      -0.018     0.027    -0.010     0.039     0.002    -0.002
  16       0.049    -0.040    -0.010    -0.000     0.001     0.003
  17      -0.017     0.027    -0.009    -0.038    -0.002    -0.002
  18      -0.018     0.027    -0.010     0.039     0.002    -0.002
  19       0.050    -0.040    -0.010     0.000     0.001     0.003
  20       2.018     2.017    -4.035    -0.001    -0.006    -0.005
  21       0.013     0.013    -0.026    -0.000     0.000     0.000
  22       2.018     2.016    -4.035     0.000    -0.006    -0.005
  23       0.013     0.013    -0.027     0.000    -0.000     0.000
  24      -0.017     0.027    -0.009    -0.038    -0.003    -0.001
  25      -0.017     0.026    -0.009     0.037     0.003    -0.001
  26       0.049    -0.039    -0.009     0.000    -0.001     0.003
  27      -0.017     0.027    -0.010    -0.038    -0.002    -0.001
  28      -0.017     0.027    -0.009     0.038     0.002    -0.001
  29       0.049    -0.040    -0.010     0.000    -0.000     0.003
  30       2.018     2.017    -4.035     0.001     0.015     0.005
  31       0.013     0.013    -0.026     0.000    -0.000     0.000
  32       2.018     2.017    -4.035     0.000     0.030    -0.004
  33       0.013     0.013    -0.026     0.000     0.000     0.000
  34      -0.018     0.027    -0.010    -0.039    -0.002    -0.002
  35      -0.017     0.027    -0.010     0.038     0.002    -0.002
  36       0.049    -0.040    -0.010     0.000     0.000     0.003
  37      -0.018     0.028    -0.010    -0.039    -0.002    -0.002
  38      -0.017     0.027    -0.010     0.038     0.002    -0.002
  39       0.050    -0.040    -0.010     0.000    -0.001     0.003
  40       2.019     2.017    -4.035     0.000     0.002     0.035
  41       0.009     0.009    -0.018     0.000     0.000     0.000
  42       0.009     0.009    -0.018     0.000    -0.000     0.000
  43       0.009     0.009    -0.018     0.000    -0.000    -0.000
  44       0.009     0.009    -0.018     0.000     0.000    -0.000
  45       0.009     0.009    -0.018     0.000     0.000    -0.000
  46       0.009     0.009    -0.018     0.000     0.000     0.000
  47       0.009     0.009    -0.018     0.000     0.000    -0.000
  48       0.009     0.009    -0.018    -0.000     0.000    -0.000
  49       0.006     0.005    -0.011     0.000     0.000    -0.000
  50       0.006     0.005    -0.011     0.000     0.000    -0.000
  51       0.006     0.006    -0.011     0.000     0.000    -0.000
  52       0.005     0.006    -0.011     0.000     0.000    -0.000
  53       0.006     0.005    -0.011    -0.000     0.000    -0.000
  54       0.006     0.005    -0.011    -0.000     0.000    -0.000
  55       0.006     0.006    -0.011    -0.000     0.000    -0.000
  56       0.006     0.006    -0.011     0.000     0.000    -0.000
  57      -0.006    -0.006     0.012    -0.000     0.000    -0.000
  58       0.000    -0.000     0.000    -0.000     0.000    -0.001
  59      -0.001    -0.001     0.002    -0.000     0.000     0.001
  60      -0.006    -0.006     0.011    -0.000    -0.000     0.000
  61      -0.001    -0.001     0.002    -0.000    -0.000     0.002
  62       0.001     0.001    -0.001    -0.000    -0.000    -0.000
  63       0.006     0.006    -0.013     0.000     0.001    -0.002
  64       0.006     0.006    -0.013    -0.000     0.001    -0.002
```

At As6, atom 54 of the table, the tensor's principal values are -22.34, -23.49 and 45.83 V/Å². As 1 V/Å² is 10²⁰ V/m², Vzz = 4.583×10²¹ V/m², and η = |-2.234 − (-2.349)|/4.583 = 0.03. Its coupling is C_Q = eQVzz/h = 0.02418 × (311) × (4.583) = 34.465 MHz.

| Site | Atoms | Vzz (10²¹ V/m²) | η |
| --- | --- | --- | --- |
| O1 | 1 | +13.996 ± 0.456 | 0.00 ± <0.01 |
| O2 | 1 | +14.305 ± 0.146 | 0.00 ± <0.01 |
| O3 | 1 | +13.954 ± 0.453 | 0.00 ± <0.01 |
| O4 | 1 | +13.932 ± 0.493 | 0.16 ± <0.01 |
| O5 | 1 | +13.935 ± 0.495 | 0.16 ± <0.01 |
| O6 | 1 | +13.965 ± 0.496 | 0.15 ± <0.01 |
| O7 | 1 | +13.935 ± 0.496 | 0.16 ± <0.01 |
| O8 | 1 | +13.938 ± 0.496 | 0.16 ± <0.01 |
| O9 | 1 | +13.918 ± 0.496 | 0.16 ± <0.01 |
| O10 | 1 | +14.310 ± 0.147 | 0.00 ± <0.01 |
| O11 | 1 | +13.969 ± 0.460 | 0.00 ± <0.01 |
| O12 | 1 | +14.292 ± 0.150 | 0.00 ± <0.01 |
| O13 | 1 | +13.973 ± 0.452 | 0.00 ± <0.01 |
| O14 | 1 | +13.925 ± 0.496 | 0.16 ± <0.01 |
| O15 | 1 | +13.928 ± 0.497 | 0.16 ± <0.01 |
| O16 | 1 | +13.940 ± 0.497 | 0.16 ± <0.01 |
| O17 | 1 | +13.936 ± 0.491 | 0.17 ± <0.01 |
| O18 | 1 | +13.940 ± 0.492 | 0.16 ± <0.01 |
| O19 | 1 | +13.930 ± 0.490 | 0.16 ± <0.01 |
| O20 | 1 | +14.301 ± 0.152 | 0.00 ± <0.01 |
| O21 | 1 | +13.963 ± 0.456 | 0.00 ± <0.01 |
| O22 | 1 | +14.304 ± 0.147 | 0.00 ± <0.01 |
| O23 | 1 | +13.992 ± 0.452 | 0.00 ± <0.01 |
| O24 | 1 | +13.941 ± 0.498 | 0.16 ± <0.01 |
| O25 | 1 | +13.917 ± 0.496 | 0.17 ± <0.01 |
| O26 | 1 | +13.936 ± 0.496 | 0.16 ± <0.01 |
| O27 | 1 | +13.937 ± 0.495 | 0.16 ± <0.01 |
| O28 | 1 | +13.942 ± 0.494 | 0.16 ± <0.01 |
| O29 | 1 | +13.954 ± 0.494 | 0.16 ± <0.01 |
| O30 | 1 | +14.308 ± 0.149 | 0.00 ± <0.01 |
| O31 | 1 | +13.988 ± 0.462 | 0.00 ± <0.01 |
| O32 | 1 | +14.296 ± 0.151 | 0.00 ± <0.01 |
| O33 | 1 | +13.981 ± 0.453 | 0.00 ± <0.01 |
| O34 | 1 | +13.937 ± 0.496 | 0.16 ± <0.01 |
| O35 | 1 | +13.929 ± 0.495 | 0.16 ± <0.01 |
| O36 | 1 | +13.924 ± 0.495 | 0.16 ± <0.01 |
| O37 | 1 | +13.931 ± 0.491 | 0.16 ± <0.01 |
| O38 | 1 | +13.909 ± 0.489 | 0.17 ± <0.01 |
| O39 | 1 | +13.957 ± 0.491 | 0.16 ± <0.01 |
| O40 | 1 | +14.298 ± 0.154 | 0.00 ± <0.01 |
| Al1 | 1 | +1.198 ± 0.004 | 0.02 ± <0.01 |
| Al2 | 1 | +1.190 ± 0.005 | 0.03 ± <0.01 |
| Al3 | 1 | +1.188 ± 0.005 | 0.01 ± <0.01 |
| Al4 | 1 | +1.193 ± 0.006 | 0.00 ± <0.01 |
| Al5 | 1 | +1.199 ± 0.004 | 0.02 ± <0.01 |
| Al6 | 1 | +1.201 ± 0.005 | 0.03 ± <0.01 |
| Al7 | 1 | +1.184 ± 0.005 | 0.01 ± <0.01 |
| Al8 | 1 | +1.191 ± 0.005 | 0.02 ± <0.01 |
| As1 | 1 | +4.556 ± 0.122 | 0.01 ± <0.01 |
| As2 | 1 | +4.510 ± 0.120 | 0.02 ± <0.01 |
| As3 | 1 | +4.516 ± 0.126 | 0.01 ± <0.01 |
| As4 | 1 | +4.542 ± 0.122 | 0.01 ± <0.01 |
| As5 | 1 | +4.528 ± 0.121 | 0.01 ± <0.01 |
| As6 | 1 | +4.583 ± 0.118 | 0.03 ± <0.01 |
| As7 | 1 | +4.525 ± 0.128 | 0.02 ± <0.01 |
| As8 | 1 | +4.521 ± 0.120 | 0.01 ± <0.01 |
| Xe1 | 1 | -0.773 ± 0.107 | 0.21 ± 0.01 |
| Xe2 | 1 | -0.619 ± 0.054 | 0.24 ± 0.04 |
| Xe3 | 1 | -0.709 ± 0.051 | 0.08 ± 0.08 |
| Xe4 | 1 | -0.740 ± 0.135 | 0.40 ± 0.17 |
| Xe5 | 1 | -0.795 ± 0.081 | 0.56 ± 0.04 |
| Xe6 | 1 | -0.545 ± 0.001 | 0.27 ± 0.11 |
| Xe7 | 1 | -0.536 ± 0.160 | 0.52 ± 0.17 |
| Xe8 | 1 | -0.519 ± 0.163 | 0.70 ± 0.22 |

| Site | Nucleus | C_Q (MHz) | Lines with no applied or hyperfine field (MHz) |
| --- | --- | --- | --- |
| O1 | ¹⁷O | -8.66 ± 0.28 | 1.30, 2.60 |
| O2 | ¹⁷O | -8.85 ± 0.09 | 1.33, 2.66 |
| O3 | ¹⁷O | -8.64 ± 0.28 | 1.30, 2.59 |
| O4 | ¹⁷O | -8.62 ± 0.31 | 1.33, 2.57 |
| O5 | ¹⁷O | -8.63 ± 0.31 | 1.33, 2.57 |
| O6 | ¹⁷O | -8.64 ± 0.31 | 1.33, 2.58 |
| O7 | ¹⁷O | -8.63 ± 0.31 | 1.33, 2.57 |
| O8 | ¹⁷O | -8.63 ± 0.31 | 1.33, 2.57 |
| O9 | ¹⁷O | -8.62 ± 0.31 | 1.33, 2.57 |
| O10 | ¹⁷O | -8.86 ± 0.09 | 1.33, 2.66 |
| O11 | ¹⁷O | -8.65 ± 0.28 | 1.30, 2.59 |
| O12 | ¹⁷O | -8.85 ± 0.09 | 1.33, 2.65 |
| O13 | ¹⁷O | -8.65 ± 0.28 | 1.30, 2.59 |
| O14 | ¹⁷O | -8.62 ± 0.31 | 1.33, 2.57 |
| O15 | ¹⁷O | -8.62 ± 0.31 | 1.33, 2.57 |
| O16 | ¹⁷O | -8.63 ± 0.31 | 1.33, 2.58 |
| O17 | ¹⁷O | -8.63 ± 0.30 | 1.33, 2.57 |
| O18 | ¹⁷O | -8.63 ± 0.30 | 1.33, 2.58 |
| O19 | ¹⁷O | -8.62 ± 0.30 | 1.33, 2.57 |
| O20 | ¹⁷O | -8.85 ± 0.09 | 1.33, 2.66 |
| O21 | ¹⁷O | -8.64 ± 0.28 | 1.30, 2.59 |
| O22 | ¹⁷O | -8.85 ± 0.09 | 1.33, 2.66 |
| O23 | ¹⁷O | -8.66 ± 0.28 | 1.30, 2.60 |
| O24 | ¹⁷O | -8.63 ± 0.31 | 1.33, 2.58 |
| O25 | ¹⁷O | -8.61 ± 0.31 | 1.33, 2.57 |
| O26 | ¹⁷O | -8.63 ± 0.31 | 1.33, 2.58 |
| O27 | ¹⁷O | -8.63 ± 0.31 | 1.33, 2.57 |
| O28 | ¹⁷O | -8.63 ± 0.31 | 1.33, 2.58 |
| O29 | ¹⁷O | -8.64 ± 0.31 | 1.33, 2.58 |
| O30 | ¹⁷O | -8.86 ± 0.09 | 1.33, 2.66 |
| O31 | ¹⁷O | -8.66 ± 0.29 | 1.30, 2.60 |
| O32 | ¹⁷O | -8.85 ± 0.09 | 1.33, 2.65 |
| O33 | ¹⁷O | -8.65 ± 0.28 | 1.30, 2.60 |
| O34 | ¹⁷O | -8.63 ± 0.31 | 1.33, 2.57 |
| O35 | ¹⁷O | -8.62 ± 0.31 | 1.33, 2.57 |
| O36 | ¹⁷O | -8.62 ± 0.31 | 1.33, 2.57 |
| O37 | ¹⁷O | -8.62 ± 0.30 | 1.33, 2.57 |
| O38 | ¹⁷O | -8.61 ± 0.30 | 1.33, 2.57 |
| O39 | ¹⁷O | -8.64 ± 0.30 | 1.33, 2.58 |
| O40 | ¹⁷O | -8.85 ± 0.10 | 1.33, 2.66 |
| Al1 | ²⁷Al | +4.25 ± 0.02 | 0.64, 1.27 |
| Al2 | ²⁷Al | +4.22 ± 0.02 | 0.63, 1.27 |
| Al3 | ²⁷Al | +4.21 ± 0.02 | 0.63, 1.26 |
| Al4 | ²⁷Al | +4.23 ± 0.02 | 0.63, 1.27 |
| Al5 | ²⁷Al | +4.25 ± 0.02 | 0.64, 1.27 |
| Al6 | ²⁷Al | +4.26 ± 0.02 | 0.64, 1.28 |
| Al7 | ²⁷Al | +4.20 ± 0.02 | 0.63, 1.26 |
| Al8 | ²⁷Al | +4.22 ± 0.02 | 0.63, 1.27 |
| As1 | ⁷⁵As | +34.3 ± 0.9 | 17.1 |
| As2 | ⁷⁵As | +33.9 ± 0.9 | 17.0 |
| As3 | ⁷⁵As | +34.0 ± 0.9 | 17.0 |
| As4 | ⁷⁵As | +34.2 ± 0.9 | 17.1 |
| As5 | ⁷⁵As | +34.1 ± 0.9 | 17.0 |
| As6 | ⁷⁵As | +34.5 ± 0.9 | 17.2 |
| As7 | ⁷⁵As | +34.0 ± 1.0 | 17.0 |
| As8 | ⁷⁵As | +34.0 ± 0.9 | 17.0 |
| Xe1 | ¹³¹Xe | +2.13 ± 0.30 | 1.07 |
| Xe2 | ¹³¹Xe | +1.71 ± 0.15 | 0.86 |
| Xe3 | ¹³¹Xe | +1.95 ± 0.14 | 0.98 |
| Xe4 | ¹³¹Xe | +2.04 ± 0.37 | 1.05 |
| Xe5 | ¹³¹Xe | +2.19 ± 0.22 | 1.15 |
| Xe6 | ¹³¹Xe | +1.50 ± <0.01 | 0.76 |
| Xe7 | ¹³¹Xe | +1.48 ± 0.44 | 0.77 |
| Xe8 | ¹³¹Xe | +1.43 ± 0.45 | 0.77 |

A contact field is the valence coupling A_tot and the core's A_1c together. The table's values are r²SCAN's, but for its last column. At O2 the field is (5.916 + (-3.250)) × 4.000 = 10.66 T. A negative field opposes the cell's net magnetic moment. Moments are those inside a sphere round each atom.

| Site | Moment (μB) | Valence part (T) | Core part (T) | Contact field (T) | Largest dipolar part (T) | Contact field in LAK (T) |
| --- | --- | --- | --- | --- | --- | --- |
| O1 | -0.002 | -0.20 | +0.04 | -0.16 ± 0.08 | -0.12 | -0.24 |
| O2 | +0.576 | +23.66 | -13.00 | +10.66 ± 3.10 | -16.26 | +13.76 |
| O3 | -0.002 | -0.20 | +0.04 | -0.16 ± 0.08 | -0.12 | -0.24 |
| O4 | +0.004 | +0.18 | -0.08 | +0.09 ± 0.03 | +0.18 | +0.12 |
| O5 | +0.004 | +0.18 | -0.08 | +0.10 ± 0.03 | +0.19 | +0.13 |
| O6 | +0.004 | +0.18 | -0.08 | +0.10 ± 0.03 | +0.19 | +0.13 |
| O7 | +0.004 | +0.18 | -0.08 | +0.09 ± 0.03 | +0.18 | +0.12 |
| O8 | +0.004 | +0.18 | -0.08 | +0.10 ± 0.03 | +0.19 | +0.13 |
| O9 | +0.004 | +0.18 | -0.08 | +0.09 ± 0.03 | +0.18 | +0.12 |
| O10 | +0.576 | +23.66 | -13.00 | +10.66 ± 3.12 | -16.26 | +13.78 |
| O11 | -0.002 | -0.20 | +0.04 | -0.16 ± 0.08 | -0.12 | -0.24 |
| O12 | +0.576 | +23.66 | -13.00 | +10.66 ± 3.13 | -16.26 | +13.78 |
| O13 | -0.002 | -0.20 | +0.04 | -0.16 ± 0.08 | -0.12 | -0.24 |
| O14 | +0.004 | +0.18 | -0.08 | +0.10 ± 0.03 | +0.19 | +0.12 |
| O15 | +0.004 | +0.18 | -0.08 | +0.10 ± 0.03 | +0.19 | +0.13 |
| O16 | +0.004 | +0.18 | -0.08 | +0.10 ± 0.03 | +0.19 | +0.13 |
| O17 | +0.004 | +0.18 | -0.08 | +0.09 ± 0.03 | +0.18 | +0.12 |
| O18 | +0.004 | +0.18 | -0.09 | +0.09 ± 0.03 | +0.19 | +0.12 |
| O19 | +0.004 | +0.18 | -0.09 | +0.10 ± 0.03 | +0.19 | +0.13 |
| O20 | +0.576 | +23.65 | -13.00 | +10.66 ± 3.11 | -16.26 | +13.77 |
| O21 | -0.002 | -0.20 | +0.04 | -0.16 ± 0.08 | -0.12 | -0.24 |
| O22 | +0.576 | +23.66 | -13.00 | +10.66 ± 3.10 | -16.26 | +13.76 |
| O23 | -0.002 | -0.20 | +0.04 | -0.16 ± 0.07 | -0.12 | -0.24 |
| O24 | +0.004 | +0.18 | -0.08 | +0.09 ± 0.03 | +0.18 | +0.12 |
| O25 | +0.004 | +0.17 | -0.08 | +0.09 ± 0.03 | +0.18 | +0.12 |
| O26 | +0.004 | +0.18 | -0.08 | +0.09 ± 0.03 | +0.18 | +0.12 |
| O27 | +0.004 | +0.18 | -0.08 | +0.09 ± 0.03 | +0.19 | +0.12 |
| O28 | +0.004 | +0.18 | -0.08 | +0.09 ± 0.03 | +0.18 | +0.12 |
| O29 | +0.004 | +0.18 | -0.08 | +0.10 ± 0.03 | +0.19 | +0.13 |
| O30 | +0.576 | +23.66 | -13.00 | +10.66 ± 3.12 | -16.26 | +13.78 |
| O31 | -0.002 | -0.20 | +0.04 | -0.16 ± 0.07 | -0.12 | -0.23 |
| O32 | +0.576 | +23.65 | -13.00 | +10.66 ± 3.12 | -16.26 | +13.78 |
| O33 | -0.002 | -0.20 | +0.04 | -0.16 ± 0.08 | -0.12 | -0.24 |
| O34 | +0.004 | +0.18 | -0.08 | +0.10 ± 0.03 | +0.19 | +0.13 |
| O35 | +0.004 | +0.18 | -0.08 | +0.10 ± 0.03 | +0.19 | +0.13 |
| O36 | +0.004 | +0.18 | -0.08 | +0.10 ± 0.03 | +0.19 | +0.13 |
| O37 | +0.004 | +0.18 | -0.09 | +0.10 ± 0.04 | +0.19 | +0.13 |
| O38 | +0.004 | +0.18 | -0.08 | +0.09 ± 0.03 | +0.19 | +0.12 |
| O39 | +0.004 | +0.18 | -0.09 | +0.10 ± 0.03 | +0.19 | +0.13 |
| O40 | +0.576 | +23.66 | -13.00 | +10.66 ± 3.12 | -16.26 | +13.78 |
| Al1 | +0.000 | -0.03 | +0.00 | -0.03 ± 0.01 | -0.07 | -0.04 |
| Al2 | +0.000 | -0.03 | +0.00 | -0.03 ± 0.01 | -0.07 | -0.04 |
| Al3 | +0.000 | -0.03 | +0.00 | -0.03 ± 0.01 | -0.07 | -0.04 |
| Al4 | +0.000 | -0.03 | +0.00 | -0.03 ± 0.01 | -0.07 | -0.04 |
| Al5 | +0.000 | -0.03 | +0.00 | -0.03 ± 0.01 | -0.07 | -0.04 |
| Al6 | +0.000 | -0.03 | +0.00 | -0.03 ± 0.01 | -0.07 | -0.04 |
| Al7 | +0.000 | -0.03 | +0.00 | -0.03 ± 0.01 | -0.08 | -0.04 |
| Al8 | +0.000 | -0.03 | +0.00 | -0.03 ± 0.01 | -0.07 | -0.04 |
| As1 | +0.000 | -0.02 | +0.00 | -0.02 ± 0.06 | -0.05 | -0.07 |
| As2 | +0.000 | -0.02 | +0.00 | -0.02 ± 0.06 | -0.05 | -0.08 |
| As3 | +0.000 | -0.02 | +0.00 | -0.02 ± 0.06 | -0.05 | -0.08 |
| As4 | +0.000 | -0.02 | +0.00 | -0.02 ± 0.06 | -0.05 | -0.08 |
| As5 | +0.000 | -0.02 | +0.00 | -0.02 ± 0.06 | -0.05 | -0.07 |
| As6 | +0.000 | -0.01 | +0.00 | -0.01 ± 0.06 | -0.05 | -0.07 |
| As7 | +0.000 | -0.02 | +0.00 | -0.02 ± 0.06 | -0.05 | -0.08 |
| As8 | +0.000 | -0.02 | +0.00 | -0.02 ± 0.05 | -0.05 | -0.07 |
| Xe1 | +0.000 | +0.00 | +0.00 | +0.00 ± 0.01 | +0.04 | +0.00 |
| Xe2 | +0.000 | -0.03 | +0.00 | -0.03 ± 0.04 | +0.02 | +0.02 |
| Xe3 | +0.000 | -0.02 | +0.00 | -0.02 ± 0.05 | +0.02 | +0.02 |
| Xe4 | +0.000 | +0.00 | +0.00 | +0.00 ± 0.01 | +0.04 | +0.00 |
| Xe5 | +0.000 | -0.02 | +0.00 | -0.02 ± 0.05 | +0.02 | +0.02 |
| Xe6 | +0.000 | -0.03 | +0.00 | -0.03 ± 0.05 | +0.02 | +0.02 |
| Xe7 | +0.000 | -0.02 | +0.00 | -0.02 ± 0.06 | -0.01 | +0.04 |
| Xe8 | +0.000 | -0.02 | +0.00 | -0.02 ± 0.05 | +0.01 | +0.03 |

### AlAsO4, a competing phase

Within 0.02 Å its space group is P3221, and its cell of 18 atoms has these vectors in Å, which fix x, y and z: a₁ = (4.9672, 0.0000, 0.0000); a₂ = (-2.4836, 4.3017, 0.0000); a₃ = (0.0000, 0.0000, 11.1947). Each atom's number in VASP's tables for this cell (a supercell has its own), its site and its fractional coordinates are:

```
  1 O1    0.39943 0.10618 0.04426
  2 O1    0.89382 0.29325 0.71093
  3 O1    0.70675 0.60057 0.37759
  4 O1    0.10618 0.39943 0.95574
  5 O1    0.29325 0.89382 0.28907
  6 O1    0.60057 0.70675 0.62241
  7 O2    0.59631 0.69475 0.11652
  8 O2    0.30524 0.90156 0.78319
  9 O2    0.09844 0.40369 0.44985
 10 O2    0.69476 0.59631 0.88348
 11 O2    0.90156 0.30524 0.21681
 12 O2    0.40369 0.09845 0.55015
 13 Al1   0.45323 0.45324 0.50000
 14 Al1   0.54676 0.00000 0.16667
 15 Al1   0.00000 0.54676 0.83333
 16 As1   0.45053 0.45054 0.00000
 17 As1   0.54946 0.00000 0.66667
 18 As1   0.00000 0.54946 0.33333
```

| Site | Atoms in the cell | Neighbours (within 1.2 times either atom's nearest, as they are or scaled by covalent radii, with no atom but hydrogen between; a cation among anions lists only those) |
| --- | --- | --- |
| O1 | 6 | 1 As at 1.67 Å; 1 Al at 1.75 Å |
| O2 | 6 | 1 As at 1.68 Å; 1 Al at 1.75 Å |
| Al1 | 3 | 4 O at 1.75–1.75 Å |
| As1 | 3 | 4 O at 1.67–1.68 Å |

The main run is in r²SCAN, on a 6×6×2 mesh of k-points. Its settings, its last cycles and its gradients are:

```
ENCUT = 600
LASPH = True
EDIFF = 3.6e-06
ISMEAR = 0
SIGMA = 0.03
METAGGA = R2SCAN
LEFG = True

       N       E                     dE             d eps       ncg     rms          rms(c)
DAV:   8    -0.175688828684E+03   -0.63023E-05   -0.29002E-06  1792   0.174E-02    0.129E-02
DAV:   9    -0.175688823928E+03    0.47563E-05   -0.10757E-06  1736   0.108E-02    0.199E-03
DAV:  10    -0.175688826136E+03   -0.22079E-05   -0.53448E-07  1576   0.847E-03
   1 F= -.17568883E+03 E0= -.17568883E+03  d E =-.153983E-33

Electric field gradients (V/A^2)
---------------------------------------------------------------------
 ion       V_xx      V_yy      V_zz      V_xy      V_xz      V_yz
---------------------------------------------------------------------
   1     -43.743    79.900   -36.157   -64.310    40.102   -57.992
   2      -6.675    42.836   -36.161    85.680    30.167    63.723
   3     104.683   -68.527   -36.156   -21.418   -70.274    -5.740
   4     104.684   -68.527   -36.157    21.384    70.271    -5.740
   5     -43.743    79.903   -36.161    64.279   -40.106   -57.992
   6      -6.676    42.833   -36.157   -85.711   -30.170    63.723
   7     -58.096    13.876    44.220    -9.004     9.744   104.366
   8     -11.879   -32.342    44.221    35.646   -95.261   -43.748
   9       3.680   -47.903    44.222   -26.705    85.511   -60.628
  10       3.680   -47.901    44.221    26.662   -85.515   -60.629
  11     -58.097    13.877    44.220     8.963    -9.748   104.366
  12     -11.878   -32.344    44.222   -35.688    95.257   -43.748
  13      -0.088     4.578    -4.490     4.040    -3.677     2.123
  14       6.912    -2.423    -4.489    -0.001     0.000    -4.245
  15      -0.087     4.577    -4.491    -4.039     3.678     2.124
  16      -3.332     6.363    -3.031     8.391    -6.275     3.623
  17      11.205    -8.179    -3.026    -0.003    -0.000    -7.247
  18      -3.328     6.360    -3.031    -8.391     6.275     3.624
```

For an error bar it is repeated in LAK, on a 6×6×2 mesh of k-points. Its settings, its last cycles and its gradients are:

```
ENCUT = 600
LASPH = True
EDIFF = 3.6e-06
ISMEAR = 0
SIGMA = 0.03
METAGGA = LAK
LEFG = True

       N       E                     dE             d eps       ncg     rms          rms(c)
DAV:   8    -0.664322287546E+02    0.25951E-04   -0.98240E-06  2280   0.258E-02    0.287E-03
DAV:   9    -0.664322379067E+02   -0.91521E-05   -0.10930E-06  1784   0.113E-02    0.938E-03
DAV:  10    -0.664322365046E+02    0.14021E-05   -0.43912E-07  1664   0.644E-03
   1 F= -.66432237E+02 E0= -.66432237E+02  d E =-.446954E-12

Electric field gradients (V/A^2)
---------------------------------------------------------------------
 ion       V_xx      V_yy      V_zz      V_xy      V_xz      V_yz
---------------------------------------------------------------------
   1     -42.320    77.323   -35.003   -61.746    38.465   -56.118
   2      -6.037    41.044   -35.007    82.669    29.363    61.369
   3     100.886   -65.883   -35.003   -20.961   -67.832    -5.259
   4     100.887   -65.883   -35.004    20.934    67.829    -5.259
   5     -42.319    77.326   -35.006    61.720   -38.469   -56.118
   6      -6.038    41.041   -35.003   -82.694   -29.365    61.368
   7     -56.230    13.400    42.830    -8.117     9.448   101.053
   8     -11.006   -31.824    42.830    34.192   -92.243   -42.348
   9       3.022   -45.853    42.831   -26.128    82.790   -58.714
  10       3.022   -45.852    42.831    26.091   -82.794   -58.715
  11     -56.231    13.401    42.829     8.082    -9.451   101.053
  12     -11.006   -31.825    42.831   -34.227    92.240   -42.347
  13      -0.112     4.479    -4.367     3.974    -3.539     2.044
  14       6.774    -2.408    -4.365    -0.001     0.000    -4.086
  15      -0.111     4.478    -4.367    -3.973     3.540     2.044
  16      -3.518     7.005    -3.487     9.108    -6.771     3.909
  17      12.261    -8.779    -3.482    -0.004    -0.001    -7.820
  18      -3.514     7.001    -3.487    -9.108     6.771     3.910
```

At As1, atom 16 of the table, the tensor's principal values are 2.09, 11.21 and -13.29 V/Å². As 1 V/Å² is 10²⁰ V/m², Vzz = -1.329×10²¹ V/m², and η = |0.209 − (1.121)|/1.329 = 0.69. Its coupling is C_Q = eQVzz/h = 0.02418 × (311) × (-1.329) = -9.996 MHz.

| Site | Atoms | Vzz (10²¹ V/m²) | η |
| --- | --- | --- | --- |
| O1 | 6 | +13.526 ± 0.478 | 0.20 ± <0.01 |
| O2 | 6 | +13.453 ± 0.427 | 0.24 ± 0.01 |
| Al1 | 3 | -0.783 ± 0.024 | 0.77 ± 0.02 |
| As1 | 3 | -1.329 ± 0.109 | 0.69 ± 0.02 |

| Site | Nucleus | C_Q (MHz) | Lines with no applied or hyperfine field (MHz) |
| --- | --- | --- | --- |
| O1 | ¹⁷O | -8.37 ± 0.30 | 1.31, 2.49 |
| O2 | ¹⁷O | -8.33 ± 0.26 | 1.32, 2.47 |
| Al1 | ²⁷Al | -2.77 ± 0.08 | 0.63, 0.76 |
| As1 | ⁷⁵As | -10.00 ± 0.82 | 5.38 |

### Xe, a competing phase

Within 0.02 Å its space group is Fm-3m, and its cell of 1 atom has these vectors in Å, which fix x, y and z: a₁ = (0.0000, 3.0654, 3.0654); a₂ = (3.0654, 0.0000, 3.0654); a₃ = (3.0654, 3.0654, 0.0000). Each atom's number in VASP's tables for this cell (a supercell has its own), its site and its fractional coordinates are:

```
  1 Xe1   0.50000 0.50000 0.50000
```

| Site | Atoms in the cell | Neighbours (within 1.2 times either atom's nearest, as they are or scaled by covalent radii, with no atom but hydrogen between; a cation among anions lists only those) |
| --- | --- | --- |
| Xe1 | 1 | 12 Xe at 4.34 Å |

The main run is in r²SCAN, on a 7×7×7 mesh of k-points. Its settings, its last cycles and its gradients are:

```
ENCUT = 600
LASPH = True
EDIFF = 2e-07
ISMEAR = 0
SIGMA = 0.03
METAGGA = R2SCAN
LEFG = True

       N       E                     dE             d eps       ncg     rms          rms(c)
DAV:   4    -0.238501704698E+02   -0.28590E-05   -0.45844E-05  1040   0.239E-02    0.213E-02
DAV:   5    -0.238501741108E+02   -0.36410E-05   -0.26557E-06   880   0.962E-03    0.441E-03
DAV:   6    -0.238501739600E+02    0.15081E-06   -0.19114E-08  1072   0.802E-04
   1 F= -.23850174E+02 E0= -.23850174E+02  d E =-.112062E-10

Electric field gradients (V/A^2)
---------------------------------------------------------------------
 ion       V_xx      V_yy      V_zz      V_xy      V_xz      V_yz
---------------------------------------------------------------------
   1       0.000     0.000    -0.000    -0.000    -0.000    -0.000
```

For an error bar it is repeated in LAK, on a 7×7×7 mesh of k-points. Its settings, its last cycles and its gradients are:

```
ENCUT = 600
LASPH = True
EDIFF = 2e-07
ISMEAR = 0
SIGMA = 0.03
METAGGA = LAK
LEFG = True

       N       E                     dE             d eps       ncg     rms          rms(c)
DAV:   6     0.361127428497E+02    0.21568E-05   -0.53217E-07  1072   0.517E-03    0.475E-04
DAV:   7     0.361127434285E+02    0.57881E-06   -0.15607E-08   992   0.853E-04    0.102E-04
DAV:   8     0.361127433687E+02   -0.59840E-07   -0.20385E-08   880   0.725E-04
   1 F= 0.36112743E+02 E0= 0.36112743E+02  d E =-.194385E-18

Electric field gradients (V/A^2)
---------------------------------------------------------------------
 ion       V_xx      V_yy      V_zz      V_xy      V_xz      V_yz
---------------------------------------------------------------------
   1       0.000     0.000    -0.000    -0.000    -0.000    -0.000
```

Every gradient is under 0.005×10²¹ V/m², which is the numerical noise.

| Site | Atoms | Vzz (10²¹ V/m²) | η |
| --- | --- | --- | --- |
| Xe1 | 1 | +0.000 ± <0.001 | none |

### O2, a competing phase

Within 0.02 Å its space group is P-1, and its cell of 4 atoms has these vectors in Å, which fix x, y and z: a₁ = (3.2505, -0.1197, 0.0290); a₂ = (1.4671, 3.6966, 0.1321); a₃ = (0.0266, 1.5210, 5.4600). Each atom's number in VASP's tables for this cell (a supercell has its own), its site and its fractional coordinates are:

```
  1 O1    0.12196 0.84313 0.00965
  2 O1    0.87804 0.15687 0.99035
  3 O1    0.37761 0.15608 0.49206
  4 O1    0.62239 0.84392 0.50794
```

| Site | Atoms in the cell | Neighbours (within 1.2 times either atom's nearest, as they are or scaled by covalent radii, with no atom but hydrogen between; a cation among anions lists only those) |
| --- | --- | --- |
| O1 | 4 | 1 O at 1.21 Å |

The main run is in r²SCAN, on a 8×7×4 mesh of k-points. Its settings, its last cycles and its gradients are:

```
ENCUT = 600
LASPH = True
EDIFF = 8e-07
ISMEAR = 0
SIGMA = 0.03
ISPIN = 2
METAGGA = R2SCAN
LEFG = True
LHYPERFINE = True
NGYROMAG = 1

       N       E                     dE             d eps       ncg     rms          rms(c)
DAV:  15    -0.241510480896E+02   -0.53498E-05   -0.12513E-05 12186   0.394E-02    0.506E-03
DAV:  16    -0.241510505561E+02   -0.24665E-05   -0.15741E-06 10138   0.120E-02    0.338E-03
DAV:  17    -0.241510508999E+02   -0.34384E-06   -0.21001E-07 10712   0.858E-03
   1 F= -.24151051E+02 E0= -.24151051E+02  d E =-.682021E-19  mag=     4.0000

Electric field gradients (V/A^2)
---------------------------------------------------------------------
 ion       V_xx      V_yy      V_zz      V_xy      V_xz      V_yz
---------------------------------------------------------------------
   1     -55.388   126.541   -71.153   -57.256     3.529   -11.951
   2     -55.388   126.541   -71.153   -57.256     3.529   -11.951
   3     -54.877   126.353   -71.477   -58.101     2.683    -8.805
   4     -54.877   126.353   -71.477   -58.101     2.683    -8.805
```

For an error bar it is repeated in LAK, on a 8×7×4 mesh of k-points. Its settings, its last cycles and its gradients are:

```
ENCUT = 600
LASPH = True
EDIFF = 8e-07
ISMEAR = 0
SIGMA = 0.03
ISPIN = 2
METAGGA = LAK
LEFG = True
LHYPERFINE = True
NGYROMAG = 1

       N       E                     dE             d eps       ncg     rms          rms(c)
DAV:  16    -0.192887322069E+02   -0.11447E-04   -0.42999E-06 11066   0.224E-02    0.395E-03
DAV:  17    -0.192887331910E+02   -0.98411E-06   -0.64261E-07 11094   0.143E-02    0.277E-03
DAV:  18    -0.192887339458E+02   -0.75481E-06   -0.25199E-07  7862   0.793E-03
   1 F= -.19288734E+02 E0= -.19288734E+02  d E =-.143329E-24  mag=     4.0000

Electric field gradients (V/A^2)
---------------------------------------------------------------------
 ion       V_xx      V_yy      V_zz      V_xy      V_xz      V_yz
---------------------------------------------------------------------
   1     -54.580   124.925   -70.345   -56.586     3.382   -11.764
   2     -54.580   124.925   -70.345   -56.586     3.382   -11.764
   3     -54.072   124.745   -70.673   -57.420     2.547    -8.657
   4     -54.072   124.745   -70.673   -57.420     2.547    -8.657
```

In r²SCAN, every nucleus was given a gyromagnetic ratio of 1 MHz/T, so a coupling in MHz, times half of the cell's moment of 4.000 μB, is a field in tesla.

```
Fermi contact (isotropic) hyperfine coupling parameter (MHz)
 -------------------------------------------------------------
  ion      A_pw      A_1PS     A_1AE     A_1c      A_tot
 -------------------------------------------------------------
   1       6.615     6.615    12.030    -6.587    12.030
   2       6.615     6.615    12.030    -6.587    12.030
   3       6.614     6.615    12.024    -6.587    12.023
   4       6.614     6.615    12.024    -6.587    12.023

Dipolar hyperfine coupling parameters (MHz)
 ---------------------------------------------------------------------
  ion      A_xx      A_yy      A_zz      A_xy      A_xz      A_yz
 ---------------------------------------------------------------------
   1       3.169    -7.250     4.081     3.289    -0.198     0.682
   2       3.169    -7.250     4.081     3.289    -0.198     0.682
   3       3.140    -7.239     4.099     3.337    -0.149     0.503
   4       3.140    -7.239     4.099     3.337    -0.149     0.503
```

In LAK, every nucleus was given a gyromagnetic ratio of 1 MHz/T, so a coupling in MHz, times half of the cell's moment of 4.000 μB, is a field in tesla.

```
Fermi contact (isotropic) hyperfine coupling parameter (MHz)
 -------------------------------------------------------------
  ion      A_pw      A_1PS     A_1AE     A_1c      A_tot
 -------------------------------------------------------------
   1       6.655     6.648    13.540    -6.553    13.548
   2       6.655     6.648    13.540    -6.553    13.548
   3       6.655     6.647    13.531    -6.553    13.539
   4       6.655     6.647    13.531    -6.553    13.539

Dipolar hyperfine coupling parameters (MHz)
 ---------------------------------------------------------------------
  ion      A_xx      A_yy      A_zz      A_xy      A_xz      A_yz
 ---------------------------------------------------------------------
   1       3.144    -7.200     4.055     3.268    -0.195     0.677
   2       3.144    -7.200     4.055     3.268    -0.195     0.677
   3       3.116    -7.189     4.074     3.317    -0.147     0.498
   4       3.116    -7.189     4.074     3.317    -0.147     0.498
```

At O1, atom 1 of the table, the tensor's principal values are -71.80, -71.98 and 143.78 V/Å². As 1 V/Å² is 10²⁰ V/m², Vzz = 14.378×10²¹ V/m², and η = |-7.180 − (-7.198)|/14.378 = 0.00. Its coupling is C_Q = eQVzz/h = 0.02418 × (-25.6) × (14.378) = -8.900 MHz.

| Site | Atoms | Vzz (10²¹ V/m²) | η |
| --- | --- | --- | --- |
| O1 | 4 | +14.378 ± 0.180 | 0.00 ± <0.01 |

| Site | Nucleus | C_Q (MHz) | Lines with no applied or hyperfine field (MHz) |
| --- | --- | --- | --- |
| O1 | ¹⁷O | -8.90 ± 0.11 | 1.33, 2.67 |

A contact field is the valence coupling A_tot and the core's A_1c together. The table's values are r²SCAN's, but for its last column. At O1 the field is (12.026 + (-6.587)) × 2.000 = 10.88 T. A negative field opposes the cell's net magnetic moment. Moments are those inside a sphere round each atom.

| Site | Moment (μB) | Valence part (T) | Core part (T) | Contact field (T) | Largest dipolar part (T) | Contact field in LAK (T) |
| --- | --- | --- | --- | --- | --- | --- |
| O1 | +0.583 | +24.05 | -13.17 | +10.88 ± 3.10 | -16.48 | +13.98 |

### Pictures

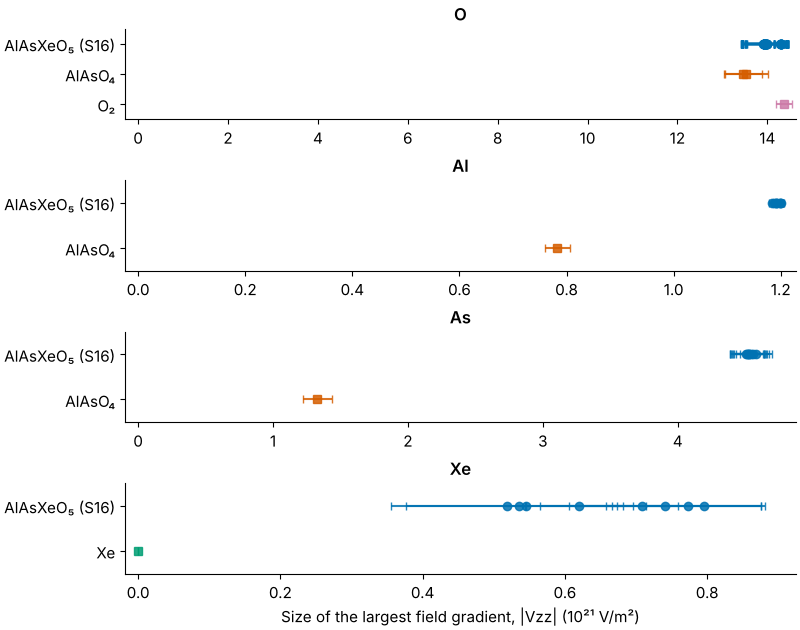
The size of the largest principal field gradient, |Vzz|, at each site of AlAsXeO5 (S16), as circles, and of its competing phases, as squares, in VASP's r²SCAN. A bar is the change to LAK. Each element has its own scale.


Each is the whole time from the start to the converged result. Like runs can differ several times over from one machine to another.

```
```

Further known sources of error: the PAW files or their frozen cores.

## Core-level photoemission of AlAsXeO5, polymorph S16

A core electron's binding energy is the cost of taking it out, and has two parts. The first is the depth of its level in the ground state, which follows the electrostatic potential at the atom. The second is the energy that the other electrons gain as they screen the hole. The second's change between crystals can outweigh the first's, so both are calculated. What the hole adds to the depth is E(hole) − E(ground) + the level in that supercell + the images' correction, or in a metal less the Fermi level in place of that correction. Softer PAW files move the zero of all levels, so a supercell's level differs from that in the crystal's own cell.

The depths come from the crystal's own cell, in r²SCAN at a cutoff of 500 eV, on the structure that r²SCAN+rVV10 relaxed. They are repeated in LAK, a meta-GGA of another design, for an error bar. A level includes exchange and correlation, and feels the potential over its own shell, so its shifts differ from shell to shell, and from those of the electrostatic potential at the core. The holes are made one at a time in supercells, in the same functional at 450 eV with the atoms held, and with softer PAW files for the atoms that only screen. They are made on sites that are picked to differ in depth and in neighbours, and each other site takes the screening of the one that is most like it in both.

Every energy with a hole holds a constant of that atom's PAW file, so the sums below aren't binding energies, and only their differences between crystals or sites have meaning. Each crystal's energies are counted from its own valence top, or from its Fermi level if it has no gap. A spectrometer counts from the Fermi level, whose place in a gap depends on the sample, so a measurement would shift all of one insulator's lines together, and their spacings are the safer test. Spin–orbit partners, multiplets and satellites aren't calculated.

Polymorph S16 has the space group P1 and 64 atoms in its cell.

Spins in S16 are parallel (ferromagnetic), as relaxed, which need not be the lowest order; in O2 are parallel (ferromagnetic), as relaxed, which need not be the lowest order. No phase here has a Hubbard U.

For reference, AlAsO4, Xe and O2 are relaxed in the same way and put through the same calculation. They made up the lowest mixture of competing phases at 0 K in the learned potential of the structure search. DFT may favour another mixture, so a sample that split could hold other phases, with other spectra.

### AlAsXeO5, polymorph S16

Within 0.02 Å its space group is P1, and its cell of 64 atoms has these vectors in Å, which fix x, y and z: a₁ = (5.5351, -0.0004, 0.0086); a₂ = (-0.0010, 9.5863, -0.0082); a₃ = (-0.0474, -0.1013, 25.0416). Each atom's number in VASP's tables for this cell (a supercell has its own), its site and its fractional coordinates are:

(This output is printed above, under “Field gradients and hyperfine fields at the nuclei of AlAsXeO5, polymorph S16”.)

(This table is printed above, under “Field gradients and hyperfine fields at the nuclei of AlAsXeO5, polymorph S16”.)

The ground state in r²SCAN, on a 4×3×1 mesh, where the highest filled level is at -1.7395 and the lowest empty one at 0.5837 eV. Its core levels, by atom, are:

```
       N       E                     dE             d eps       ncg     rms          rms(c)
DAV:  24    -0.705675475420E+03    0.37161E-05   -0.27513E-06  5625   0.717E-03
   1 F= -.70567548E+03 E0= -.70567548E+03  d E =-.493980E-17  mag=     8.0000

the core state eigenenergies are
   1-  1s   -518.9381
   2-  1s   -523.0317
   3-  1s   -518.9304
   4-  1s   -518.8895
   5-  1s   -518.8823
   6-  1s   -518.8849
   7-  1s   -518.8906
   8-  1s   -518.8863
   9-  1s   -518.8883
  10-  1s   -523.0337
  11-  1s   -518.9324
  12-  1s   -523.0326
  13-  1s   -518.9317
  14-  1s   -518.8897
  15-  1s   -518.8875
  16-  1s   -518.8850
  17-  1s   -518.8931
  18-  1s   -518.8860
  19-  1s   -518.8846
  20-  1s   -523.0329
  21-  1s   -518.9294
  22-  1s   -523.0325
  23-  1s   -518.9372
  24-  1s   -518.8879
  25-  1s   -518.9027
  26-  1s   -518.8847
  27-  1s   -518.8855
  28-  1s   -518.8906
  29-  1s   -518.8846
  30-  1s   -523.0324
  31-  1s   -518.9336
  32-  1s   -523.0339
  33-  1s   -518.9354
  34-  1s   -518.8833
  35-  1s   -518.8874
  36-  1s   -518.8864
  37-  1s   -518.8796
  38-  1s   -518.8932
  39-  1s   -518.8836
  40-  1s   -523.0322
  41-  1s  -1529.8485  2s   -109.5228  2p    -70.4810
  42-  1s  -1529.8429  2s   -109.5193  2p    -70.4774
  43-  1s  -1529.8469  2s   -109.5219  2p    -70.4800
  44-  1s  -1529.8543  2s   -109.5278  2p    -70.4860
  45-  1s  -1529.8489  2s   -109.5238  2p    -70.4820
  46-  1s  -1529.8559  2s   -109.5291  2p    -70.4873
  47-  1s  -1529.8510  2s   -109.5247  2p    -70.4829
  48-  1s  -1529.8453  2s   -109.5204  2p    -70.4785
  49-  1s -11786.4474  2s  -1506.8657  2p  -1325.1686  3s   -197.3328  3p   -139.9299
       3d    -44.8902
  50-  1s -11786.4388  2s  -1506.8578  2p  -1325.1605  3s   -197.3294  3p   -139.9266
       3d    -44.8873
  51-  1s -11786.4421  2s  -1506.8608  2p  -1325.1636  3s   -197.3301  3p   -139.9273
       3d    -44.8878
  52-  1s -11786.4432  2s  -1506.8618  2p  -1325.1646  3s   -197.3308  3p   -139.9280
       3d    -44.8885
  53-  1s -11786.4414  2s  -1506.8602  2p  -1325.1630  3s   -197.3305  3p   -139.9277
       3d    -44.8883
  54-  1s -11786.4486  2s  -1506.8669  2p  -1325.1699  3s   -197.3344  3p   -139.9315
       3d    -44.8919
  55-  1s -11786.4409  2s  -1506.8596  2p  -1325.1625  3s   -197.3287  3p   -139.9259
       3d    -44.8864
  56-  1s -11786.4427  2s  -1506.8613  2p  -1325.1641  3s   -197.3301  3p   -139.9272
       3d    -44.8877
  57-  1s -34488.6514  2s  -5390.6179  2p  -4842.9631  3s  -1109.8781  3p   -931.8263
       3d   -668.0746  4s   -200.8210  4p   -143.8567  4d    -60.2134
  58-  1s -34488.6298  2s  -5390.5969  2p  -4842.9420  3s  -1109.8579  3p   -931.8062
       3d   -668.0543  4s   -200.8024  4p   -143.8382  4d    -60.1954
  59-  1s -34488.6402  2s  -5390.6067  2p  -4842.9519  3s  -1109.8669  3p   -931.8151
       3d   -668.0634  4s   -200.8098  4p   -143.8455  4d    -60.2022
  60-  1s -34488.6511  2s  -5390.6176  2p  -4842.9628  3s  -1109.8779  3p   -931.8261
       3d   -668.0744  4s   -200.8209  4p   -143.8566  4d    -60.2132
  61-  1s -34488.6358  2s  -5390.6025  2p  -4842.9477  3s  -1109.8631  3p   -931.8114
       3d   -668.0596  4s   -200.8068  4p   -143.8425  4d    -60.1994
  62-  1s -34488.6239  2s  -5390.5911  2p  -4842.9362  3s  -1109.8524  3p   -931.8007
       3d   -668.0488  4s   -200.7973  4p   -143.8333  4d    -60.1905
  63-  1s -34488.6026  2s  -5390.5702  2p  -4842.9152  3s  -1109.8321  3p   -931.7803
       3d   -668.0284  4s   -200.7780  4p   -143.8140  4d    -60.1715
  64-  1s -34488.6013  2s  -5390.5690  2p  -4842.9140  3s  -1109.8309  3p   -931.7791
       3d   -668.0272  4s   -200.7768  4p   -143.8128  4d    -60.1703
```

The ground state in LAK, on a 4×3×1 mesh, where the highest filled level is at -1.6681 and the lowest empty one at 0.6225 eV. Its core levels, by atom, are:

```
       N       E                     dE             d eps       ncg     rms          rms(c)
DAV:  19     0.758355328771E+02   -0.10907E-04   -0.56616E-05  7860   0.335E-02
   1 F= 0.75835533E+02 E0= 0.75835533E+02  d E =-.138157E-29  mag=     8.0000

the core state eigenenergies are
   1-  1s   -519.6237
   2-  1s   -523.8461
   3-  1s   -519.6180
   4-  1s   -519.5695
   5-  1s   -519.5634
   6-  1s   -519.5623
   7-  1s   -519.5743
   8-  1s   -519.5711
   9-  1s   -519.5680
  10-  1s   -523.8500
  11-  1s   -519.6220
  12-  1s   -523.8492
  13-  1s   -519.6184
  14-  1s   -519.5776
  15-  1s   -519.5752
  16-  1s   -519.5680
  17-  1s   -519.5762
  18-  1s   -519.5689
  19-  1s   -519.5637
  20-  1s   -523.8459
  21-  1s   -519.6147
  22-  1s   -523.8458
  23-  1s   -519.6252
  24-  1s   -519.5692
  25-  1s   -519.5852
  26-  1s   -519.5622
  27-  1s   -519.5694
  28-  1s   -519.5748
  29-  1s   -519.5645
  30-  1s   -523.8488
  31-  1s   -519.6224
  32-  1s   -523.8498
  33-  1s   -519.6212
  34-  1s   -519.5712
  35-  1s   -519.5750
  36-  1s   -519.5690
  37-  1s   -519.5649
  38-  1s   -519.5752
  39-  1s   -519.5637
  40-  1s   -523.8454
  41-  1s  -1532.1658  2s   -111.3914  2p    -71.9505
  42-  1s  -1532.1592  2s   -111.3868  2p    -71.9458
  43-  1s  -1532.1648  2s   -111.3911  2p    -71.9501
  44-  1s  -1532.1745  2s   -111.3992  2p    -71.9582
  45-  1s  -1532.1662  2s   -111.3923  2p    -71.9513
  46-  1s  -1532.1716  2s   -111.3963  2p    -71.9554
  47-  1s  -1532.1700  2s   -111.3951  2p    -71.9541
  48-  1s  -1532.1652  2s   -111.3913  2p    -71.9504
  49-  1s -11800.2809  2s  -1513.9178  2p  -1333.0183  3s   -200.7804  3p   -143.0520
       3d    -47.1554
  50-  1s -11800.2707  2s  -1513.9083  2p  -1333.0086  3s   -200.7753  3p   -143.0470
       3d    -47.1507
  51-  1s -11800.2765  2s  -1513.9138  2p  -1333.0142  3s   -200.7787  3p   -143.0503
       3d    -47.1539
  52-  1s -11800.2795  2s  -1513.9167  2p  -1333.0171  3s   -200.7812  3p   -143.0528
       3d    -47.1563
  53-  1s -11800.2748  2s  -1513.9122  2p  -1333.0125  3s   -200.7779  3p   -143.0495
       3d    -47.1532
  54-  1s -11800.2810  2s  -1513.9179  2p  -1333.0184  3s   -200.7810  3p   -143.0525
       3d    -47.1559
  55-  1s -11800.2755  2s  -1513.9128  2p  -1333.0132  3s   -200.7775  3p   -143.0491
       3d    -47.1526
  56-  1s -11800.2791  2s  -1513.9163  2p  -1333.0167  3s   -200.7805  3p   -143.0521
       3d    -47.1556
  57-  1s -34513.7654  2s  -5405.0554  2p  -4858.5365  3s  -1115.7304  3p   -937.8608
       3d   -674.8985  4s   -203.8651  4p   -146.7883  4d    -62.6524
  58-  1s -34513.7541  2s  -5405.0446  2p  -4858.5257  3s  -1115.7206  3p   -937.8510
       3d   -674.8887  4s   -203.8570  4p   -146.7804  4d    -62.6449
  59-  1s -34513.7642  2s  -5405.0541  2p  -4858.5353  3s  -1115.7292  3p   -937.8596
       3d   -674.8974  4s   -203.8641  4p   -146.7873  4d    -62.6514
  60-  1s -34513.7635  2s  -5405.0535  2p  -4858.5346  3s  -1115.7286  3p   -937.8590
       3d   -674.8968  4s   -203.8636  4p   -146.7868  4d    -62.6509
  61-  1s -34513.7612  2s  -5405.0514  2p  -4858.5325  3s  -1115.7268  3p   -937.8572
       3d   -674.8949  4s   -203.8623  4p   -146.7856  4d    -62.6498
  62-  1s -34513.7470  2s  -5405.0378  2p  -4858.5188  3s  -1115.7141  3p   -937.8445
       3d   -674.8822  4s   -203.8512  4p   -146.7746  4d    -62.6392
  63-  1s -34513.7515  2s  -5405.0423  2p  -4858.5233  3s  -1115.7188  3p   -937.8491
       3d   -674.8868  4s   -203.8560  4p   -146.7794  4d    -62.6440
  64-  1s -34513.7504  2s  -5405.0412  2p  -4858.5222  3s  -1115.7177  3p   -937.8481
       3d   -674.8857  4s   -203.8550  4p   -146.7784  4d    -62.6430
```

A level's depth is the highest filled level less its own energy:

| Site | Shell | Depth in r²SCAN (eV) | Depth in LAK (eV) |
| --- | --- | --- | --- |
| O1 | 1s | 517.199 | 517.956 |
| O2 | 1s | 521.292 | 522.178 |
| O3 | 1s | 517.191 | 517.950 |
| O4 | 1s | 517.150 | 517.901 |
| O5 | 1s | 517.143 | 517.895 |
| O6 | 1s | 517.145 | 517.894 |
| O7 | 1s | 517.151 | 517.906 |
| O8 | 1s | 517.147 | 517.903 |
| O9 | 1s | 517.149 | 517.900 |
| O10 | 1s | 521.294 | 522.182 |
| O11 | 1s | 517.193 | 517.954 |
| O12 | 1s | 521.293 | 522.181 |
| O13 | 1s | 517.192 | 517.950 |
| O14 | 1s | 517.150 | 517.909 |
| O15 | 1s | 517.148 | 517.907 |
| O16 | 1s | 517.145 | 517.900 |
| O17 | 1s | 517.154 | 517.908 |
| O18 | 1s | 517.146 | 517.901 |
| O19 | 1s | 517.145 | 517.896 |
| O20 | 1s | 521.293 | 522.178 |
| O21 | 1s | 517.190 | 517.947 |
| O22 | 1s | 521.293 | 522.178 |
| O23 | 1s | 517.198 | 517.957 |
| O24 | 1s | 517.148 | 517.901 |
| O25 | 1s | 517.163 | 517.917 |
| O26 | 1s | 517.145 | 517.894 |
| O27 | 1s | 517.146 | 517.901 |
| O28 | 1s | 517.151 | 517.907 |
| O29 | 1s | 517.145 | 517.896 |
| O30 | 1s | 521.293 | 522.181 |
| O31 | 1s | 517.194 | 517.954 |
| O32 | 1s | 521.294 | 522.182 |
| O33 | 1s | 517.196 | 517.953 |
| O34 | 1s | 517.144 | 517.903 |
| O35 | 1s | 517.148 | 517.907 |
| O36 | 1s | 517.147 | 517.901 |
| O37 | 1s | 517.140 | 517.897 |
| O38 | 1s | 517.154 | 517.907 |
| O39 | 1s | 517.144 | 517.896 |
| O40 | 1s | 521.293 | 522.177 |
| Al1 | 2p | 68.741 | 70.282 |
| Al2 | 2p | 68.738 | 70.278 |
| Al3 | 2p | 68.740 | 70.282 |
| Al4 | 2p | 68.746 | 70.290 |
| Al5 | 2p | 68.742 | 70.283 |
| Al6 | 2p | 68.748 | 70.287 |
| Al7 | 2p | 68.743 | 70.286 |
| Al8 | 2p | 68.739 | 70.282 |
| As1 | 3d | 43.151 | 45.487 |
| As2 | 3d | 43.148 | 45.483 |
| As3 | 3d | 43.148 | 45.486 |
| As4 | 3d | 43.149 | 45.488 |
| As5 | 3d | 43.149 | 45.485 |
| As6 | 3d | 43.152 | 45.488 |
| As7 | 3d | 43.147 | 45.484 |
| As8 | 3d | 43.148 | 45.487 |
| Xe1 | 3d | 666.335 | 673.230 |
| Xe2 | 3d | 666.315 | 673.221 |
| Xe3 | 3d | 666.324 | 673.229 |
| Xe4 | 3d | 666.335 | 673.229 |
| Xe5 | 3d | 666.320 | 673.227 |
| Xe6 | 3d | 666.309 | 673.214 |
| Xe7 | 3d | 666.289 | 673.219 |
| Xe8 | 3d | 666.288 | 673.218 |

Its holes are made in a supercell of 128 atoms, in which a hole's images lie at least 11.1 Å away. The electron leaves the cell, whose charge a uniform background cancels.

The charge's images are screened by the electrons' permittivity, which r²SCAN gives, for independent particles and at zero frequency, as:

```
  frequency dependent      REAL DIELECTRIC FUNCTION (independent particle, no local field effects) density-density
     E(ev)        X           Y           Z
  ------------------------------------------------
    0.000000    2.378472    2.377711    2.534507
```

Only the diagonal is shown and used.

With it, Ewald's sum for a point charge in this supercell gives 0.414 eV, which the images have taken off the hole's energy and is added back.

A hole in O7's 1s shell, on a 2×2×1 mesh, with a net moment of 16 μB before it. The net moment is held, since making a hole flips no spin. The settings with the hole are below, and then the last cycles without it and with it.

```
ENCUT = 450
LREAL = Auto
NBANDS = 396
ISMEAR = 0
SIGMA = 0.03
ISPIN = 2
METAGGA = R2SCAN
ICORELEVEL = 2
CLNT = 1
CLN = 1
CLL = 0
CLZ = 1
NELECT = 736.0
NUPDOWN = 16

       N       E                     dE             d eps       ncg     rms          rms(c)
DAV:  16    -0.140823865645E+04    0.10033E-03   -0.18040E-03  7200   0.940E-02    0.608E-02
DAV:  17    -0.140823869330E+04   -0.36849E-04   -0.37361E-04  4350   0.339E-02
   1 F= -.14082387E+04 E0= -.14082387E+04  d E =-.857629E-14  mag=    16.0000
the core state eigenenergies are
   1-  1s   -519.2704

       N       E                     dE             d eps       ncg     rms          rms(c)
DAV:  15    -0.153304730431E+04    0.19523E-03   -0.63456E-04  6570   0.700E-02    0.469E-02
DAV:  16    -0.153304722004E+04    0.84270E-04   -0.68790E-04  6810   0.600E-02
   1 F= -.15330472E+04 E0= -.15330472E+04  d E =-.130992E-17  mag=    16.0000
```

VASP's list of core levels for the supercell without the hole has it at -519.2704 eV. So the hole adds (-1533.047) − (-1408.239) + (-519.270) + 0.414 = -643.665 eV to the level's depth.

A hole in O32's 1s shell, on a 2×2×1 mesh, with a net moment of 16 μB before it. The atom's own moment goes from 0.58 to 0.15 μB. The net moment is held, since making a hole flips no spin. The hole pulls an empty level down to the valence top or below it, and the gap, which is negative if an empty level of one spin lies under a filled one of the other, goes from 2.22 to 1.41 eV. Electrons flow into that level, and the charge may spread. The settings with the hole are below, and then the last cycles without it and with it.

```
ENCUT = 450
LREAL = Auto
NBANDS = 396
ISMEAR = 0
SIGMA = 0.1
ISPIN = 2
METAGGA = R2SCAN
ICORELEVEL = 2
CLNT = 1
CLN = 1
CLL = 0
CLZ = 1
NELECT = 736.0
NUPDOWN = 16

       N       E                     dE             d eps       ncg     rms          rms(c)
DAV:  16    -0.140830612271E+04    0.93705E-04   -0.17353E-03  7350   0.840E-02    0.630E-02
DAV:  17    -0.140830617213E+04   -0.49416E-04   -0.31681E-04  4365   0.323E-02
   1 F= -.14083062E+04 E0= -.14083062E+04  d E =-.180940E-14  mag=    16.0000
the core state eigenenergies are
   1-  1s   -523.4415

       N       E                     dE             d eps       ncg     rms          rms(c)
DAV:   4    -0.153113823419E+04    0.20933E-04   -0.13999E-04  4080   0.160E-02    0.397E-02
DAV:   5    -0.153113821340E+04    0.20787E-04   -0.25860E-05  3690   0.998E-03
   1 F= -.15311382E+04 E0= -.15310720E+04  d E =-.132451E+00  mag=    16.0000
```

VASP's list of core levels for the supercell without the hole has it at -523.4415 eV. So the hole adds (-1531.072) − (-1408.306) + (-523.442) + 0.414 = -645.793 eV to the level's depth.

A hole in Al1's 2p shell, on a 2×2×1 mesh, with a net moment of 16 μB before it. The net moment is held, since making a hole flips no spin. The settings with the hole are below, and then the last cycles without it and with it.

```
ENCUT = 450
LREAL = Auto
NBANDS = 396
ISMEAR = 0
SIGMA = 0.03
ISPIN = 2
METAGGA = R2SCAN
ICORELEVEL = 2
CLNT = 2
CLN = 2
CLL = 1
CLZ = 1
NELECT = 736.0
NUPDOWN = 16

       N       E                     dE             d eps       ncg     rms          rms(c)
DAV:  16    -0.140821624077E+04    0.17014E-03   -0.18849E-03  6728   0.903E-02    0.696E-02
DAV:  17    -0.140821628525E+04   -0.44484E-04   -0.35553E-04  4064   0.319E-02
   1 F= -.14082163E+04 E0= -.14082163E+04  d E =-.444717E-27  mag=    16.0000
the core state eigenenergies are
  81-  1s  -1530.0880  2s   -109.7641  2p    -70.7223

       N       E                     dE             d eps       ncg     rms          rms(c)
DAV:  15    -0.140853410371E+04   -0.12529E-03   -0.17432E-03  6464   0.674E-02    0.894E-02
DAV:  16    -0.140853410984E+04   -0.61205E-05   -0.46634E-05  3568   0.107E-02
   1 F= -.14085341E+04 E0= -.14085341E+04  d E =-.513071E-27  mag=    16.0000
```

VASP's list of core levels for the supercell without the hole has it at -70.7223 eV. So the hole adds (-1408.534) − (-1408.216) + (-70.722) + 0.414 = -70.626 eV to the level's depth.

A hole in As3's 3d shell, on a 2×2×1 mesh, with a net moment of 16 μB before it. The net moment is held, since making a hole flips no spin. The settings with the hole are below, and then the last cycles without it and with it.

```
ENCUT = 450
LREAL = Auto
NBANDS = 396
ISMEAR = 0
SIGMA = 0.03
ISPIN = 2
METAGGA = R2SCAN
ICORELEVEL = 2
CLNT = 3
CLN = 3
CLL = 2
CLZ = 1
NELECT = 736.0
NUPDOWN = 16

       N       E                     dE             d eps       ncg     rms          rms(c)
DAV:  16    -0.140826093134E+04    0.15325E-03   -0.19137E-03  6672   0.886E-02    0.743E-02
DAV:  17    -0.140826095784E+04   -0.26506E-04   -0.37188E-04  3968   0.338E-02
   1 F= -.14082610E+04 E0= -.14082610E+04  d E =-.322987E-26  mag=    16.0000
the core state eigenenergies are
  97-  1s -11786.6960  2s  -1507.1176  2p  -1325.4200  3s   -197.5942  3p   -140.1917
       3d    -45.1533

       N       E                     dE             d eps       ncg     rms          rms(c)
DAV:  15    -0.143229816877E+04   -0.90489E-05   -0.10356E-02  6672   0.136E-01    0.977E-02
DAV:  16    -0.143229827682E+04   -0.10805E-03   -0.82219E-04  5352   0.708E-02
   1 F= -.14322983E+04 E0= -.14322983E+04  d E =-.216751E-25  mag=    16.0000
```

VASP's list of core levels for the supercell without the hole has it at -45.1533 eV. So the hole adds (-1432.298) − (-1408.261) + (-45.153) + 0.414 = -68.776 eV to the level's depth.

A hole in Xe2's 3d shell, on a 2×2×1 mesh, with a net moment of 16 μB before it. The net moment is held, since making a hole flips no spin. The settings with the hole are below, and then the last cycles without it and with it.

```
ENCUT = 450
LREAL = Auto
NBANDS = 396
ISMEAR = 0
SIGMA = 0.03
ISPIN = 2
METAGGA = R2SCAN
ICORELEVEL = 2
CLNT = 4
CLN = 3
CLL = 2
CLZ = 1
NELECT = 736.0
NUPDOWN = 16

       N       E                     dE             d eps       ncg     rms          rms(c)
DAV:  16    -0.140823056533E+04    0.15768E-03   -0.18435E-03  6560   0.899E-02    0.633E-02
DAV:  17    -0.140823061962E+04   -0.54292E-04   -0.35174E-04  3992   0.317E-02
   1 F= -.14082306E+04 E0= -.14082306E+04  d E =-.702655E-27  mag=    16.0000
the core state eigenenergies are
 113-  1s -34488.8188  2s  -5390.7861  2p  -4843.1312  3s  -1110.0476  3p   -931.9958
       3d   -668.2439  4s   -200.9926  4p   -144.0286  4d    -60.3859

       N       E                     dE             d eps       ncg     rms          rms(c)
DAV:  18    -0.140512376907E+04    0.17033E-03   -0.99946E-04  6048   0.690E-02    0.141E-01
DAV:  19    -0.140512375366E+04    0.15406E-04   -0.36963E-04  4720   0.376E-02
   1 F= -.14051238E+04 E0= -.14051238E+04  d E =-.681505E-11  mag=    16.0000
```

VASP's list of core levels for the supercell without the hole has it at -668.2439 eV. So the hole adds (-1405.124) − (-1408.231) + (-668.244) + 0.414 = -664.723 eV to the level's depth.

A hole in Xe8's 3d shell, on a 2×2×1 mesh, with a net moment of 16 μB before it. The net moment is held, since making a hole flips no spin. The settings with the hole are below, and then the last cycles without it and with it.

```
ENCUT = 450
LREAL = Auto
NBANDS = 396
ISMEAR = 0
SIGMA = 0.03
ISPIN = 2
METAGGA = R2SCAN
ICORELEVEL = 2
CLNT = 4
CLN = 3
CLL = 2
CLZ = 1
NELECT = 736.0
NUPDOWN = 16

       N       E                     dE             d eps       ncg     rms          rms(c)
DAV:  16    -0.140823056532E+04    0.15768E-03   -0.18435E-03  6560   0.899E-02    0.633E-02
DAV:  17    -0.140823061962E+04   -0.54291E-04   -0.35174E-04  3992   0.317E-02
   1 F= -.14082306E+04 E0= -.14082306E+04  d E =-.702655E-27  mag=    16.0000
the core state eigenenergies are
 113-  1s -34488.8203  2s  -5390.7884  2p  -4843.1334  3s  -1110.0510  3p   -931.9992
       3d   -668.2472  4s   -200.9981  4p   -144.0343  4d    -60.3922

       N       E                     dE             d eps       ncg     rms          rms(c)
DAV:  13    -0.140522762692E+04   -0.37962E-03   -0.11924E-02  6896   0.212E-01    0.144E-01
DAV:  14    -0.140522759301E+04    0.33909E-04   -0.98253E-04  5992   0.546E-02
   1 F= -.14052276E+04 E0= -.14052276E+04  d E =-.667731E-22  mag=    16.0000
```

VASP's list of core levels for the supercell without the hole has it at -668.2472 eV. So the hole adds (-1405.228) − (-1408.231) + (-668.247) + 0.414 = -664.830 eV to the level's depth.

| Site | Depth (eV) | Hole taken from | What it adds (eV) | Sum (eV) |
| --- | --- | --- | --- | --- |
| O1 | 517.199 | O7 | -643.665 | -126.466 |
| O2 | 521.292 | O32 | -645.793 | -124.501 |
| O3 | 517.191 | O7 | -643.665 | -126.474 |
| O4 | 517.150 | O7 | -643.665 | -126.515 |
| O5 | 517.143 | O7 | -643.665 | -126.522 |
| O6 | 517.145 | O7 | -643.665 | -126.519 |
| O7 | 517.151 | O7 | -643.665 | -126.514 |
| O8 | 517.147 | O7 | -643.665 | -126.518 |
| O9 | 517.149 | O7 | -643.665 | -126.516 |
| O10 | 521.294 | O32 | -645.793 | -124.499 |
| O11 | 517.193 | O7 | -643.665 | -126.472 |
| O12 | 521.293 | O32 | -645.793 | -124.500 |
| O13 | 517.192 | O7 | -643.665 | -126.472 |
| O14 | 517.150 | O7 | -643.665 | -126.514 |
| O15 | 517.148 | O7 | -643.665 | -126.517 |
| O16 | 517.145 | O7 | -643.665 | -126.519 |
| O17 | 517.154 | O7 | -643.665 | -126.511 |
| O18 | 517.146 | O7 | -643.665 | -126.518 |
| O19 | 517.145 | O7 | -643.665 | -126.520 |
| O20 | 521.293 | O32 | -645.793 | -124.500 |
| O21 | 517.190 | O7 | -643.665 | -126.475 |
| O22 | 521.293 | O32 | -645.793 | -124.500 |
| O23 | 517.198 | O7 | -643.665 | -126.467 |
| O24 | 517.148 | O7 | -643.665 | -126.516 |
| O25 | 517.163 | O7 | -643.665 | -126.501 |
| O26 | 517.145 | O7 | -643.665 | -126.519 |
| O27 | 517.146 | O7 | -643.665 | -126.519 |
| O28 | 517.151 | O7 | -643.665 | -126.514 |
| O29 | 517.145 | O7 | -643.665 | -126.520 |
| O30 | 521.293 | O32 | -645.793 | -124.500 |
| O31 | 517.194 | O7 | -643.665 | -126.471 |
| O32 | 521.294 | O32 | -645.793 | -124.499 |
| O33 | 517.196 | O7 | -643.665 | -126.469 |
| O34 | 517.144 | O7 | -643.665 | -126.521 |
| O35 | 517.148 | O7 | -643.665 | -126.517 |
| O36 | 517.147 | O7 | -643.665 | -126.518 |
| O37 | 517.140 | O7 | -643.665 | -126.525 |
| O38 | 517.154 | O7 | -643.665 | -126.511 |
| O39 | 517.144 | O7 | -643.665 | -126.521 |
| O40 | 521.293 | O32 | -645.793 | -124.500 |
| Al1 | 68.741 | Al1 | -70.626 | -1.884 |
| Al2 | 68.738 | Al1 | -70.626 | -1.888 |
| Al3 | 68.740 | Al1 | -70.626 | -1.885 |
| Al4 | 68.746 | Al1 | -70.626 | -1.879 |
| Al5 | 68.742 | Al1 | -70.626 | -1.883 |
| Al6 | 68.748 | Al1 | -70.626 | -1.878 |
| Al7 | 68.743 | Al1 | -70.626 | -1.882 |
| Al8 | 68.739 | Al1 | -70.626 | -1.887 |
| As1 | 43.151 | As3 | -68.776 | -25.626 |
| As2 | 43.148 | As3 | -68.776 | -25.629 |
| As3 | 43.148 | As3 | -68.776 | -25.628 |
| As4 | 43.149 | As3 | -68.776 | -25.627 |
| As5 | 43.149 | As3 | -68.776 | -25.628 |
| As6 | 43.152 | As3 | -68.776 | -25.624 |
| As7 | 43.147 | As3 | -68.776 | -25.629 |
| As8 | 43.148 | As3 | -68.776 | -25.628 |
| Xe1 | 666.335 | Xe2 | -664.723 | 1.612 |
| Xe2 | 666.315 | Xe2 | -664.723 | 1.592 |
| Xe3 | 666.324 | Xe2 | -664.723 | 1.601 |
| Xe4 | 666.335 | Xe2 | -664.723 | 1.612 |
| Xe5 | 666.320 | Xe2 | -664.723 | 1.597 |
| Xe6 | 666.309 | Xe2 | -664.723 | 1.587 |
| Xe7 | 666.289 | Xe8 | -664.830 | 1.459 |
| Xe8 | 666.288 | Xe8 | -664.830 | 1.458 |

### AlAsO4, a competing phase

Within 0.02 Å its space group is P3221, and its cell of 18 atoms has these vectors in Å, which fix x, y and z: a₁ = (4.9672, 0.0000, 0.0000); a₂ = (-2.4836, 4.3017, 0.0000); a₃ = (0.0000, 0.0000, 11.1947). Each atom's number in VASP's tables for this cell (a supercell has its own), its site and its fractional coordinates are:

(This output is printed above, under “Field gradients and hyperfine fields at the nuclei of AlAsXeO5, polymorph S16”.)

(This table is printed above, under “Field gradients and hyperfine fields at the nuclei of AlAsXeO5, polymorph S16”.)

The ground state in r²SCAN, on a 6×6×2 mesh, where the highest filled level is at 0.3997 and the lowest empty one at 5.4443 eV. Its core levels, by atom, are:

```
       N       E                     dE             d eps       ncg     rms          rms(c)
DAV:   8    -0.175669762546E+03    0.60610E-06   -0.61737E-07  1344   0.751E-03
   1 F= -.17566976E+03 E0= -.17566976E+03  d E =-.369539E-21

the core state eigenenergies are
   1-  1s   -516.0649
   2-  1s   -516.0649
   3-  1s   -516.0649
   4-  1s   -516.0649
   5-  1s   -516.0649
   6-  1s   -516.0649
   7-  1s   -516.0474
   8-  1s   -516.0474
   9-  1s   -516.0474
  10-  1s   -516.0474
  11-  1s   -516.0474
  12-  1s   -516.0474
  13-  1s  -1526.8226  2s   -106.5360  2p    -67.4926
  14-  1s  -1526.8226  2s   -106.5360  2p    -67.4925
  15-  1s  -1526.8226  2s   -106.5360  2p    -67.4925
  16-  1s -11783.5282  2s  -1503.9559  2p  -1322.2590  3s   -194.3955  3p   -136.9923
       3d    -41.9540
  17-  1s -11783.5283  2s  -1503.9559  2p  -1322.2590  3s   -194.3955  3p   -136.9924
       3d    -41.9540
  18-  1s -11783.5282  2s  -1503.9559  2p  -1322.2590  3s   -194.3955  3p   -136.9924
       3d    -41.9540
```

The ground state in LAK, on a 6×6×2 mesh, where the highest filled level is at 0.4601 and the lowest empty one at 5.5994 eV. Its core levels, by atom, are:

```
       N       E                     dE             d eps       ncg     rms          rms(c)
DAV:   8    -0.662303727708E+02    0.56960E-06   -0.30300E-06  1592   0.128E-02
   1 F= -.66230373E+02 E0= -.66230373E+02  d E =-.730193E-18

the core state eigenenergies are
   1-  1s   -516.7085
   2-  1s   -516.7085
   3-  1s   -516.7085
   4-  1s   -516.7085
   5-  1s   -516.7085
   6-  1s   -516.7085
   7-  1s   -516.6942
   8-  1s   -516.6942
   9-  1s   -516.6942
  10-  1s   -516.6942
  11-  1s   -516.6942
  12-  1s   -516.6942
  13-  1s  -1529.1013  2s   -108.3665  2p    -68.9242
  14-  1s  -1529.1013  2s   -108.3665  2p    -68.9242
  15-  1s  -1529.1013  2s   -108.3666  2p    -68.9242
  16-  1s -11797.3225  2s  -1510.9683  2p  -1330.0694  3s   -197.8062  3p   -140.0779
       3d    -44.1834
  17-  1s -11797.3225  2s  -1510.9683  2p  -1330.0694  3s   -197.8062  3p   -140.0779
       3d    -44.1834
  18-  1s -11797.3225  2s  -1510.9683  2p  -1330.0694  3s   -197.8062  3p   -140.0778
       3d    -44.1834
```

A level's depth is the highest filled level less its own energy:

| Site | Shell | Depth in r²SCAN (eV) | Depth in LAK (eV) |
| --- | --- | --- | --- |
| O1 | 1s | 516.465 | 517.169 |
| O2 | 1s | 516.447 | 517.154 |
| Al1 | 2p | 67.892 | 69.384 |
| As1 | 3d | 42.354 | 44.643 |

Its holes are made in a supercell of 54 atoms, in which a hole's images lie at least 8.6 Å away. The electron leaves the cell, whose charge a uniform background cancels.

The charge's images are screened by the electrons' permittivity, which r²SCAN gives, for independent particles and at zero frequency, as:

```
  frequency dependent      REAL DIELECTRIC FUNCTION (independent particle, no local field effects) density-density
     E(ev)        X           Y           Z
  ------------------------------------------------
    0.000000    2.706703    2.706703    2.742902
```

Only the diagonal is shown and used.

With it, Ewald's sum for a point charge in this supercell gives 0.814 eV, which the images have taken off the hole's energy and is added back.

A hole in O2's 1s shell, on a 3×3×2 mesh. The settings with the hole are below, and then the last cycles without it and with it.

```
ENCUT = 450
LREAL = Auto
NBANDS = 153
ISMEAR = 0
SIGMA = 0.03
METAGGA = R2SCAN
ICORELEVEL = 2
CLNT = 1
CLN = 1
CLL = 0
CLZ = 1
NELECT = 288.0

       N       E                     dE             d eps       ncg     rms          rms(c)
DAV:   8    -0.525963527329E+03    0.64698E-04   -0.26801E-05  1720   0.223E-02    0.280E-02
DAV:   9    -0.525963527826E+03   -0.49643E-06   -0.91065E-06  1624   0.165E-02
   1 F= -.52596353E+03 E0= -.52596353E+03  d E =-.189787E-17
the core state eigenenergies are
   1-  1s   -516.4831

       N       E                     dE             d eps       ncg     rms          rms(c)
DAV:  14    -0.654167528780E+03    0.18888E-03   -0.67850E-04  3288   0.131E-01    0.551E-02
DAV:  15    -0.654167544106E+03   -0.15326E-04   -0.34878E-04  3144   0.878E-02
   1 F= -.65416754E+03 E0= -.65416754E+03  d E =-.482379E-24
```

VASP's list of core levels for the supercell without the hole has it at -516.4831 eV. So the hole adds (-654.168) − (-525.964) + (-516.483) + 0.814 = -643.873 eV to the level's depth.

A hole in Al1's 2p shell, on a 3×3×2 mesh. The settings with the hole are below, and then the last cycles without it and with it.

```
ENCUT = 450
LREAL = Auto
NBANDS = 153
ISMEAR = 0
SIGMA = 0.03
METAGGA = R2SCAN
ICORELEVEL = 2
CLNT = 2
CLN = 2
CLL = 1
CLZ = 1
NELECT = 288.0

       N       E                     dE             d eps       ncg     rms          rms(c)
DAV:   6    -0.525942934931E+03    0.15623E-03   -0.60464E-04  3184   0.643E-02    0.390E-02
DAV:   7    -0.525942951706E+03   -0.16775E-04   -0.11303E-04  1792   0.301E-02
   1 F= -.52594295E+03 E0= -.52594295E+03  d E =-.899597E-17
the core state eigenenergies are
  37-  1s  -1527.1702  2s   -106.8844  2p    -67.8409

       N       E                     dE             d eps       ncg     rms          rms(c)
DAV:  18    -0.529733425275E+03    0.61178E-04   -0.30112E-04  2920   0.608E-02    0.319E-02
DAV:  19    -0.529733452756E+03   -0.27481E-04   -0.11221E-04  2176   0.321E-02
   1 F= -.52973345E+03 E0= -.52973345E+03  d E =-.256201E-11
```

VASP's list of core levels for the supercell without the hole has it at -67.8409 eV. So the hole adds (-529.733) − (-525.943) + (-67.841) + 0.814 = -70.817 eV to the level's depth.

A hole in As1's 3d shell, on a 3×3×2 mesh. The settings with the hole are below, and then the last cycles without it and with it.

```
ENCUT = 450
LREAL = Auto
NBANDS = 153
ISMEAR = 0
SIGMA = 0.03
METAGGA = R2SCAN
ICORELEVEL = 2
CLNT = 3
CLN = 3
CLL = 2
CLZ = 1
NELECT = 288.0

       N       E                     dE             d eps       ncg     rms          rms(c)
DAV:   6    -0.525984749676E+03    0.98468E-04   -0.60495E-04  3160   0.647E-02    0.280E-02
DAV:   7    -0.525984746914E+03    0.27615E-05   -0.10230E-04  1688   0.277E-02
   1 F= -.52598475E+03 E0= -.52598475E+03  d E =-.636758E-17
the core state eigenenergies are
  46-  1s -11783.8540  2s  -1504.2848  2p  -1322.5875  3s   -194.7325  3p   -137.3297
       3d    -42.2925

       N       E                     dE             d eps       ncg     rms          rms(c)
DAV:  13    -0.553434747480E+03    0.23531E-04   -0.94499E-04  3736   0.129E-01    0.289E-02
DAV:  14    -0.553434750381E+03   -0.29008E-05   -0.20077E-04  2648   0.448E-02
   1 F= -.55343475E+03 E0= -.55343475E+03  d E =-.271054E-22
```

VASP's list of core levels for the supercell without the hole has it at -42.2925 eV. So the hole adds (-553.435) − (-525.985) + (-42.292) + 0.814 = -68.928 eV to the level's depth.

| Site | Depth (eV) | Hole taken from | What it adds (eV) | Sum (eV) |
| --- | --- | --- | --- | --- |
| O1 | 516.465 | O2 | -643.873 | -127.408 |
| O2 | 516.447 | O2 | -643.873 | -127.426 |
| Al1 | 67.892 | Al1 | -70.817 | -2.925 |
| As1 | 42.354 | As1 | -68.928 | -26.575 |

### Xe, a competing phase

Within 0.02 Å its space group is Fm-3m, and its cell of 1 atom has these vectors in Å, which fix x, y and z: a₁ = (0.0000, 3.0654, 3.0654); a₂ = (3.0654, 0.0000, 3.0654); a₃ = (3.0654, 3.0654, 0.0000). Each atom's number in VASP's tables for this cell (a supercell has its own), its site and its fractional coordinates are:

```
  1 Xe1   0.50000 0.50000 0.50000
```

| Site | Atoms in the cell | Neighbours (within 1.2 times either atom's nearest, as they are or scaled by covalent radii, with no atom but hydrogen between; a cation among anions lists only those) |
| --- | --- | --- |
| Xe1 | 1 | 12 Xe at 4.34 Å |

The ground state in r²SCAN, on a 7×7×7 mesh, where the highest filled level is at -4.0806 and the lowest empty one at 2.8734 eV. Its core levels, by atom, are:

```
       N       E                     dE             d eps       ncg     rms          rms(c)
DAV:   6    -0.238501550707E+02    0.96689E-07   -0.19947E-08  1120   0.801E-04
   1 F= -.23850155E+02 E0= -.23850155E+02  d E =-.882743E-11

the core state eigenenergies are
   1-  1s -34491.2546  2s  -5393.2214  2p  -4845.5665  3s  -1112.4823  3p   -934.4305
       3d   -670.6787  4s   -203.4267  4p   -146.4625  4d    -62.8196
```

The ground state in LAK, on a 7×7×7 mesh, where the highest filled level is at -4.0243 and the lowest empty one at 2.6195 eV. Its core levels, by atom, are:

```
       N       E                     dE             d eps       ncg     rms          rms(c)
DAV:   8     0.361157079204E+02   -0.15652E-07   -0.16933E-08   816   0.635E-04
   1 F= 0.36115708E+02 E0= 0.36115708E+02  d E =-.785467E-19

the core state eigenenergies are
   1-  1s -34516.3936  2s  -5407.6841  2p  -4861.1651  3s  -1118.3602  3p   -940.4906
       3d   -677.5283  4s   -206.4971  4p   -149.4206  4d    -65.2849
```

A level's depth is the highest filled level less its own energy:

| Site | Shell | Depth in r²SCAN (eV) | Depth in LAK (eV) |
| --- | --- | --- | --- |
| Xe1 | 3d | 666.598 | 673.504 |

Its holes are made in a supercell of 27 atoms, in which a hole's images lie at least 13.0 Å away. The electron leaves the cell, whose charge a uniform background cancels.

The charge's images are screened by the electrons' permittivity, which r²SCAN gives, for independent particles and at zero frequency, as:

```
  frequency dependent      REAL DIELECTRIC FUNCTION (independent particle, no local field effects) density-density
     E(ev)        X           Y           Z          XY          YZ          ZX
  --------------------------------------------------------------------------------------------------------------
    0.000000    2.459175    2.459175    2.459175    0.000000    0.000000   -0.000000
```

With it, Ewald's sum for a point charge in this supercell gives 0.730 eV, which the images have taken off the hole's energy and is added back.

A hole in Xe1's 3d shell, on a 2×2×2 mesh. The settings with the hole are below, and then the last cycles without it and with it.

```
ENCUT = 450
LREAL = Auto
NBANDS = 116
ISMEAR = 0
SIGMA = 0.03
METAGGA = R2SCAN
ICORELEVEL = 2
CLNT = 1
CLN = 3
CLL = 2
CLZ = 1
NELECT = 216.0

       N       E                     dE             d eps       ncg     rms          rms(c)
DAV:   5    -0.643950543131E+03   -0.11766E-03   -0.56631E-05   616   0.289E-02    0.189E-02
DAV:   6    -0.643950547909E+03   -0.47780E-05   -0.11413E-05   608   0.922E-03
   1 F= -.64395055E+03 E0= -.64395055E+03  d E =-.349603E-14
the core state eigenenergies are
   1-  1s -34491.2525  2s  -5393.2194  2p  -4845.5645  3s  -1112.4805  3p   -934.4288
       3d   -670.6769  4s   -203.4252  4p   -146.4611  4d    -62.8184

       N       E                     dE             d eps       ncg     rms          rms(c)
DAV:  13    -0.638895031303E+03   -0.16755E-03   -0.64667E-04  1000   0.715E-02    0.430E-02
DAV:  14    -0.638895005376E+03    0.25927E-04   -0.77862E-05   632   0.223E-02
   1 F= -.63889501E+03 E0= -.63889501E+03  d E =-.275558E-23
```

VASP's list of core levels for the supercell without the hole has it at -670.6769 eV. So the hole adds (-638.895) − (-643.951) + (-670.677) + 0.730 = -664.892 eV to the level's depth.

| Site | Depth (eV) | Hole taken from | What it adds (eV) | Sum (eV) |
| --- | --- | --- | --- | --- |
| Xe1 | 666.598 | Xe1 | -664.892 | 1.707 |

### O2, a competing phase

Within 0.02 Å its space group is P-1, and its cell of 4 atoms has these vectors in Å, which fix x, y and z: a₁ = (3.2505, -0.1197, 0.0290); a₂ = (1.4671, 3.6966, 0.1321); a₃ = (0.0266, 1.5210, 5.4600). Each atom's number in VASP's tables for this cell (a supercell has its own), its site and its fractional coordinates are:

```
  1 O1    0.12196 0.84313 0.00965
  2 O1    0.87804 0.15687 0.99035
  3 O1    0.37761 0.15608 0.49206
  4 O1    0.62239 0.84392 0.50794
```

| Site | Atoms in the cell | Neighbours (within 1.2 times either atom's nearest, as they are or scaled by covalent radii, with no atom but hydrogen between; a cation among anions lists only those) |
| --- | --- | --- |
| O1 | 4 | 1 O at 1.21 Å |

The ground state in r²SCAN, on a 8×7×4 mesh, where the highest filled level is at -2.0966 and the lowest empty one at 0.1482 eV. Its core levels, by atom, are:

```
       N       E                     dE             d eps       ncg     rms          rms(c)
DAV:  20    -0.241364060349E+02    0.20024E-06   -0.21686E-08  6033   0.264E-03
   1 F= -.24136406E+02 E0= -.24136406E+02  d E =-.206888E-36  mag=     4.0000

the core state eigenenergies are
   1-  1s   -522.8215
   2-  1s   -522.8215
   3-  1s   -522.8213
   4-  1s   -522.8213
```

The ground state in LAK, on a 8×7×4 mesh, where the highest filled level is at -2.1744 and the lowest empty one at 0.1525 eV. Its core levels, by atom, are:

```
       N       E                     dE             d eps       ncg     rms          rms(c)
DAV:  20    -0.192872199458E+02   -0.39741E-07   -0.38827E-08  6278   0.332E-03
   1 F= -.19287220E+02 E0= -.19287220E+02  d E =-.133713E-33  mag=     4.0000

the core state eigenenergies are
   1-  1s   -523.6376
   2-  1s   -523.6376
   3-  1s   -523.6378
   4-  1s   -523.6378
```

A level's depth is the highest filled level less its own energy:

| Site | Shell | Depth in r²SCAN (eV) | Depth in LAK (eV) |
| --- | --- | --- | --- |
| O1 | 1s | 520.725 | 521.463 |

Its holes are made in a supercell of 32 atoms, in which a hole's images lie at least 8.4 Å away. The electron leaves the cell, whose charge a uniform background cancels.

The charge's images are screened by the electrons' permittivity, which r²SCAN gives, for independent particles and at zero frequency, as:

```
  frequency dependent      REAL DIELECTRIC FUNCTION (independent particle, no local field effects) density-density
     E(ev)        X           Y           Z          XY          YZ          ZX
  --------------------------------------------------------------------------------------------------------------
    0.000000    1.673606    2.649239    1.581380   -0.313587   -0.055594    0.012736
```

With it, Ewald's sum for a point charge in this supercell gives 1.308 eV, which the images have taken off the hole's energy and is added back.

A hole in O1's 1s shell, on a 3×3×2 mesh, with a net moment of 32 μB before it. The atom's own moment goes from 0.58 to 0.33 μB. The net moment is held, since making a hole flips no spin. The hole pulls an empty level down to the valence top or below it, and the gap, which is negative if an empty level of one spin lies under a filled one of the other, goes from 2.22 to -3.90 eV. Electrons flow into that level, and the charge may spread. The settings with the hole are below, and then the last cycles without it and with it.

```
ENCUT = 450
LREAL = Auto
NBANDS = 120
ISMEAR = 0
SIGMA = 0.1
ISPIN = 2
METAGGA = R2SCAN
ICORELEVEL = 2
CLNT = 1
CLN = 1
CLL = 0
CLZ = 1
NELECT = 192.0
NUPDOWN = 32

       N       E                     dE             d eps       ncg     rms          rms(c)
DAV:  16    -0.190206478672E+03    0.46252E-04   -0.53836E-05  3032   0.264E-02    0.105E-02
DAV:  17    -0.190206472739E+03    0.59325E-05   -0.59374E-06  2880   0.143E-02
   1 F= -.19020647E+03 E0= -.19020647E+03  d E =-.422246E-14  mag=    32.0000
the core state eigenenergies are
   1-  1s   -523.6498

       N       E                     dE             d eps       ncg     rms          rms(c)
DAV:  29    -0.310087819786E+03    0.41555E-04   -0.17235E-05  2960   0.148E-02    0.201E-02
DAV:  30    -0.310087843673E+03   -0.23888E-04   -0.16266E-05  2824   0.911E-03
   1 F= -.31008784E+03 E0= -.31007514E+03  d E =-.254035E-01  mag=    32.0000
```

VASP's list of core levels for the supercell without the hole has it at -523.6498 eV. So the hole adds (-310.075) − (-190.206) + (-523.650) + 1.308 = -642.210 eV to the level's depth.

| Site | Depth (eV) | Hole taken from | What it adds (eV) | Sum (eV) |
| --- | --- | --- | --- | --- |
| O1 | 520.725 | O1 | -642.210 | -121.485 |

### Shifts

The mean of O's sums in AlAsO4, weighted by atoms, is -127.417 eV. So O1's line lies at -126.466 − (-127.417) = +0.95 eV from it. The column without the hole is the same difference of the depths alone, and the error bar is how much that changes in LAK.

| Element | Reference | Mean of its sums (eV) |
| --- | --- | --- |
| O | AlAsO4 | -127.417 |
| Al | AlAsO4 | -2.925 |
| As | AlAsO4 | -26.575 |
| Xe | Xe | 1.707 |

| Line | Phase | Site | Atoms | Reference | Shift (eV) | That shell's level, without the hole (eV) | Own hole |
| --- | --- | --- | --- | --- | --- | --- | --- |
| O 1s | S16 | O1 | 1 | AlAsO4 | +0.95 ± 0.47 | +0.74 | no |
| O 1s | S16 | O2 | 1 | AlAsO4 | +2.92 ± 0.59 | +4.84 | no |
| O 1s | S16 | O3 | 1 | AlAsO4 | +0.94 ± 0.47 | +0.74 | no |
| O 1s | S16 | O4 | 1 | AlAsO4 | +0.90 ± 0.46 | +0.69 | no |
| O 1s | S16 | O5 | 1 | AlAsO4 | +0.90 ± 0.46 | +0.69 | no |
| O 1s | S16 | O6 | 1 | AlAsO4 | +0.90 ± 0.46 | +0.69 | no |
| O 1s | S16 | O7 | 1 | AlAsO4 | +0.90 ± 0.46 | +0.70 | yes |
| O 1s | S16 | O8 | 1 | AlAsO4 | +0.90 ± 0.46 | +0.69 | no |
| O 1s | S16 | O9 | 1 | AlAsO4 | +0.90 ± 0.46 | +0.69 | no |
| O 1s | S16 | O10 | 1 | AlAsO4 | +2.92 ± 0.60 | +4.84 | no |
| O 1s | S16 | O11 | 1 | AlAsO4 | +0.95 ± 0.47 | +0.74 | no |
| O 1s | S16 | O12 | 1 | AlAsO4 | +2.92 ± 0.60 | +4.84 | no |
| O 1s | S16 | O13 | 1 | AlAsO4 | +0.94 ± 0.47 | +0.74 | no |
| O 1s | S16 | O14 | 1 | AlAsO4 | +0.90 ± 0.47 | +0.69 | no |
| O 1s | S16 | O15 | 1 | AlAsO4 | +0.90 ± 0.47 | +0.69 | no |
| O 1s | S16 | O16 | 1 | AlAsO4 | +0.90 ± 0.46 | +0.69 | no |
| O 1s | S16 | O17 | 1 | AlAsO4 | +0.91 ± 0.46 | +0.70 | no |
| O 1s | S16 | O18 | 1 | AlAsO4 | +0.90 ± 0.46 | +0.69 | no |
| O 1s | S16 | O19 | 1 | AlAsO4 | +0.90 ± 0.46 | +0.69 | no |
| O 1s | S16 | O20 | 1 | AlAsO4 | +2.92 ± 0.59 | +4.84 | no |
| O 1s | S16 | O21 | 1 | AlAsO4 | +0.94 ± 0.47 | +0.73 | no |
| O 1s | S16 | O22 | 1 | AlAsO4 | +2.92 ± 0.59 | +4.84 | no |
| O 1s | S16 | O23 | 1 | AlAsO4 | +0.95 ± 0.47 | +0.74 | no |
| O 1s | S16 | O24 | 1 | AlAsO4 | +0.90 ± 0.46 | +0.69 | no |
| O 1s | S16 | O25 | 1 | AlAsO4 | +0.92 ± 0.46 | +0.71 | no |
| O 1s | S16 | O26 | 1 | AlAsO4 | +0.90 ± 0.46 | +0.69 | no |
| O 1s | S16 | O27 | 1 | AlAsO4 | +0.90 ± 0.46 | +0.69 | no |
| O 1s | S16 | O28 | 1 | AlAsO4 | +0.90 ± 0.46 | +0.70 | no |
| O 1s | S16 | O29 | 1 | AlAsO4 | +0.90 ± 0.46 | +0.69 | no |
| O 1s | S16 | O30 | 1 | AlAsO4 | +2.92 ± 0.60 | +4.84 | no |
| O 1s | S16 | O31 | 1 | AlAsO4 | +0.95 ± 0.47 | +0.74 | no |
| O 1s | S16 | O32 | 1 | AlAsO4 | +2.92 ± 0.60 | +4.84 | yes |
| O 1s | S16 | O33 | 1 | AlAsO4 | +0.95 ± 0.47 | +0.74 | no |
| O 1s | S16 | O34 | 1 | AlAsO4 | +0.90 ± 0.47 | +0.69 | no |
| O 1s | S16 | O35 | 1 | AlAsO4 | +0.90 ± 0.47 | +0.69 | no |
| O 1s | S16 | O36 | 1 | AlAsO4 | +0.90 ± 0.46 | +0.69 | no |
| O 1s | S16 | O37 | 1 | AlAsO4 | +0.89 ± 0.47 | +0.68 | no |
| O 1s | S16 | O38 | 1 | AlAsO4 | +0.91 ± 0.46 | +0.70 | no |
| O 1s | S16 | O39 | 1 | AlAsO4 | +0.90 ± 0.46 | +0.69 | no |
| O 1s | S16 | O40 | 1 | AlAsO4 | +2.92 ± 0.59 | +4.84 | no |
| O 1s | AlAsO4 | O1 | 6 | AlAsO4 | +0.01 ± <0.01 | +0.01 | no |
| O 1s | AlAsO4 | O2 | 6 | AlAsO4 | -0.01 ± <0.01 | -0.01 | yes |
| O 1s | O2 | O1 | 4 | AlAsO4 | +5.93 ± 1.34 | +4.27 | yes |
| Al 2p | S16 | Al1 | 1 | AlAsO4 | +1.04 ± 0.05 | +0.85 | yes |
| Al 2p | S16 | Al2 | 1 | AlAsO4 | +1.04 ± 0.05 | +0.85 | no |
| Al 2p | S16 | Al3 | 1 | AlAsO4 | +1.04 ± 0.05 | +0.85 | no |
| Al 2p | S16 | Al4 | 1 | AlAsO4 | +1.05 ± 0.05 | +0.85 | no |
| Al 2p | S16 | Al5 | 1 | AlAsO4 | +1.04 ± 0.05 | +0.85 | no |
| Al 2p | S16 | Al6 | 1 | AlAsO4 | +1.05 ± 0.05 | +0.86 | no |
| Al 2p | S16 | Al7 | 1 | AlAsO4 | +1.04 ± 0.05 | +0.85 | no |
| Al 2p | S16 | Al8 | 1 | AlAsO4 | +1.04 ± 0.05 | +0.85 | no |
| As 3d | S16 | As1 | 1 | AlAsO4 | +0.95 ± 0.05 | +0.80 | no |
| As 3d | S16 | As2 | 1 | AlAsO4 | +0.95 ± 0.05 | +0.79 | no |
| As 3d | S16 | As3 | 1 | AlAsO4 | +0.95 ± 0.05 | +0.79 | yes |
| As 3d | S16 | As4 | 1 | AlAsO4 | +0.95 ± 0.05 | +0.80 | no |
| As 3d | S16 | As5 | 1 | AlAsO4 | +0.95 ± 0.05 | +0.80 | no |
| As 3d | S16 | As6 | 1 | AlAsO4 | +0.95 ± 0.05 | +0.80 | no |
| As 3d | S16 | As7 | 1 | AlAsO4 | +0.95 ± 0.05 | +0.79 | no |
| As 3d | S16 | As8 | 1 | AlAsO4 | +0.95 ± 0.05 | +0.79 | no |
| Xe 3d | S16 | Xe1 | 1 | Xe | -0.09 ± 0.01 | -0.26 | no |
| Xe 3d | S16 | Xe2 | 1 | Xe | -0.11 ± <0.01 | -0.28 | yes |
| Xe 3d | S16 | Xe3 | 1 | Xe | -0.11 ± <0.01 | -0.27 | no |
| Xe 3d | S16 | Xe4 | 1 | Xe | -0.09 ± 0.01 | -0.26 | no |
| Xe 3d | S16 | Xe5 | 1 | Xe | -0.11 ± <0.01 | -0.28 | no |
| Xe 3d | S16 | Xe6 | 1 | Xe | -0.12 ± <0.01 | -0.29 | no |
| Xe 3d | S16 | Xe7 | 1 | Xe | -0.25 ± 0.02 | -0.31 | no |
| Xe 3d | S16 | Xe8 | 1 | Xe | -0.25 ± 0.02 | -0.31 | yes |

Where a hole closes the gap in one of two crystals that are compared, that crystal's correction for images is added to the ± of that line's shifts and spacings, and where it does in both, the difference between their corrections is.

The spacing of two elements' lines needs no valence top, and no correction for images while both holes stay compact, so its change from a competing phase is the surer mark. Its error bar is how much the same change, taken from the depths alone, differs in LAK.

| Lines | Phase | Competing phase | Difference of the mean sums (eV) | The same in the competing phase (eV) | Change (eV) |
| --- | --- | --- | --- | --- | --- |
| Al 2p − O 1s | S16 | AlAsO4 | 124.221 | 124.492 | -0.27 ± 0.44 |
| As 3d − O 1s | S16 | AlAsO4 | 100.477 | 100.842 | -0.37 ± 0.44 |
| As 3d − Al 2p | S16 | AlAsO4 | -23.744 | -23.650 | -0.09 ± <0.01 |

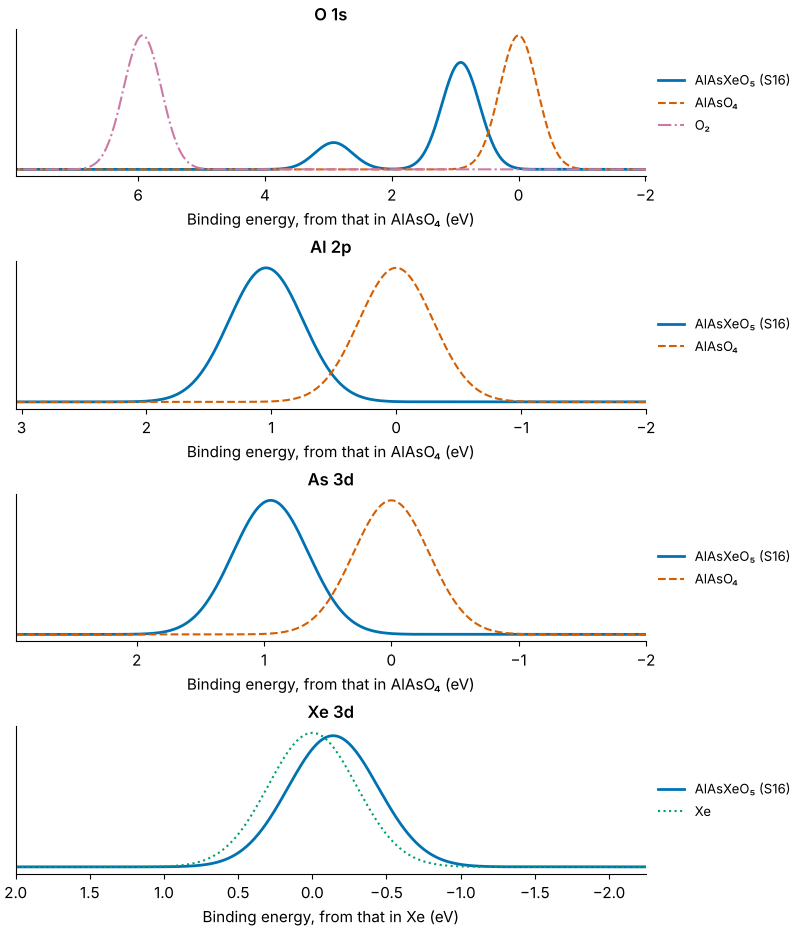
The core-level photoemission lines of AlAsXeO5 (S16) and of its competing phases, with a core hole, in r²SCAN. Each crystal's energies are counted from its own valence top, or Fermi level if it has no gap, so unless both are metals, an offset between two crystals' lines includes the difference between those zeros. Each panel's zero is the mean line of the phase that its axis names. Lines are drawn 0.7 eV wide, without spin–orbit partners or satellites.


Each is the whole time from the start to the converged result. Like runs can differ several times over from one machine to another.

```
```

Further known sources of error: a numerical error that none of the above covers.

## Valence photoemission of AlAsXeO5, polymorph S16

An X-ray ejects a valence electron from close to a nucleus, where its orbital is much as in the free atom. So the spectrum is the density of filled states, with each element's s, p, d and f parts weighted by that atomic shell's cross-section: I(E) = Σ (σ/s) × D(E), with s the share that is explained below. The weights fall at different rates as the photons harden, so two photon energies tell the orbitals apart.

The states are from r²SCAN, at a cutoff of 500 eV, on the structure that r²SCAN+rVV10 relaxed, and are repeated in LAK, a meta-GGA of another design, for an error bar. Their energies are Kohn–Sham levels, which put localised bands at too small a binding energy. Spin–orbit splitting, satellites, lifetimes and the angle of emission are left out. Spectra are broadened to 0.6 eV at half height.

A cross-section is for a whole electron, while D(E) counts only the part of each state that lies inside the atoms' spheres. So each cross-section is divided by the share of the free atom's orbital that lies inside the same sphere. That is rough where the share is small, as for a cation's empty outer shells.

Nothing bound by more than 34 eV is shown.

Polymorph S16 has the space group P1 and 64 atoms in its cell.

Spins in S16 are parallel (ferromagnetic), as relaxed, which need not be the lowest order; in O2 are parallel (ferromagnetic), as relaxed, which need not be the lowest order. No phase here has a Hubbard U.

For reference, AlAsO4, Xe and O2 are relaxed in the same way and put through the same calculation. They made up the lowest mixture of competing phases at 0 K in the learned potential of the structure search. DFT may favour another mixture, so a sample that split could hold other phases, with other spectra.

The cross-sections are calculated for free atoms in their ground configurations, in the Hartree–Fock–Slater model, without relativity. For each electron of a shell l they are σ = (4π²αω/3)[l R(l − 1)² + (l + 1) R(l + 1)²]/(2l + 1), with R the radial dipole integral to the continuum. Each orbital is given the cross-section of the element's outermost shell of that kind. Where the filled s or p shell beneath is in the valence too, states within 6 eV of that deep band's peak are given the deep shell's cross-section instead. A d or f part with no such shell in the valence is mostly the neighbours' tails, and gets no weight.

| Shell | Level in the free atom (eV) | Barns per electron at 1.5 keV | Barns per electron at 6 keV | Radius set for the sphere (Å) | Share inside it |
| --- | --- | --- | --- | --- | --- |
| O 2s | -29.2 | 934 | 18.3 | 0.85 | 0.85 |
| O 2p | -14.2 | 63.5 | 0.31 | 0.85 | 0.778 |
| Al 3s | -10.1 | 357 | 10.2 | 1.21 | 0.498 |
| Al 3p | -4.9 | 43.9 | 0.338 | 1.21 | 0.254 |
| As 4s | -17.4 | 904 | 52.7 | 1.19 | 0.734 |
| As 4p | -7.9 | 534 | 13.2 | 1.19 | 0.496 |
| Xe 5s | -21.8 | 1110 | 76.7 | 1.4 | 0.882 |
| Xe 5p | -11.4 | 899 | 43 | 1.4 | 0.739 |

### AlAsXeO5, polymorph S16

In r²SCAN, on a 5×3×1 mesh, the highest filled level is at -1.8080 eV. The settings and the last cycles are below, and then, as a sample of VASP's projections, those of the highest filled band of spin up at the first k-point. The atoms are 40 O, 8 Al, 8 As, 8 Xe, in that order.

```
ENCUT = 500
ISMEAR = 0
SIGMA = 0.03
ISPIN = 2
METAGGA = R2SCAN
LORBIT = 1
RWIGS = 0.85 1.21 1.19 1.4

       N       E                     dE             d eps       ncg     rms          rms(c)
DAV:  17    -0.705802315049E+03   -0.35168E-03   -0.31110E-04  9184   0.652E-02    0.242E-02
DAV:  18    -0.705802375828E+03   -0.60779E-04   -0.86127E-05  7712   0.352E-02
   1 F= -.70580238E+03 E0= -.70580238E+03  d E =-.333283E-25  mag=     8.0000

band   228 # energy   -1.83674778 # occ.  1.00000000
ion      s     py     pz     px    dxy    dyz    dz2    dxz  x2-y2  fy3x2   fxyz   fyz2    fz3   fxz2   fzx2    fx3    tot
    1  0.000  0.000  0.000  0.000  0.000  0.000  0.000  0.000  0.000  0.000  0.000  0.000  0.000  0.000  0.000  0.000  0.000
    2  0.000  0.000  0.000  0.000  0.000  0.000  0.000  0.000  0.000  0.000  0.000  0.000  0.000  0.000  0.000  0.000  0.000
    3  0.000  0.000  0.000  0.000  0.000  0.000  0.000  0.000  0.000  0.000  0.000  0.000  0.000  0.000  0.000  0.000  0.000
    4  0.000  0.002  0.001  0.000  0.000  0.000  0.000  0.000  0.000  0.000  0.000  0.000  0.000  0.000  0.000  0.000  0.003
    5  0.000  0.001  0.000  0.000  0.000  0.000  0.000  0.000  0.000  0.000  0.000  0.000  0.000  0.000  0.000  0.000  0.002
    6  0.000  0.000  0.001  0.000  0.000  0.000  0.000  0.000  0.000  0.000  0.000  0.000  0.000  0.000  0.000  0.000  0.001
    7  0.000  0.001  0.001  0.000  0.000  0.000  0.000  0.000  0.000  0.000  0.000  0.000  0.000  0.000  0.000  0.000  0.002
    8  0.000  0.001  0.001  0.000  0.000  0.000  0.000  0.000  0.000  0.000  0.000  0.000  0.000  0.000  0.000  0.000  0.002
    9  0.000  0.000  0.000  0.000  0.000  0.000  0.000  0.000  0.000  0.000  0.000  0.000  0.000  0.000  0.000  0.000  0.000
   10  0.000  0.000  0.000  0.000  0.000  0.000  0.000  0.000  0.000  0.000  0.000  0.000  0.000  0.000  0.000  0.000  0.000
   11  0.000  0.000  0.000  0.000  0.000  0.000  0.000  0.000  0.000  0.000  0.000  0.000  0.000  0.000  0.000  0.000  0.000
   12  0.000  0.000  0.000  0.000  0.000  0.000  0.000  0.000  0.000  0.000  0.000  0.000  0.000  0.000  0.000  0.000  0.000
   13  0.000  0.000  0.000  0.000  0.000  0.000  0.000  0.000  0.000  0.000  0.000  0.000  0.000  0.000  0.000  0.000  0.000
   14  0.000  0.000  0.000  0.000  0.000  0.000  0.000  0.000  0.000  0.000  0.000  0.000  0.000  0.000  0.000  0.000  0.000
   15  0.000  0.000  0.000  0.000  0.000  0.000  0.000  0.000  0.000  0.000  0.000  0.000  0.000  0.000  0.000  0.000  0.000
   16  0.000  0.000  0.000  0.000  0.000  0.000  0.000  0.000  0.000  0.000  0.000  0.000  0.000  0.000  0.000  0.000  0.000
   17  0.000  0.000  0.000  0.000  0.000  0.000  0.000  0.000  0.000  0.000  0.000  0.000  0.000  0.000  0.000  0.000  0.000
   18  0.000  0.000  0.000  0.000  0.000  0.000  0.000  0.000  0.000  0.000  0.000  0.000  0.000  0.000  0.000  0.000  0.000
   19  0.000  0.000  0.000  0.000  0.000  0.000  0.000  0.000  0.000  0.000  0.000  0.000  0.000  0.000  0.000  0.000  0.000
   20  0.000  0.000  0.000  0.000  0.000  0.000  0.000  0.000  0.000  0.000  0.000  0.000  0.000  0.000  0.000  0.000  0.000
   21  0.000  0.000  0.000  0.000  0.000  0.000  0.000  0.000  0.000  0.000  0.000  0.000  0.000  0.000  0.000  0.000  0.000
   22  0.000  0.000  0.000  0.000  0.000  0.000  0.000  0.000  0.000  0.000  0.000  0.000  0.000  0.000  0.000  0.000  0.000
   23  0.000  0.000  0.000  0.000  0.000  0.000  0.000  0.000  0.000  0.000  0.000  0.000  0.000  0.000  0.000  0.000  0.000
   24  0.000  0.000  0.000  0.000  0.000  0.000  0.000  0.000  0.000  0.000  0.000  0.000  0.000  0.000  0.000  0.000  0.001
   25  0.000  0.001  0.000  0.000  0.000  0.000  0.000  0.000  0.000  0.000  0.000  0.000  0.000  0.000  0.000  0.000  0.001
   26  0.000  0.000  0.001  0.000  0.000  0.000  0.000  0.000  0.000  0.000  0.000  0.000  0.000  0.000  0.000  0.000  0.001
   27  0.000  0.000  0.001  0.000  0.000  0.000  0.000  0.000  0.000  0.000  0.000  0.000  0.000  0.000  0.000  0.000  0.001
   28  0.000  0.000  0.001  0.000  0.000  0.000  0.000  0.000  0.000  0.000  0.000  0.000  0.000  0.000  0.000  0.000  0.001
   29  0.000  0.000  0.001  0.000  0.000  0.000  0.000  0.000  0.000  0.000  0.000  0.000  0.000  0.000  0.000  0.000  0.001
   30  0.000  0.000  0.000  0.000  0.000  0.000  0.000  0.000  0.000  0.000  0.000  0.000  0.000  0.000  0.000  0.000  0.000
   31  0.000  0.000  0.000  0.000  0.000  0.000  0.000  0.000  0.000  0.000  0.000  0.000  0.000  0.000  0.000  0.000  0.000
   32  0.000  0.000  0.000  0.000  0.000  0.000  0.000  0.000  0.000  0.000  0.000  0.000  0.000  0.000  0.000  0.000  0.000
   33  0.000  0.000  0.000  0.000  0.000  0.000  0.000  0.000  0.000  0.000  0.000  0.000  0.000  0.000  0.000  0.000  0.000
   34  0.000  0.000  0.000  0.000  0.000  0.000  0.000  0.000  0.000  0.000  0.000  0.000  0.000  0.000  0.000  0.000  0.000
   35  0.000  0.000  0.000  0.000  0.000  0.000  0.000  0.000  0.000  0.000  0.000  0.000  0.000  0.000  0.000  0.000  0.000
   36  0.000  0.000  0.000  0.000  0.000  0.000  0.000  0.000  0.000  0.000  0.000  0.000  0.000  0.000  0.000  0.000  0.000
   37  0.000  0.000  0.000  0.000  0.000  0.000  0.000  0.000  0.000  0.000  0.000  0.000  0.000  0.000  0.000  0.000  0.000
   38  0.000  0.000  0.000  0.000  0.000  0.000  0.000  0.000  0.000  0.000  0.000  0.000  0.000  0.000  0.000  0.000  0.000
   39  0.000  0.000  0.000  0.000  0.000  0.000  0.000  0.000  0.000  0.000  0.000  0.000  0.000  0.000  0.000  0.000  0.000
   40  0.000  0.000  0.000  0.000  0.000  0.000  0.000  0.000  0.000  0.000  0.000  0.000  0.000  0.000  0.000  0.000  0.000
   41  0.000  0.000  0.000  0.000  0.000  0.000  0.000  0.000  0.000  0.000  0.000  0.000  0.000  0.000  0.000  0.000  0.000
   42  0.000  0.000  0.000  0.000  0.000  0.000  0.000  0.000  0.000  0.000  0.000  0.000  0.000  0.000  0.000  0.000  0.000
   43  0.000  0.000  0.000  0.000  0.000  0.000  0.000  0.000  0.000  0.000  0.000  0.000  0.000  0.000  0.000  0.000  0.000
   44  0.000  0.000  0.000  0.000  0.000  0.000  0.000  0.000  0.000  0.000  0.000  0.000  0.000  0.000  0.000  0.000  0.000
   45  0.000  0.000  0.000  0.000  0.000  0.000  0.000  0.000  0.000  0.000  0.000  0.000  0.000  0.000  0.000  0.000  0.000
   46  0.000  0.000  0.000  0.000  0.000  0.000  0.000  0.000  0.000  0.000  0.000  0.000  0.000  0.000  0.000  0.000  0.000
   47  0.000  0.000  0.000  0.000  0.000  0.000  0.000  0.000  0.000  0.000  0.000  0.000  0.000  0.000  0.000  0.000  0.000
   48  0.000  0.000  0.000  0.000  0.000  0.000  0.000  0.000  0.000  0.000  0.000  0.000  0.000  0.000  0.000  0.000  0.000
   49  0.000  0.000  0.000  0.000  0.000  0.000  0.000  0.000  0.000  0.000  0.000  0.000  0.000  0.000  0.000  0.000  0.000
   50  0.000  0.000  0.000  0.000  0.000  0.000  0.000  0.000  0.000  0.000  0.000  0.000  0.000  0.000  0.000  0.000  0.000
   51  0.000  0.000  0.000  0.000  0.000  0.000  0.000  0.000  0.000  0.000  0.000  0.000  0.000  0.000  0.000  0.000  0.000
   52  0.000  0.000  0.000  0.000  0.000  0.000  0.000  0.000  0.000  0.000  0.000  0.000  0.000  0.000  0.000  0.000  0.000
   53  0.000  0.000  0.000  0.000  0.000  0.000  0.000  0.000  0.000  0.000  0.000  0.000  0.000  0.000  0.000  0.000  0.000
   54  0.000  0.000  0.000  0.000  0.000  0.000  0.000  0.000  0.000  0.000  0.000  0.000  0.000  0.000  0.000  0.000  0.000
   55  0.000  0.000  0.000  0.000  0.000  0.000  0.000  0.000  0.000  0.000  0.000  0.000  0.000  0.000  0.000  0.000  0.000
   56  0.000  0.000  0.000  0.000  0.000  0.000  0.000  0.000  0.000  0.000  0.000  0.000  0.000  0.000  0.000  0.000  0.000
   57  0.000  0.100  0.131  0.001  0.000  0.000  0.000  0.000  0.000  0.000  0.000  0.000  0.000  0.000  0.000  0.000  0.232
   58  0.000  0.002  0.048  0.000  0.000  0.000  0.000  0.000  0.000  0.000  0.000  0.000  0.000  0.000  0.000  0.000  0.049
   59  0.000  0.035  0.005  0.000  0.000  0.000  0.000  0.000  0.000  0.000  0.000  0.000  0.000  0.000  0.000  0.000  0.041
   60  0.000  0.038  0.032  0.000  0.000  0.000  0.000  0.000  0.000  0.000  0.000  0.000  0.000  0.000  0.000  0.000  0.070
   61  0.000  0.026  0.115  0.001  0.000  0.000  0.000  0.000  0.000  0.000  0.000  0.000  0.000  0.000  0.000  0.000  0.143
   62  0.000  0.077  0.055  0.000  0.000  0.000  0.000  0.000  0.000  0.000  0.000  0.000  0.000  0.000  0.000  0.000  0.132
   63  0.000  0.000  0.000  0.000  0.000  0.000  0.000  0.000  0.000  0.000  0.000  0.000  0.000  0.000  0.000  0.000  0.000
   64  0.000  0.000  0.000  0.000  0.000  0.000  0.000  0.000  0.000  0.000  0.000  0.000  0.000  0.000  0.000  0.000  0.000
tot    0.001  0.285  0.395  0.004  0.000  0.000  0.000  0.000  0.001  0.000  0.000  0.000  0.000  0.000  0.000  0.000  0.686
```

In LAK, on a 5×3×1 mesh, the highest filled level is at -1.7500 eV. The settings and the last cycles are below, and then, as a sample of VASP's projections, those of the highest filled band of spin up at the first k-point. The atoms are 40 O, 8 Al, 8 As, 8 Xe, in that order.

```
ENCUT = 500
ISMEAR = 0
SIGMA = 0.03
ISPIN = 2
METAGGA = LAK
LORBIT = 1
RWIGS = 0.85 1.21 1.19 1.4

       N       E                     dE             d eps       ncg     rms          rms(c)
DAV:  17     0.750556414268E+02    0.11296E-03   -0.11766E-03 14152   0.198E-01    0.770E-02
DAV:  18     0.750555825051E+02   -0.58922E-04   -0.54822E-04 11024   0.860E-02
   1 F= 0.75055583E+02 E0= 0.75055583E+02  d E =-.277506E-32  mag=     8.0000

band   228 # energy   -1.78177626 # occ.  1.00000000
ion      s     py     pz     px    dxy    dyz    dz2    dxz  x2-y2  fy3x2   fxyz   fyz2    fz3   fxz2   fzx2    fx3    tot
    1  0.000  0.000  0.000  0.000  0.000  0.000  0.000  0.000  0.000  0.000  0.000  0.000  0.000  0.000  0.000  0.000  0.000
    2  0.000  0.000  0.000  0.000  0.000  0.000  0.000  0.000  0.000  0.000  0.000  0.000  0.000  0.000  0.000  0.000  0.000
    3  0.000  0.000  0.000  0.000  0.000  0.000  0.000  0.000  0.000  0.000  0.000  0.000  0.000  0.000  0.000  0.000  0.000
    4  0.000  0.002  0.001  0.000  0.000  0.000  0.000  0.000  0.000  0.000  0.000  0.000  0.000  0.000  0.000  0.000  0.003
    5  0.000  0.002  0.000  0.000  0.000  0.000  0.000  0.000  0.000  0.000  0.000  0.000  0.000  0.000  0.000  0.000  0.002
    6  0.000  0.000  0.001  0.000  0.000  0.000  0.000  0.000  0.000  0.000  0.000  0.000  0.000  0.000  0.000  0.000  0.001
    7  0.000  0.001  0.001  0.000  0.000  0.000  0.000  0.000  0.000  0.000  0.000  0.000  0.000  0.000  0.000  0.000  0.002
    8  0.000  0.000  0.001  0.000  0.000  0.000  0.000  0.000  0.000  0.000  0.000  0.000  0.000  0.000  0.000  0.000  0.002
    9  0.000  0.000  0.000  0.000  0.000  0.000  0.000  0.000  0.000  0.000  0.000  0.000  0.000  0.000  0.000  0.000  0.000
   10  0.000  0.000  0.000  0.000  0.000  0.000  0.000  0.000  0.000  0.000  0.000  0.000  0.000  0.000  0.000  0.000  0.000
   11  0.000  0.000  0.000  0.000  0.000  0.000  0.000  0.000  0.000  0.000  0.000  0.000  0.000  0.000  0.000  0.000  0.000
   12  0.000  0.000  0.000  0.000  0.000  0.000  0.000  0.000  0.000  0.000  0.000  0.000  0.000  0.000  0.000  0.000  0.000
   13  0.000  0.000  0.000  0.000  0.000  0.000  0.000  0.000  0.000  0.000  0.000  0.000  0.000  0.000  0.000  0.000  0.000
   14  0.000  0.000  0.000  0.000  0.000  0.000  0.000  0.000  0.000  0.000  0.000  0.000  0.000  0.000  0.000  0.000  0.000
   15  0.000  0.000  0.000  0.000  0.000  0.000  0.000  0.000  0.000  0.000  0.000  0.000  0.000  0.000  0.000  0.000  0.000
   16  0.000  0.000  0.000  0.000  0.000  0.000  0.000  0.000  0.000  0.000  0.000  0.000  0.000  0.000  0.000  0.000  0.000
   17  0.000  0.000  0.000  0.000  0.000  0.000  0.000  0.000  0.000  0.000  0.000  0.000  0.000  0.000  0.000  0.000  0.000
   18  0.000  0.000  0.000  0.000  0.000  0.000  0.000  0.000  0.000  0.000  0.000  0.000  0.000  0.000  0.000  0.000  0.000
   19  0.000  0.000  0.000  0.000  0.000  0.000  0.000  0.000  0.000  0.000  0.000  0.000  0.000  0.000  0.000  0.000  0.000
   20  0.000  0.000  0.000  0.000  0.000  0.000  0.000  0.000  0.000  0.000  0.000  0.000  0.000  0.000  0.000  0.000  0.000
   21  0.000  0.000  0.000  0.000  0.000  0.000  0.000  0.000  0.000  0.000  0.000  0.000  0.000  0.000  0.000  0.000  0.000
   22  0.000  0.000  0.000  0.000  0.000  0.000  0.000  0.000  0.000  0.000  0.000  0.000  0.000  0.000  0.000  0.000  0.000
   23  0.000  0.000  0.000  0.000  0.000  0.000  0.000  0.000  0.000  0.000  0.000  0.000  0.000  0.000  0.000  0.000  0.000
   24  0.000  0.001  0.000  0.000  0.000  0.000  0.000  0.000  0.000  0.000  0.000  0.000  0.000  0.000  0.000  0.000  0.001
   25  0.000  0.001  0.000  0.000  0.000  0.000  0.000  0.000  0.000  0.000  0.000  0.000  0.000  0.000  0.000  0.000  0.001
   26  0.000  0.000  0.001  0.000  0.000  0.000  0.000  0.000  0.000  0.000  0.000  0.000  0.000  0.000  0.000  0.000  0.001
   27  0.000  0.000  0.001  0.000  0.000  0.000  0.000  0.000  0.000  0.000  0.000  0.000  0.000  0.000  0.000  0.000  0.001
   28  0.000  0.000  0.001  0.000  0.000  0.000  0.000  0.000  0.000  0.000  0.000  0.000  0.000  0.000  0.000  0.000  0.001
   29  0.000  0.000  0.000  0.000  0.000  0.000  0.000  0.000  0.000  0.000  0.000  0.000  0.000  0.000  0.000  0.000  0.001
   30  0.000  0.000  0.000  0.000  0.000  0.000  0.000  0.000  0.000  0.000  0.000  0.000  0.000  0.000  0.000  0.000  0.000
   31  0.000  0.000  0.000  0.000  0.000  0.000  0.000  0.000  0.000  0.000  0.000  0.000  0.000  0.000  0.000  0.000  0.000
   32  0.000  0.000  0.000  0.000  0.000  0.000  0.000  0.000  0.000  0.000  0.000  0.000  0.000  0.000  0.000  0.000  0.000
   33  0.000  0.000  0.000  0.000  0.000  0.000  0.000  0.000  0.000  0.000  0.000  0.000  0.000  0.000  0.000  0.000  0.000
   34  0.000  0.000  0.000  0.000  0.000  0.000  0.000  0.000  0.000  0.000  0.000  0.000  0.000  0.000  0.000  0.000  0.000
   35  0.000  0.000  0.000  0.000  0.000  0.000  0.000  0.000  0.000  0.000  0.000  0.000  0.000  0.000  0.000  0.000  0.000
   36  0.000  0.000  0.000  0.000  0.000  0.000  0.000  0.000  0.000  0.000  0.000  0.000  0.000  0.000  0.000  0.000  0.000
   37  0.000  0.000  0.000  0.000  0.000  0.000  0.000  0.000  0.000  0.000  0.000  0.000  0.000  0.000  0.000  0.000  0.000
   38  0.000  0.000  0.000  0.000  0.000  0.000  0.000  0.000  0.000  0.000  0.000  0.000  0.000  0.000  0.000  0.000  0.000
   39  0.000  0.000  0.000  0.000  0.000  0.000  0.000  0.000  0.000  0.000  0.000  0.000  0.000  0.000  0.000  0.000  0.000
   40  0.000  0.000  0.000  0.000  0.000  0.000  0.000  0.000  0.000  0.000  0.000  0.000  0.000  0.000  0.000  0.000  0.000
   41  0.000  0.000  0.000  0.000  0.000  0.000  0.000  0.000  0.000  0.000  0.000  0.000  0.000  0.000  0.000  0.000  0.000
   42  0.000  0.000  0.000  0.000  0.000  0.000  0.000  0.000  0.000  0.000  0.000  0.000  0.000  0.000  0.000  0.000  0.000
   43  0.000  0.000  0.000  0.000  0.000  0.000  0.000  0.000  0.000  0.000  0.000  0.000  0.000  0.000  0.000  0.000  0.000
   44  0.000  0.000  0.000  0.000  0.000  0.000  0.000  0.000  0.000  0.000  0.000  0.000  0.000  0.000  0.000  0.000  0.000
   45  0.000  0.000  0.000  0.000  0.000  0.000  0.000  0.000  0.000  0.000  0.000  0.000  0.000  0.000  0.000  0.000  0.000
   46  0.000  0.000  0.000  0.000  0.000  0.000  0.000  0.000  0.000  0.000  0.000  0.000  0.000  0.000  0.000  0.000  0.000
   47  0.000  0.000  0.000  0.000  0.000  0.000  0.000  0.000  0.000  0.000  0.000  0.000  0.000  0.000  0.000  0.000  0.000
   48  0.000  0.000  0.000  0.000  0.000  0.000  0.000  0.000  0.000  0.000  0.000  0.000  0.000  0.000  0.000  0.000  0.000
   49  0.000  0.000  0.000  0.000  0.000  0.000  0.000  0.000  0.000  0.000  0.000  0.000  0.000  0.000  0.000  0.000  0.000
   50  0.000  0.000  0.000  0.000  0.000  0.000  0.000  0.000  0.000  0.000  0.000  0.000  0.000  0.000  0.000  0.000  0.000
   51  0.000  0.000  0.000  0.000  0.000  0.000  0.000  0.000  0.000  0.000  0.000  0.000  0.000  0.000  0.000  0.000  0.000
   52  0.000  0.000  0.000  0.000  0.000  0.000  0.000  0.000  0.000  0.000  0.000  0.000  0.000  0.000  0.000  0.000  0.000
   53  0.000  0.000  0.000  0.000  0.000  0.000  0.000  0.000  0.000  0.000  0.000  0.000  0.000  0.000  0.000  0.000  0.000
   54  0.000  0.000  0.000  0.000  0.000  0.000  0.000  0.000  0.000  0.000  0.000  0.000  0.000  0.000  0.000  0.000  0.000
   55  0.000  0.000  0.000  0.000  0.000  0.000  0.000  0.000  0.000  0.000  0.000  0.000  0.000  0.000  0.000  0.000  0.000
   56  0.000  0.000  0.000  0.000  0.000  0.000  0.000  0.000  0.000  0.000  0.000  0.000  0.000  0.000  0.000  0.000  0.000
   57  0.000  0.096  0.124  0.001  0.000  0.000  0.000  0.000  0.000  0.000  0.000  0.000  0.000  0.000  0.000  0.000  0.221
   58  0.000  0.002  0.055  0.000  0.000  0.000  0.000  0.000  0.000  0.000  0.000  0.000  0.000  0.000  0.000  0.000  0.058
   59  0.000  0.038  0.006  0.000  0.000  0.000  0.000  0.000  0.000  0.000  0.000  0.000  0.000  0.000  0.000  0.000  0.044
   60  0.000  0.037  0.044  0.000  0.000  0.000  0.000  0.000  0.000  0.000  0.000  0.000  0.000  0.000  0.000  0.000  0.081
   61  0.000  0.028  0.106  0.001  0.000  0.000  0.000  0.000  0.000  0.000  0.000  0.000  0.000  0.000  0.000  0.000  0.134
   62  0.000  0.079  0.044  0.000  0.000  0.000  0.000  0.000  0.000  0.000  0.000  0.000  0.000  0.000  0.000  0.000  0.124
   63  0.000  0.000  0.000  0.000  0.000  0.000  0.000  0.000  0.000  0.000  0.000  0.000  0.000  0.000  0.000  0.000  0.000
   64  0.000  0.000  0.000  0.000  0.000  0.000  0.000  0.000  0.000  0.000  0.000  0.000  0.000  0.000  0.000  0.000  0.000
tot    0.001  0.287  0.389  0.004  0.000  0.000  0.000  0.000  0.001  0.000  0.000  0.000  0.000  0.000  0.000  0.000  0.683
```

The filled states of r²SCAN, per eV and atom, summed from VASP's projections with a Gaussian of standard deviation 0.15 eV, and the two spectra in barns per eV and atom, are below. Rows with next to no filled states are left out.

| Binding energy (eV) | O s | O p | O d | Al s | Al p | Al d | Al f | As s | As p | As d | As f | Xe s | Xe p | At 1.5 keV | At 6 keV |
| --- | --- | --- | --- | --- | --- | --- | --- | --- | --- | --- | --- | --- | --- | --- | --- |
| -0.4 | 0.000 | 0.000 | 0.000 | 0.000 | 0.000 | 0.000 | 0.000 | 0.000 | 0.000 | 0.000 | 0.000 | 0.000 | 0.003 | 48.1 | 2.3 |
| -0.2 | 0.000 | 0.002 | 0.000 | 0.000 | 0.000 | 0.000 | 0.000 | 0.000 | 0.000 | 0.000 | 0.000 | 0.000 | 0.069 | 169 | 8.08 |
| 0.0 | 0.000 | 0.009 | 0.000 | 0.000 | 0.000 | 0.000 | 0.000 | 0.000 | 0.000 | 0.000 | 0.000 | 0.000 | 0.311 | 378 | 18.1 |
| 0.2 | 0.001 | 0.034 | 0.000 | 0.000 | 0.000 | 0.001 | 0.000 | 0.000 | 0.000 | 0.001 | 0.000 | 0.000 | 0.550 | 576 | 27.4 |
| 0.4 | 0.001 | 0.074 | 0.000 | 0.000 | 0.000 | 0.001 | 0.000 | 0.000 | 0.000 | 0.002 | 0.001 | 0.000 | 0.640 | 620 | 29.3 |
| 0.6 | 0.001 | 0.180 | 0.000 | 0.000 | 0.000 | 0.001 | 0.001 | 0.000 | 0.000 | 0.001 | 0.002 | 0.000 | 0.356 | 505 | 23.2 |
| 0.8 | 0.001 | 0.502 | 0.002 | 0.000 | 0.002 | 0.002 | 0.003 | 0.000 | 0.001 | 0.002 | 0.006 | 0.000 | 0.257 | 354 | 15.3 |
| 1.0 | 0.002 | 0.740 | 0.002 | 0.001 | 0.003 | 0.006 | 0.005 | 0.000 | 0.002 | 0.004 | 0.011 | 0.000 | 0.125 | 223 | 8.52 |
| 1.2 | 0.002 | 0.574 | 0.000 | 0.002 | 0.002 | 0.007 | 0.005 | 0.001 | 0.001 | 0.005 | 0.010 | 0.000 | 0.020 | 122 | 3.66 |
| 1.4 | 0.001 | 0.508 | 0.000 | 0.002 | 0.003 | 0.010 | 0.003 | 0.000 | 0.001 | 0.008 | 0.008 | 0.000 | 0.005 | 70 | 1.37 |
| 1.6 | 0.001 | 0.458 | 0.000 | 0.001 | 0.004 | 0.011 | 0.002 | 0.000 | 0.001 | 0.010 | 0.006 | 0.000 | 0.006 | 61.5 | 0.896 |
| 1.8 | 0.003 | 0.576 | 0.000 | 0.001 | 0.007 | 0.017 | 0.003 | 0.000 | 0.003 | 0.027 | 0.005 | 0.000 | 0.011 | 76.7 | 1.16 |
| 2.0 | 0.008 | 0.974 | 0.000 | 0.001 | 0.017 | 0.028 | 0.006 | 0.001 | 0.007 | 0.050 | 0.008 | 0.000 | 0.020 | 88.7 | 1.4 |
| 2.2 | 0.006 | 0.569 | 0.000 | 0.001 | 0.013 | 0.015 | 0.003 | 0.000 | 0.005 | 0.029 | 0.005 | 0.000 | 0.011 | 75.5 | 1.22 |
| 2.4 | 0.003 | 0.316 | 0.000 | 0.001 | 0.007 | 0.009 | 0.001 | 0.000 | 0.002 | 0.017 | 0.002 | 0.000 | 0.007 | 51.4 | 0.87 |
| 2.6 | 0.003 | 0.221 | 0.000 | 0.001 | 0.006 | 0.005 | 0.000 | 0.000 | 0.001 | 0.012 | 0.001 | 0.000 | 0.006 | 37.1 | 0.681 |
| 2.8 | 0.005 | 0.127 | 0.000 | 0.004 | 0.003 | 0.002 | 0.000 | 0.001 | 0.001 | 0.007 | 0.001 | 0.000 | 0.003 | 37.5 | 0.71 |
| 3.0 | 0.012 | 0.260 | 0.000 | 0.013 | 0.008 | 0.004 | 0.001 | 0.003 | 0.003 | 0.014 | 0.002 | 0.000 | 0.002 | 47 | 0.837 |
| 3.2 | 0.013 | 0.368 | 0.000 | 0.010 | 0.020 | 0.005 | 0.000 | 0.002 | 0.004 | 0.020 | 0.002 | 0.000 | 0.001 | 49.3 | 0.782 |
| 3.4 | 0.008 | 0.267 | 0.000 | 0.004 | 0.020 | 0.003 | 0.000 | 0.000 | 0.002 | 0.015 | 0.001 | 0.000 | 0.000 | 35.7 | 0.5 |
| 3.6 | 0.002 | 0.056 | 0.000 | 0.001 | 0.005 | 0.001 | 0.000 | 0.000 | 0.000 | 0.003 | 0.000 | 0.000 | 0.000 | 16.7 | 0.21 |
| 3.8 | 0.000 | 0.003 | 0.000 | 0.000 | 0.000 | 0.000 | 0.000 | 0.000 | 0.000 | 0.000 | 0.000 | 0.000 | 0.000 | 4.74 | 0.0556 |
| 4.6 | 0.000 | 0.002 | 0.000 | 0.000 | 0.000 | 0.000 | 0.000 | 0.000 | 0.001 | 0.000 | 0.000 | 0.000 | 0.000 | 12.3 | 0.247 |
| 4.8 | 0.001 | 0.047 | 0.000 | 0.000 | 0.003 | 0.002 | 0.000 | 0.000 | 0.013 | 0.001 | 0.000 | 0.000 | 0.000 | 42.9 | 0.862 |
| 5.0 | 0.008 | 0.244 | 0.002 | 0.000 | 0.019 | 0.011 | 0.002 | 0.000 | 0.070 | 0.004 | 0.001 | 0.000 | 0.000 | 88.1 | 1.76 |
| 5.2 | 0.010 | 0.339 | 0.003 | 0.000 | 0.026 | 0.014 | 0.002 | 0.000 | 0.094 | 0.005 | 0.001 | 0.000 | 0.000 | 116 | 2.31 |
| 5.4 | 0.007 | 0.302 | 0.003 | 0.001 | 0.019 | 0.008 | 0.001 | 0.000 | 0.063 | 0.003 | 0.000 | 0.000 | 0.000 | 120 | 2.36 |
| 5.6 | 0.007 | 0.325 | 0.003 | 0.003 | 0.023 | 0.008 | 0.001 | 0.001 | 0.066 | 0.003 | 0.000 | 0.000 | 0.000 | 127 | 2.53 |
| 5.8 | 0.010 | 0.385 | 0.002 | 0.006 | 0.040 | 0.012 | 0.002 | 0.001 | 0.104 | 0.005 | 0.001 | 0.000 | 0.000 | 137 | 2.79 |
| 6.0 | 0.008 | 0.290 | 0.001 | 0.010 | 0.033 | 0.010 | 0.002 | 0.002 | 0.089 | 0.005 | 0.001 | 0.000 | 0.000 | 119 | 2.49 |
| 6.2 | 0.003 | 0.105 | 0.000 | 0.010 | 0.009 | 0.003 | 0.001 | 0.001 | 0.032 | 0.002 | 0.000 | 0.000 | 0.000 | 77.8 | 1.66 |
| 6.4 | 0.005 | 0.081 | 0.001 | 0.008 | 0.002 | 0.001 | 0.001 | 0.001 | 0.013 | 0.001 | 0.000 | 0.000 | 0.000 | 50.3 | 1.05 |
| 6.6 | 0.013 | 0.143 | 0.002 | 0.007 | 0.001 | 0.000 | 0.000 | 0.000 | 0.010 | 0.001 | 0.000 | 0.000 | 0.000 | 48.3 | 0.993 |
| 6.8 | 0.007 | 0.132 | 0.001 | 0.020 | 0.001 | 0.001 | 0.001 | 0.000 | 0.024 | 0.002 | 0.000 | 0.000 | 0.000 | 58.8 | 1.27 |
| 7.0 | 0.002 | 0.135 | 0.000 | 0.034 | 0.002 | 0.001 | 0.002 | 0.000 | 0.041 | 0.003 | 0.000 | 0.000 | 0.000 | 62.5 | 1.41 |
| 7.2 | 0.002 | 0.079 | 0.000 | 0.020 | 0.002 | 0.001 | 0.001 | 0.000 | 0.025 | 0.002 | 0.000 | 0.000 | 0.000 | 48.7 | 1.09 |
| 7.4 | 0.003 | 0.048 | 0.001 | 0.003 | 0.000 | 0.000 | 0.000 | 0.000 | 0.004 | 0.000 | 0.000 | 0.000 | 0.000 | 31.4 | 0.609 |
| 7.6 | 0.011 | 0.162 | 0.003 | 0.000 | 0.000 | 0.000 | 0.000 | 0.000 | 0.000 | 0.000 | 0.000 | 0.000 | 0.000 | 25.7 | 0.347 |
| 7.8 | 0.007 | 0.278 | 0.005 | 0.000 | 0.000 | 0.000 | 0.000 | 0.000 | 0.001 | 0.000 | 0.000 | 0.000 | 0.000 | 23.7 | 0.236 |
| 8.0 | 0.001 | 0.182 | 0.003 | 0.000 | 0.000 | 0.000 | 0.000 | 0.000 | 0.000 | 0.000 | 0.000 | 0.000 | 0.000 | 16.1 | 0.132 |
| 8.2 | 0.000 | 0.026 | 0.000 | 0.000 | 0.000 | 0.000 | 0.000 | 0.000 | 0.000 | 0.000 | 0.000 | 0.000 | 0.000 | 6.89 | 0.0519 |
| 8.4 | 0.000 | 0.001 | 0.000 | 0.000 | 0.000 | 0.000 | 0.000 | 0.000 | 0.000 | 0.000 | 0.000 | 0.000 | 0.000 | 2.81 | 0.0586 |
| 8.8 | 0.003 | 0.006 | 0.000 | 0.000 | 0.001 | 0.000 | 0.000 | 0.005 | 0.000 | 0.000 | 0.000 | 0.000 | 0.000 | 35.6 | 1.53 |
| 9.0 | 0.023 | 0.051 | 0.000 | 0.001 | 0.009 | 0.004 | 0.001 | 0.043 | 0.000 | 0.000 | 0.000 | 0.000 | 0.000 | 88.3 | 3.8 |
| 9.2 | 0.047 | 0.107 | 0.001 | 0.004 | 0.017 | 0.007 | 0.001 | 0.090 | 0.001 | 0.000 | 0.000 | 0.000 | 0.000 | 136 | 5.85 |
| 9.4 | 0.040 | 0.099 | 0.001 | 0.010 | 0.013 | 0.005 | 0.002 | 0.081 | 0.001 | 0.000 | 0.000 | 0.000 | 0.000 | 142 | 6.12 |
| 9.6 | 0.026 | 0.071 | 0.000 | 0.012 | 0.007 | 0.003 | 0.001 | 0.057 | 0.001 | 0.000 | 0.000 | 0.000 | 0.000 | 112 | 4.82 |
| 9.8 | 0.012 | 0.036 | 0.000 | 0.009 | 0.002 | 0.001 | 0.001 | 0.029 | 0.000 | 0.000 | 0.000 | 0.000 | 0.000 | 74.3 | 3.2 |
| 10.0 | 0.009 | 0.029 | 0.000 | 0.009 | 0.001 | 0.000 | 0.001 | 0.023 | 0.000 | 0.000 | 0.000 | 0.000 | 0.000 | 46.9 | 2.03 |
| 10.2 | 0.005 | 0.016 | 0.000 | 0.006 | 0.000 | 0.000 | 0.001 | 0.013 | 0.000 | 0.000 | 0.000 | 0.000 | 0.000 | 27.2 | 1.18 |
| 10.4 | 0.001 | 0.004 | 0.000 | 0.001 | 0.000 | 0.000 | 0.000 | 0.003 | 0.000 | 0.000 | 0.000 | 0.000 | 0.000 | 11.9 | 0.518 |
| 10.6 | 0.000 | 0.000 | 0.000 | 0.000 | 0.000 | 0.000 | 0.000 | 0.000 | 0.000 | 0.000 | 0.000 | 0.000 | 0.000 | 3.38 | 0.148 |
| 11.8 | 0.000 | 0.000 | 0.000 | 0.000 | 0.000 | 0.000 | 0.000 | 0.000 | 0.000 | 0.000 | 0.000 | 0.003 | 0.000 | 61.2 | 4.24 |
| 12.0 | 0.000 | 0.000 | 0.000 | 0.000 | 0.000 | 0.000 | 0.000 | 0.000 | 0.000 | 0.000 | 0.000 | 0.083 | 0.000 | 203 | 14.1 |
| 12.2 | 0.000 | 0.000 | 0.000 | 0.000 | 0.000 | 0.000 | 0.000 | 0.000 | 0.000 | 0.000 | 0.000 | 0.428 | 0.000 | 369 | 25.6 |
| 12.4 | 0.000 | 0.000 | 0.000 | 0.000 | 0.000 | 0.000 | 0.000 | 0.000 | 0.000 | 0.000 | 0.000 | 0.427 | 0.000 | 369 | 25.5 |
| 12.6 | 0.000 | 0.000 | 0.000 | 0.000 | 0.000 | 0.000 | 0.000 | 0.000 | 0.000 | 0.000 | 0.000 | 0.081 | 0.000 | 210 | 14.1 |
| 12.8 | 0.011 | 0.002 | 0.000 | 0.000 | 0.000 | 0.000 | 0.000 | 0.000 | 0.000 | 0.000 | 0.000 | 0.003 | 0.000 | 93.3 | 4.83 |
| 13.0 | 0.080 | 0.012 | 0.001 | 0.000 | 0.000 | 0.000 | 0.000 | 0.000 | 0.000 | 0.000 | 0.000 | 0.000 | 0.000 | 75.3 | 1.96 |
| 13.2 | 0.098 | 0.014 | 0.001 | 0.000 | 0.000 | 0.000 | 0.000 | 0.000 | 0.000 | 0.000 | 0.000 | 0.000 | 0.000 | 71 | 1.42 |
| 13.4 | 0.020 | 0.003 | 0.000 | 0.000 | 0.000 | 0.000 | 0.000 | 0.000 | 0.000 | 0.000 | 0.000 | 0.000 | 0.000 | 40.7 | 0.792 |
| 13.6 | 0.001 | 0.000 | 0.000 | 0.000 | 0.000 | 0.000 | 0.000 | 0.000 | 0.000 | 0.000 | 0.000 | 0.000 | 0.000 | 12.7 | 0.247 |
| 15.0 | 0.001 | 0.000 | 0.000 | 0.000 | 0.000 | 0.000 | 0.000 | 0.000 | 0.000 | 0.000 | 0.000 | 0.000 | 0.000 | 12.1 | 0.234 |
| 15.2 | 0.018 | 0.002 | 0.000 | 0.000 | 0.000 | 0.000 | 0.000 | 0.000 | 0.000 | 0.000 | 0.000 | 0.000 | 0.000 | 40 | 0.777 |
| 15.4 | 0.098 | 0.012 | 0.001 | 0.000 | 0.000 | 0.000 | 0.000 | 0.000 | 0.000 | 0.000 | 0.000 | 0.000 | 0.000 | 71.7 | 1.39 |
| 15.6 | 0.089 | 0.011 | 0.001 | 0.000 | 0.000 | 0.000 | 0.000 | 0.000 | 0.000 | 0.000 | 0.000 | 0.000 | 0.000 | 69.3 | 1.35 |
| 15.8 | 0.014 | 0.002 | 0.000 | 0.000 | 0.000 | 0.000 | 0.000 | 0.000 | 0.000 | 0.000 | 0.000 | 0.000 | 0.000 | 36.2 | 0.702 |
| 18.0 | 0.001 | 0.000 | 0.000 | 0.000 | 0.000 | 0.000 | 0.000 | 0.000 | 0.000 | 0.000 | 0.000 | 0.000 | 0.000 | 61.6 | 1.23 |
| 18.2 | 0.055 | 0.001 | 0.000 | 0.000 | 0.002 | 0.001 | 0.000 | 0.000 | 0.005 | 0.002 | 0.000 | 0.000 | 0.000 | 260 | 5.17 |
| 18.4 | 0.542 | 0.007 | 0.000 | 0.000 | 0.016 | 0.009 | 0.001 | 0.000 | 0.049 | 0.019 | 0.003 | 0.000 | 0.000 | 610 | 12.2 |
| 18.6 | 1.018 | 0.012 | 0.001 | 0.003 | 0.029 | 0.016 | 0.003 | 0.000 | 0.091 | 0.035 | 0.005 | 0.000 | 0.000 | 834 | 16.7 |
| 18.8 | 0.584 | 0.006 | 0.001 | 0.014 | 0.011 | 0.006 | 0.003 | 0.001 | 0.051 | 0.020 | 0.003 | 0.000 | 0.000 | 723 | 14.5 |
| 19.0 | 0.352 | 0.003 | 0.000 | 0.019 | 0.002 | 0.001 | 0.003 | 0.001 | 0.029 | 0.011 | 0.002 | 0.000 | 0.000 | 446 | 8.99 |
| 19.2 | 0.102 | 0.001 | 0.000 | 0.006 | 0.000 | 0.000 | 0.001 | 0.000 | 0.008 | 0.003 | 0.000 | 0.000 | 0.000 | 204 | 4.13 |
| 19.4 | 0.006 | 0.000 | 0.000 | 0.000 | 0.000 | 0.000 | 0.000 | 0.000 | 0.001 | 0.000 | 0.000 | 0.000 | 0.000 | 63.2 | 1.28 |
| 20.4 | 0.012 | 0.001 | 0.000 | 0.000 | 0.000 | 0.000 | 0.000 | 0.004 | 0.000 | 0.000 | 0.000 | 0.000 | 0.000 | 90.6 | 2.78 |
| 20.6 | 0.137 | 0.007 | 0.000 | 0.001 | 0.002 | 0.001 | 0.000 | 0.050 | 0.000 | 0.000 | 0.003 | 0.000 | 0.000 | 228 | 6.99 |
| 20.8 | 0.324 | 0.016 | 0.001 | 0.004 | 0.005 | 0.003 | 0.001 | 0.117 | 0.000 | 0.000 | 0.007 | 0.000 | 0.000 | 326 | 9.97 |
| 21.0 | 0.196 | 0.009 | 0.001 | 0.004 | 0.002 | 0.001 | 0.001 | 0.070 | 0.000 | 0.000 | 0.004 | 0.000 | 0.000 | 267 | 8.17 |
| 21.2 | 0.037 | 0.002 | 0.000 | 0.001 | 0.000 | 0.000 | 0.000 | 0.013 | 0.000 | 0.000 | 0.001 | 0.000 | 0.000 | 128 | 3.89 |
| 21.4 | 0.002 | 0.000 | 0.000 | 0.000 | 0.000 | 0.000 | 0.000 | 0.001 | 0.000 | 0.000 | 0.000 | 0.000 | 0.000 | 35.7 | 1.09 |
| 26.2 | 0.005 | 0.001 | 0.000 | 0.000 | 0.000 | 0.000 | 0.000 | 0.000 | 0.000 | 0.000 | 0.000 | 0.000 | 0.000 | 27.3 | 0.525 |
| 26.4 | 0.061 | 0.017 | 0.002 | 0.000 | 0.000 | 0.000 | 0.000 | 0.000 | 0.000 | 0.000 | 0.000 | 0.000 | 0.000 | 64.3 | 1.24 |
| 26.6 | 0.123 | 0.035 | 0.005 | 0.000 | 0.000 | 0.000 | 0.000 | 0.000 | 0.000 | 0.000 | 0.000 | 0.000 | 0.000 | 81.8 | 1.57 |
| 26.8 | 0.042 | 0.012 | 0.002 | 0.000 | 0.000 | 0.000 | 0.000 | 0.000 | 0.000 | 0.000 | 0.000 | 0.000 | 0.000 | 56.2 | 1.08 |
| 27.0 | 0.002 | 0.001 | 0.000 | 0.000 | 0.000 | 0.000 | 0.000 | 0.000 | 0.000 | 0.000 | 0.000 | 0.000 | 0.000 | 20.9 | 0.402 |
| 27.6 | 0.007 | 0.002 | 0.000 | 0.000 | 0.000 | 0.000 | 0.000 | 0.000 | 0.000 | 0.000 | 0.000 | 0.000 | 0.000 | 30.4 | 0.586 |
| 27.8 | 0.070 | 0.017 | 0.002 | 0.000 | 0.000 | 0.000 | 0.000 | 0.000 | 0.000 | 0.000 | 0.000 | 0.000 | 0.000 | 68.7 | 1.33 |
| 28.0 | 0.125 | 0.029 | 0.004 | 0.000 | 0.000 | 0.000 | 0.000 | 0.000 | 0.000 | 0.000 | 0.000 | 0.000 | 0.000 | 84 | 1.62 |
| 28.2 | 0.038 | 0.009 | 0.001 | 0.000 | 0.000 | 0.000 | 0.000 | 0.000 | 0.000 | 0.000 | 0.000 | 0.000 | 0.000 | 55.5 | 1.07 |
| 28.4 | 0.002 | 0.000 | 0.000 | 0.000 | 0.000 | 0.000 | 0.000 | 0.000 | 0.000 | 0.000 | 0.000 | 0.000 | 0.000 | 19.8 | 0.382 |

The peaks at 1.5 keV are below. A peak's place in LAK is the energy that has the same share of the electrons above it.

| Phase | Binding energy (eV) | In LAK (eV) | Height (b/eV per atom) | Made of |
| --- | --- | --- | --- | --- |
| S16 | 0.3 ± <0.1 | 0.3 | 622 | Xe p 99% |
| S16 | 5.8 ± 0.1 | 5.9 | 137 | As p 66%, O p 19% |
| S16 | 9.3 ± <0.1 | 9.3 | 145 | As s 62%, O s 28% |
| S16 | 12.3 ± <0.1 | 12.3 | 397 | Xe s 100% |
| S16 | 15.5 ± 0.7 | 16.2 | 76.1 | O s 99% |
| S16 | 18.6 ± 0.5 | 19.1 | 834 | O s 91% |
| S16 | 20.8 ± 0.4 | 21.2 | 326 | O s 70%, As s 29% |
| S16 | 26.6 ± 0.5 | 27.1 | 81.8 | O s 98% |
| S16 | 28.0 ± 0.6 | 28.6 | 84 | O s 98% |

### AlAsO4, a competing phase

In r²SCAN, on a 6×6×3 mesh, the highest filled level is at 0.1987 eV. The settings and the last cycles are below, and then, as a sample of VASP's projections, those of the highest filled band at the first k-point. The atoms are 12 O, 3 Al, 3 As, in that order.

```
ENCUT = 500
ISMEAR = 0
SIGMA = 0.03
METAGGA = R2SCAN
LORBIT = 1
RWIGS = 0.85 1.21 1.19

       N       E                     dE             d eps       ncg     rms          rms(c)
DAV:   6    -0.175689696228E+03    0.23817E-04   -0.21933E-04  4248   0.149E-01    0.182E-02
DAV:   7    -0.175689689421E+03    0.68075E-05   -0.12255E-05  2160   0.369E-02
   1 F= -.17568969E+03 E0= -.17568969E+03  d E =-.162990E-30

band    63 # energy    0.12536934 # occ.  2.00000000
ion      s     py     pz     px    dxy    dyz    dz2    dxz  x2-y2    tot
    1  0.000  0.000  0.011  0.046  0.000  0.000  0.000  0.000  0.000  0.058
    2  0.000  0.035  0.011  0.011  0.000  0.000  0.000  0.000  0.000  0.058
    3  0.000  0.034  0.011  0.012  0.000  0.000  0.000  0.000  0.000  0.057
    4  0.000  0.034  0.011  0.012  0.000  0.000  0.000  0.000  0.000  0.058
    5  0.000  0.000  0.011  0.046  0.000  0.000  0.000  0.000  0.000  0.058
    6  0.000  0.035  0.011  0.011  0.000  0.000  0.000  0.000  0.000  0.057
    7  0.000  0.032  0.014  0.014  0.000  0.000  0.000  0.000  0.000  0.060
    8  0.000  0.000  0.014  0.046  0.000  0.000  0.000  0.000  0.000  0.060
    9  0.000  0.037  0.014  0.009  0.000  0.000  0.000  0.000  0.000  0.060
   10  0.000  0.037  0.014  0.009  0.000  0.000  0.000  0.000  0.000  0.060
   11  0.000  0.032  0.014  0.014  0.000  0.000  0.000  0.000  0.000  0.060
   12  0.000  0.000  0.014  0.046  0.000  0.000  0.000  0.000  0.000  0.060
   13  0.000  0.000  0.000  0.000  0.000  0.001  0.000  0.000  0.000  0.001
   14  0.000  0.000  0.000  0.000  0.000  0.000  0.000  0.001  0.000  0.001
   15  0.000  0.000  0.000  0.000  0.000  0.001  0.000  0.000  0.000  0.001
   16  0.000  0.000  0.000  0.000  0.000  0.000  0.000  0.000  0.001  0.001
   17  0.000  0.000  0.000  0.000  0.001  0.000  0.000  0.001  0.000  0.001
   18  0.000  0.000  0.000  0.000  0.000  0.000  0.000  0.000  0.001  0.001
tot    0.000  0.276  0.154  0.276  0.001  0.002  0.000  0.002  0.001  0.714
```

In LAK, on a 6×6×3 mesh, the highest filled level is at 0.2542 eV. The settings and the last cycles are below, and then, as a sample of VASP's projections, those of the highest filled band at the first k-point. The atoms are 12 O, 3 Al, 3 As, in that order.

```
ENCUT = 500
ISMEAR = 0
SIGMA = 0.03
METAGGA = LAK
LORBIT = 1
RWIGS = 0.85 1.21 1.19

       N       E                     dE             d eps       ncg     rms          rms(c)
DAV:   7    -0.664802859807E+02   -0.82616E-04   -0.62309E-05  2760   0.732E-02    0.355E-02
DAV:   8    -0.664802829260E+02    0.30547E-05   -0.90435E-06  1984   0.271E-02
   1 F= -.66480283E+02 E0= -.66480283E+02  d E =-.118406E-12

band    63 # energy    0.17591353 # occ.  2.00000000
ion      s     py     pz     px    dxy    dyz    dz2    dxz  x2-y2    tot
    1  0.000  0.000  0.011  0.046  0.000  0.000  0.000  0.000  0.000  0.057
    2  0.000  0.035  0.011  0.011  0.000  0.000  0.000  0.000  0.000  0.057
    3  0.000  0.035  0.012  0.012  0.000  0.000  0.000  0.000  0.000  0.058
    4  0.000  0.034  0.011  0.012  0.000  0.000  0.000  0.000  0.000  0.057
    5  0.000  0.000  0.011  0.046  0.000  0.000  0.000  0.000  0.000  0.057
    6  0.000  0.035  0.012  0.011  0.000  0.000  0.000  0.000  0.000  0.059
    7  0.000  0.031  0.014  0.014  0.000  0.000  0.000  0.000  0.000  0.058
    8  0.000  0.000  0.014  0.046  0.000  0.000  0.000  0.000  0.000  0.060
    9  0.000  0.037  0.014  0.009  0.000  0.000  0.000  0.000  0.000  0.060
   10  0.000  0.036  0.014  0.009  0.000  0.000  0.000  0.000  0.000  0.058
   11  0.000  0.032  0.014  0.014  0.000  0.000  0.000  0.000  0.000  0.060
   12  0.000  0.000  0.015  0.046  0.000  0.000  0.000  0.000  0.000  0.061
   13  0.000  0.000  0.000  0.000  0.000  0.001  0.000  0.000  0.000  0.001
   14  0.000  0.000  0.000  0.000  0.000  0.000  0.000  0.001  0.000  0.001
   15  0.000  0.000  0.000  0.000  0.000  0.001  0.000  0.000  0.000  0.001
   16  0.000  0.000  0.000  0.000  0.000  0.001  0.000  0.000  0.000  0.001
   17  0.000  0.000  0.000  0.000  0.001  0.000  0.000  0.001  0.000  0.001
   18  0.000  0.000  0.000  0.000  0.000  0.001  0.000  0.000  0.001  0.001
tot    0.000  0.275  0.154  0.275  0.001  0.002  0.000  0.002  0.001  0.711
```

The filled states of r²SCAN, per eV and atom, summed from VASP's projections with a Gaussian of standard deviation 0.15 eV, and the two spectra in barns per eV and atom, are below. Rows with next to no filled states are left out.

| Binding energy (eV) | O s | O p | Al s | Al p | Al d | As s | As p | As d | At 1.5 keV | At 6 keV |
| --- | --- | --- | --- | --- | --- | --- | --- | --- | --- | --- |
| -0.4 | 0.000 | 0.004 | 0.000 | 0.000 | 0.000 | 0.000 | 0.000 | 0.000 | 4.71 | 0.0311 |
| -0.2 | 0.000 | 0.086 | 0.000 | 0.000 | 0.001 | 0.000 | 0.000 | 0.001 | 16.9 | 0.114 |
| 0.0 | 0.001 | 0.450 | 0.001 | 0.002 | 0.004 | 0.000 | 0.001 | 0.004 | 37.5 | 0.258 |
| 0.2 | 0.003 | 0.704 | 0.001 | 0.004 | 0.009 | 0.001 | 0.002 | 0.007 | 57.3 | 0.412 |
| 0.4 | 0.004 | 0.731 | 0.001 | 0.006 | 0.015 | 0.001 | 0.002 | 0.011 | 71.8 | 0.556 |
| 0.6 | 0.006 | 0.860 | 0.002 | 0.010 | 0.021 | 0.001 | 0.003 | 0.020 | 84.3 | 0.725 |
| 0.8 | 0.009 | 0.946 | 0.005 | 0.015 | 0.023 | 0.002 | 0.006 | 0.030 | 91.8 | 0.881 |
| 1.0 | 0.010 | 0.773 | 0.005 | 0.016 | 0.017 | 0.002 | 0.008 | 0.029 | 89.2 | 0.938 |
| 1.2 | 0.010 | 0.641 | 0.005 | 0.016 | 0.015 | 0.002 | 0.008 | 0.028 | 80.3 | 0.898 |
| 1.4 | 0.009 | 0.551 | 0.004 | 0.015 | 0.014 | 0.001 | 0.007 | 0.025 | 71.2 | 0.822 |
| 1.6 | 0.008 | 0.486 | 0.004 | 0.017 | 0.014 | 0.001 | 0.008 | 0.024 | 64.5 | 0.769 |
| 1.8 | 0.008 | 0.411 | 0.004 | 0.016 | 0.011 | 0.001 | 0.008 | 0.021 | 62.1 | 0.781 |
| 2.0 | 0.010 | 0.422 | 0.006 | 0.017 | 0.010 | 0.001 | 0.008 | 0.022 | 64.6 | 0.857 |
| 2.2 | 0.012 | 0.461 | 0.008 | 0.022 | 0.010 | 0.001 | 0.009 | 0.026 | 68.3 | 0.934 |
| 2.4 | 0.013 | 0.444 | 0.010 | 0.024 | 0.009 | 0.001 | 0.010 | 0.026 | 65.4 | 0.917 |
| 2.6 | 0.011 | 0.321 | 0.009 | 0.018 | 0.006 | 0.001 | 0.009 | 0.019 | 50.8 | 0.732 |
| 2.8 | 0.005 | 0.121 | 0.004 | 0.006 | 0.002 | 0.000 | 0.004 | 0.007 | 28.7 | 0.425 |
| 3.0 | 0.001 | 0.015 | 0.001 | 0.001 | 0.000 | 0.000 | 0.001 | 0.001 | 10.8 | 0.164 |
| 3.2 | 0.000 | 0.000 | 0.000 | 0.000 | 0.000 | 0.000 | 0.000 | 0.000 | 2.55 | 0.0393 |
| 3.8 | 0.000 | 0.004 | 0.000 | 0.000 | 0.000 | 0.000 | 0.001 | 0.000 | 12.7 | 0.261 |
| 4.0 | 0.002 | 0.046 | 0.000 | 0.004 | 0.002 | 0.000 | 0.015 | 0.001 | 43.5 | 0.897 |
| 4.2 | 0.007 | 0.188 | 0.001 | 0.016 | 0.008 | 0.000 | 0.061 | 0.004 | 100 | 2.06 |
| 4.4 | 0.014 | 0.360 | 0.002 | 0.033 | 0.015 | 0.000 | 0.116 | 0.006 | 166 | 3.42 |
| 4.6 | 0.018 | 0.486 | 0.003 | 0.050 | 0.019 | 0.001 | 0.158 | 0.007 | 207 | 4.28 |
| 4.8 | 0.017 | 0.477 | 0.003 | 0.053 | 0.017 | 0.001 | 0.156 | 0.006 | 196 | 4.07 |
| 5.0 | 0.008 | 0.235 | 0.006 | 0.025 | 0.008 | 0.001 | 0.077 | 0.003 | 147 | 3.11 |
| 5.2 | 0.005 | 0.151 | 0.016 | 0.011 | 0.003 | 0.002 | 0.047 | 0.003 | 112 | 2.48 |
| 5.4 | 0.006 | 0.191 | 0.031 | 0.010 | 0.003 | 0.003 | 0.058 | 0.004 | 107 | 2.47 |
| 5.6 | 0.005 | 0.196 | 0.040 | 0.008 | 0.003 | 0.002 | 0.060 | 0.004 | 106 | 2.46 |
| 5.8 | 0.003 | 0.163 | 0.040 | 0.004 | 0.001 | 0.001 | 0.050 | 0.004 | 84.9 | 1.98 |
| 6.0 | 0.001 | 0.067 | 0.017 | 0.001 | 0.000 | 0.000 | 0.021 | 0.002 | 49.1 | 1.15 |
| 6.2 | 0.000 | 0.007 | 0.002 | 0.000 | 0.000 | 0.000 | 0.002 | 0.000 | 18.4 | 0.429 |
| 7.8 | 0.002 | 0.004 | 0.000 | 0.001 | 0.000 | 0.004 | 0.000 | 0.000 | 35.8 | 1.55 |
| 8.0 | 0.022 | 0.046 | 0.001 | 0.007 | 0.003 | 0.041 | 0.000 | 0.000 | 99.4 | 4.3 |
| 8.2 | 0.054 | 0.118 | 0.005 | 0.016 | 0.007 | 0.105 | 0.000 | 0.000 | 177 | 7.68 |
| 8.4 | 0.064 | 0.153 | 0.017 | 0.016 | 0.007 | 0.133 | 0.001 | 0.000 | 219 | 9.51 |
| 8.6 | 0.053 | 0.137 | 0.022 | 0.012 | 0.005 | 0.118 | 0.001 | 0.000 | 194 | 8.41 |
| 8.8 | 0.021 | 0.059 | 0.013 | 0.004 | 0.002 | 0.051 | 0.000 | 0.000 | 121 | 5.26 |
| 9.0 | 0.006 | 0.019 | 0.005 | 0.001 | 0.000 | 0.016 | 0.000 | 0.000 | 53.6 | 2.35 |
| 9.2 | 0.001 | 0.003 | 0.001 | 0.000 | 0.000 | 0.003 | 0.000 | 0.000 | 17.3 | 0.763 |
| 17.2 | 0.002 | 0.000 | 0.000 | 0.000 | 0.000 | 0.000 | 0.000 | 0.000 | 80.7 | 1.61 |
| 17.4 | 0.081 | 0.001 | 0.000 | 0.002 | 0.001 | 0.000 | 0.007 | 0.003 | 330 | 6.56 |
| 17.6 | 0.675 | 0.010 | 0.001 | 0.020 | 0.011 | 0.000 | 0.058 | 0.023 | 771 | 15.4 |
| 17.8 | 1.275 | 0.019 | 0.004 | 0.036 | 0.020 | 0.000 | 0.111 | 0.043 | 1080 | 21.5 |
| 18.0 | 0.828 | 0.012 | 0.017 | 0.017 | 0.010 | 0.001 | 0.072 | 0.027 | 970 | 19.4 |
| 18.2 | 0.505 | 0.007 | 0.025 | 0.004 | 0.002 | 0.001 | 0.042 | 0.016 | 626 | 12.6 |
| 18.4 | 0.156 | 0.002 | 0.009 | 0.001 | 0.000 | 0.000 | 0.013 | 0.005 | 296 | 5.98 |
| 18.6 | 0.012 | 0.000 | 0.001 | 0.000 | 0.000 | 0.000 | 0.001 | 0.000 | 94.6 | 1.92 |
| 19.4 | 0.001 | 0.000 | 0.000 | 0.000 | 0.000 | 0.000 | 0.000 | 0.000 | 32.1 | 0.979 |
| 19.6 | 0.023 | 0.001 | 0.000 | 0.000 | 0.000 | 0.008 | 0.000 | 0.000 | 134 | 4.09 |
| 19.8 | 0.211 | 0.011 | 0.002 | 0.004 | 0.002 | 0.076 | 0.000 | 0.000 | 316 | 9.63 |
| 20.0 | 0.421 | 0.022 | 0.006 | 0.007 | 0.004 | 0.149 | 0.000 | 0.000 | 427 | 13 |
| 20.2 | 0.234 | 0.011 | 0.005 | 0.003 | 0.002 | 0.082 | 0.000 | 0.000 | 336 | 10.2 |
| 20.4 | 0.047 | 0.002 | 0.002 | 0.000 | 0.000 | 0.016 | 0.000 | 0.000 | 158 | 4.79 |
| 20.6 | 0.003 | 0.000 | 0.000 | 0.000 | 0.000 | 0.001 | 0.000 | 0.000 | 44.8 | 1.36 |

The peaks at 1.5 keV are below. A peak's place in LAK is the energy that has the same share of the electrons above it.

| Phase | Binding energy (eV) | In LAK (eV) | Height (b/eV per atom) | Made of |
| --- | --- | --- | --- | --- |
| AlAsO4 | 0.8 ± <0.1 | 0.8 | 91.8 | O p 75%, O s 10% |
| AlAsO4 | 4.7 ± <0.1 | 4.7 | 209 | As p 70%, O p 16% |
| AlAsO4 | 8.4 ± <0.1 | 8.4 | 219 | As s 62%, O s 27% |
| AlAsO4 | 17.8 ± 0.5 | 18.3 | 1080 | O s 91% |
| AlAsO4 | 20.0 ± 0.4 | 20.4 | 427 | O s 71%, As s 28% |

### Xe, a competing phase

In r²SCAN, on a 8×8×8 mesh, the highest filled level is at -4.0806 eV. The settings and the last cycles are below, and then, as a sample of VASP's projections, those of the highest filled band at the first k-point. The atoms are 1 Xe, in that order.

```
ENCUT = 500
ISMEAR = 0
SIGMA = 0.03
METAGGA = R2SCAN
LORBIT = 1
RWIGS = 1.4

       N       E                     dE             d eps       ncg     rms          rms(c)
DAV:   5    -0.238501580798E+02   -0.33711E-05   -0.24260E-06  1328   0.901E-03    0.444E-03
DAV:   6    -0.238501579927E+02    0.87093E-07   -0.15971E-08  1504   0.720E-04
   1 F= -.23850158E+02 E0= -.23850158E+02  d E =-.591433E-11

band     4 # energy   -4.08058200 # occ.  1.99999999
ion      s     py     pz     px    dxy    dyz    dz2    dxz  x2-y2  fy3x2   fxyz   fyz2    fz3   fxz2   fzx2    fx3    tot
    1  0.000  0.119  0.476  0.119  0.000  0.000  0.000  0.000  0.000  0.000  0.000  0.000  0.000  0.000  0.000  0.000  0.713
```

In LAK, on a 8×8×8 mesh, the highest filled level is at -4.0243 eV. The settings and the last cycles are below, and then, as a sample of VASP's projections, those of the highest filled band at the first k-point. The atoms are 1 Xe, in that order.

```
ENCUT = 500
ISMEAR = 0
SIGMA = 0.03
METAGGA = LAK
LORBIT = 1
RWIGS = 1.4

       N       E                     dE             d eps       ncg     rms          rms(c)
DAV:   6     0.361157047076E+02    0.24006E-05   -0.58705E-07  1360   0.501E-03    0.479E-04
DAV:   7     0.361157051123E+02    0.40473E-06   -0.63868E-09  1440   0.618E-04
   1 F= 0.36115705E+02 E0= 0.36115705E+02  d E =-.526687E-19

band     4 # energy   -4.02430690 # occ.  2.00000000
ion      s     py     pz     px    dxy    dyz    dz2    dxz  x2-y2  fy3x2   fxyz   fyz2    fz3   fxz2   fzx2    fx3    tot
    1  0.000  0.118  0.475  0.118  0.000  0.000  0.000  0.000  0.000  0.000  0.000  0.000  0.000  0.000  0.000  0.000  0.711
```

The filled states of r²SCAN, per eV and atom, summed from VASP's projections with a Gaussian of standard deviation 0.15 eV, and the two spectra in barns per eV and atom, are below. Rows with next to no filled states are left out.

| Binding energy (eV) | Xe s | Xe p | At 1.5 keV | At 6 keV |
| --- | --- | --- | --- | --- |
| -0.4 | 0.000 | 0.005 | 150 | 7.17 |
| -0.2 | 0.000 | 0.151 | 650 | 31.1 |
| 0.0 | 0.000 | 1.143 | 1760 | 84.1 |
| 0.2 | 0.001 | 3.023 | 3080 | 148 |
| 0.4 | 0.001 | 3.699 | 3720 | 178 |
| 0.6 | 0.002 | 2.919 | 3360 | 161 |
| 0.8 | 0.003 | 1.903 | 2570 | 123 |
| 1.0 | 0.004 | 1.353 | 2050 | 98.5 |
| 1.2 | 0.005 | 1.587 | 1980 | 95.1 |
| 1.4 | 0.005 | 2.015 | 1880 | 90.4 |
| 1.6 | 0.002 | 1.147 | 1330 | 63.9 |
| 1.8 | 0.000 | 0.252 | 618 | 29.6 |
| 2.0 | 0.000 | 0.019 | 179 | 8.6 |
| 12.0 | 0.008 | 0.000 | 303 | 21 |
| 12.2 | 0.313 | 0.000 | 1180 | 81.6 |
| 12.4 | 2.416 | 0.000 | 2540 | 176 |
| 12.6 | 3.824 | 0.000 | 3070 | 213 |
| 12.8 | 1.468 | 0.000 | 2100 | 146 |
| 13.0 | 0.166 | 0.000 | 826 | 57.3 |
| 13.2 | 0.005 | 0.000 | 188 | 13.1 |

The peaks at 1.5 keV are below. A peak's place in LAK is the energy that has the same share of the electrons above it.

| Phase | Binding energy (eV) | In LAK (eV) | Height (b/eV per atom) | Made of |
| --- | --- | --- | --- | --- |
| Xe | 0.4 ± <0.1 | 0.4 | 3720 | Xe p 100% |
| Xe | 12.6 ± <0.1 | 12.6 | 3070 | Xe s 100% |

### O2, a competing phase

In r²SCAN, on a 9×8×5 mesh, the highest filled level is at -2.0883 eV. The settings and the last cycles are below, and then, as a sample of VASP's projections, those of the highest filled band of spin up at the first k-point. The atoms are 4 O, in that order.

```
ENCUT = 500
ISMEAR = 0
SIGMA = 0.03
ISPIN = 2
METAGGA = R2SCAN
LORBIT = 1
RWIGS = 0.85

       N       E                     dE             d eps       ncg     rms          rms(c)
DAV:  13    -0.241364308100E+02   -0.27609E-03   -0.46630E-04 18448   0.276E-01    0.200E-02
DAV:  14    -0.241364303777E+02    0.43229E-06   -0.31335E-05 21653   0.492E-02
   1 F= -.24136430E+02 E0= -.24136430E+02  d E =-.270136E-23  mag=     4.0000

band    14 # energy   -2.24665992 # occ.  1.00000000
ion      s     py     pz     px    dxy    dyz    dz2    dxz  x2-y2    tot
    1  0.000  0.009  0.119  0.061  0.001  0.001  0.000  0.000  0.000  0.191
    2  0.000  0.009  0.119  0.061  0.001  0.001  0.000  0.000  0.000  0.191
    3  0.000  0.007  0.144  0.053  0.000  0.002  0.000  0.000  0.000  0.207
    4  0.000  0.007  0.144  0.053  0.000  0.002  0.000  0.000  0.000  0.207
tot    0.000  0.031  0.526  0.228  0.002  0.006  0.000  0.001  0.001  0.796
```

In LAK, on a 9×8×5 mesh, the highest filled level is at -2.1639 eV. The settings and the last cycles are below, and then, as a sample of VASP's projections, those of the highest filled band of spin up at the first k-point. The atoms are 4 O, in that order.

```
ENCUT = 500
ISMEAR = 0
SIGMA = 0.03
ISPIN = 2
METAGGA = LAK
LORBIT = 1
RWIGS = 0.85

       N       E                     dE             d eps       ncg     rms          rms(c)
DAV:  17    -0.192872273773E+02   -0.62853E-05   -0.12026E-06 14891   0.177E-02    0.277E-03
DAV:  18    -0.192872236707E+02    0.37066E-05   -0.30877E-07 10270   0.760E-03
   1 F= -.19287224E+02 E0= -.19287224E+02  d E =-.638473E-21  mag=     4.0000

band    14 # energy   -2.32574764 # occ.  1.00000000
ion      s     py     pz     px    dxy    dyz    dz2    dxz  x2-y2    tot
    1  0.000  0.009  0.119  0.062  0.001  0.001  0.000  0.000  0.000  0.192
    2  0.000  0.009  0.119  0.062  0.001  0.001  0.000  0.000  0.000  0.192
    3  0.000  0.007  0.141  0.054  0.001  0.002  0.000  0.000  0.000  0.206
    4  0.000  0.007  0.141  0.054  0.001  0.002  0.000  0.000  0.000  0.206
tot    0.000  0.032  0.521  0.232  0.002  0.006  0.000  0.001  0.001  0.795
```

The filled states of r²SCAN, per eV and atom, summed from VASP's projections with a Gaussian of standard deviation 0.15 eV, and the two spectra in barns per eV and atom, are below. Rows with next to no filled states are left out.

| Binding energy (eV) | O s | O p | O d | At 1.5 keV | At 6 keV |
| --- | --- | --- | --- | --- | --- |
| -0.4 | 0.000 | 0.001 | 0.000 | 3.24 | 0.016 |
| -0.2 | 0.000 | 0.042 | 0.001 | 14.8 | 0.0729 |
| 0.0 | 0.000 | 0.386 | 0.005 | 40.5 | 0.2 |
| 0.2 | 0.000 | 1.088 | 0.014 | 69 | 0.342 |
| 0.4 | 0.001 | 1.148 | 0.015 | 76.6 | 0.382 |
| 0.6 | 0.001 | 0.754 | 0.010 | 59 | 0.296 |
| 0.8 | 0.000 | 0.320 | 0.004 | 32.6 | 0.164 |
| 1.0 | 0.000 | 0.060 | 0.001 | 12.6 | 0.0639 |
| 1.2 | 0.000 | 0.004 | 0.000 | 3.24 | 0.0164 |
| 3.8 | 0.000 | 0.007 | 0.000 | 5.02 | 0.0255 |
| 4.0 | 0.000 | 0.108 | 0.003 | 17 | 0.0872 |
| 4.2 | 0.001 | 0.473 | 0.011 | 35.8 | 0.186 |
| 4.4 | 0.001 | 0.747 | 0.018 | 49.4 | 0.264 |
| 4.6 | 0.002 | 0.610 | 0.014 | 49.9 | 0.282 |
| 4.8 | 0.004 | 0.431 | 0.010 | 44.4 | 0.274 |
| 5.0 | 0.005 | 0.445 | 0.010 | 41.1 | 0.279 |
| 5.2 | 0.005 | 0.431 | 0.010 | 40 | 0.318 |
| 5.4 | 0.008 | 0.261 | 0.006 | 45.2 | 0.48 |
| 5.6 | 0.033 | 0.315 | 0.005 | 61.6 | 0.793 |
| 5.8 | 0.051 | 0.430 | 0.007 | 76.8 | 1.05 |
| 6.0 | 0.047 | 0.402 | 0.006 | 76.9 | 1.06 |
| 6.2 | 0.035 | 0.316 | 0.005 | 66.6 | 0.899 |
| 6.4 | 0.023 | 0.231 | 0.004 | 66.2 | 0.836 |
| 6.6 | 0.032 | 0.456 | 0.008 | 94.2 | 1.08 |
| 6.8 | 0.062 | 1.234 | 0.022 | 133 | 1.41 |
| 7.0 | 0.053 | 1.407 | 0.025 | 138 | 1.37 |
| 7.2 | 0.022 | 0.816 | 0.015 | 105 | 0.963 |
| 7.4 | 0.009 | 0.574 | 0.011 | 73.4 | 0.601 |
| 7.6 | 0.010 | 0.667 | 0.012 | 56 | 0.422 |
| 7.8 | 0.006 | 0.430 | 0.008 | 38 | 0.279 |
| 8.0 | 0.001 | 0.086 | 0.002 | 17.7 | 0.129 |
| 8.2 | 0.000 | 0.004 | 0.000 | 5.01 | 0.0364 |
| 11.8 | 0.001 | 0.000 | 0.000 | 27.1 | 0.525 |
| 12.0 | 0.025 | 0.004 | 0.000 | 122 | 2.36 |
| 12.2 | 0.245 | 0.036 | 0.002 | 320 | 6.2 |
| 12.4 | 0.632 | 0.094 | 0.005 | 502 | 9.73 |
| 12.6 | 0.554 | 0.084 | 0.004 | 480 | 9.3 |
| 12.8 | 0.198 | 0.030 | 0.001 | 285 | 5.53 |
| 13.0 | 0.030 | 0.005 | 0.000 | 107 | 2.06 |
| 13.2 | 0.001 | 0.000 | 0.000 | 25.1 | 0.487 |
| 14.4 | 0.014 | 0.002 | 0.000 | 110 | 2.14 |
| 14.6 | 0.205 | 0.025 | 0.002 | 320 | 6.21 |
| 14.8 | 0.690 | 0.086 | 0.008 | 536 | 10.4 |
| 15.0 | 0.637 | 0.080 | 0.007 | 524 | 10.2 |
| 15.2 | 0.188 | 0.024 | 0.002 | 303 | 5.88 |
| 15.4 | 0.019 | 0.002 | 0.000 | 104 | 2.03 |
| 15.6 | 0.001 | 0.000 | 0.000 | 21.6 | 0.419 |
| 25.4 | 0.000 | 0.000 | 0.000 | 43 | 0.827 |
| 25.6 | 0.033 | 0.009 | 0.001 | 195 | 3.74 |
| 25.8 | 0.419 | 0.118 | 0.016 | 481 | 9.25 |
| 26.0 | 0.963 | 0.272 | 0.037 | 650 | 12.5 |
| 26.2 | 0.417 | 0.118 | 0.016 | 481 | 9.25 |
| 26.4 | 0.035 | 0.010 | 0.001 | 195 | 3.76 |
| 26.6 | 0.001 | 0.000 | 0.000 | 48.4 | 0.931 |
| 26.8 | 0.000 | 0.000 | 0.000 | 48.1 | 0.927 |
| 27.0 | 0.032 | 0.008 | 0.001 | 197 | 3.8 |
| 27.2 | 0.420 | 0.100 | 0.013 | 492 | 9.5 |
| 27.4 | 1.004 | 0.237 | 0.031 | 673 | 13 |
| 27.6 | 0.444 | 0.105 | 0.014 | 502 | 9.69 |
| 27.8 | 0.037 | 0.009 | 0.001 | 205 | 3.95 |
| 28.0 | 0.001 | 0.000 | 0.000 | 45.8 | 0.883 |

The peaks at 1.5 keV are below. A peak's place in LAK is the energy that has the same share of the electrons above it.

| Phase | Binding energy (eV) | In LAK (eV) | Height (b/eV per atom) | Made of |
| --- | --- | --- | --- | --- |
| O2 | 0.4 ± <0.1 | 0.4 | 76.6 | O p 99% |
| O2 | 4.5 ± <0.1 | 4.5 | 51.1 | O p 96% |
| O2 | 5.9 ± 0.1 | 5.8 | 79 | O s 61%, O p 39% |
| O2 | 6.9 ± 0.1 | 7.0 | 142 | O p 63%, O s 37% |
| O2 | 12.5 ± 0.3 | 12.8 | 522 | O s 99% |
| O2 | 14.9 ± 0.5 | 15.4 | 567 | O s 99% |
| O2 | 26.0 ± 0.3 | 26.3 | 650 | O s 98% |
| O2 | 27.4 ± 0.5 | 27.9 | 673 | O s 98% |

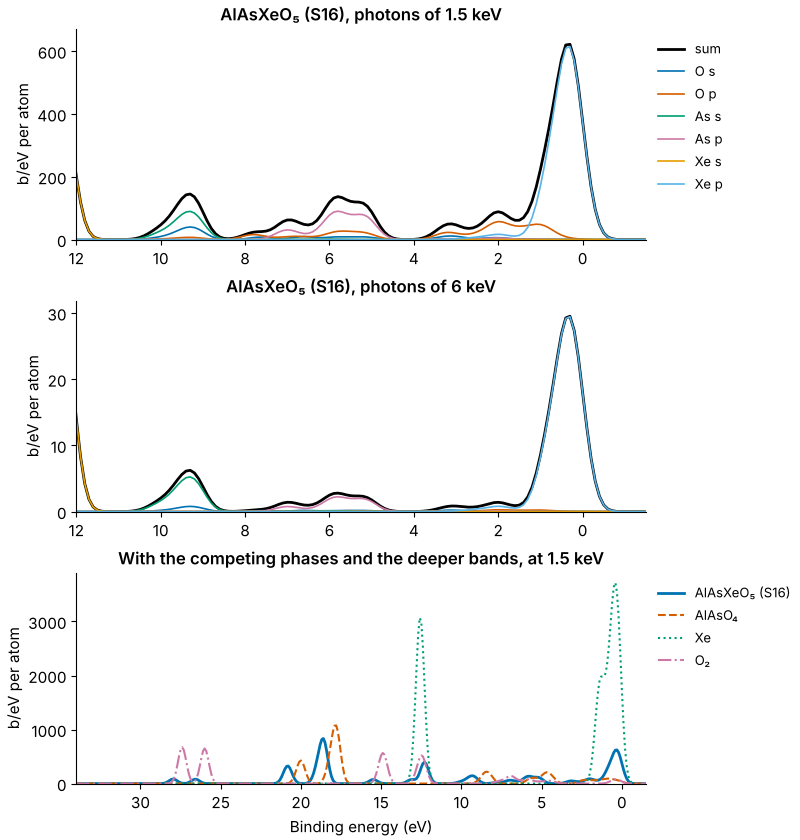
The valence photoemission of AlAsXeO5 (S16) in r²SCAN without spin–orbit coupling, by orbital at two photon energies, and beside its competing phases. Each crystal's energies are counted from its own valence top, or Fermi level if it has no gap, and lines are drawn 0.6 eV wide. The first two panels are scaled to the upper band, so a deeper peak may run off them.


Each is the whole time from the start to the converged result. Like runs can differ several times over from one machine to another.

```
```

## X-ray absorption at the K edges of AlAsXeO5, polymorph S16

At a K edge an X-ray lifts a 1s electron into the empty states that have p character at the same atom. The edge's place follows the atom's charge, and its shape the neighbours' arrangement, so it is a fingerprint of the site that needs no long-range order. An electron-loss spectrum at small angles has the same shape.

The hole pulls those states down, so it is put in. For each absorbing site a supercell is converged in r²SCAN at a cutoff of 450 eV, with the atoms held and one electron taken from that atom's 1s shell. With that density held, many more bands are found on a mesh at least as fine, and VASP sums the dipole transitions into the imaginary permittivity ε₂. It prints that multiplied by the factor CH_AMPLIFICATION, and the cross-section is σ = ωε₂V/c, with V the supercell's volume.

A transition's energy is the cost of making the hole, plus the empty level's own energy, which in a metal is counted from the Fermi level. That holds a constant of the absorber's PAW file, so only differences between crystals have meaning. The absorbing atom can have a fuller PAW file than the others, with its hole or without, so one supercell's energy and count of electrons can differ from one absorbing element to the next. The holes are made on sites that are picked to differ in the ground state's core levels and in neighbours, and each stands for the sites that are most like it in both. Quadrupole transitions, spin–orbit coupling, vibrations, multiplets and the hole's lifetime are left out.

Polymorph S16 has the space group P1 and 64 atoms in its cell.

Spins in S16 are parallel (ferromagnetic), as relaxed, which need not be the lowest order; in O2 are parallel (ferromagnetic), as relaxed, which need not be the lowest order. No phase here has a Hubbard U.

For reference, AlAsO4, Xe and O2 are relaxed in the same way and put through the same calculation. They made up the lowest mixture of competing phases at 0 K in the learned potential of the structure search. DFT may favour another mixture, so a sample that split could hold other phases, with other spectra.

### AlAsXeO5, polymorph S16

Within 0.02 Å its space group is P1, and its cell of 64 atoms has these vectors in Å, which fix x, y and z: a₁ = (5.5351, -0.0004, 0.0086); a₂ = (-0.0010, 9.5863, -0.0082); a₃ = (-0.0474, -0.1013, 25.0416). Each atom's number in VASP's tables for this cell (a supercell has its own), its site and its fractional coordinates are:

(This output is printed above, under “Field gradients and hyperfine fields at the nuclei of AlAsXeO5, polymorph S16”.)

(This table is printed above, under “Field gradients and hyperfine fields at the nuclei of AlAsXeO5, polymorph S16”.)

Its holes are made in a supercell of 128 atoms, in which a hole's images lie at least 11.1 Å away. The electron leaves the cell, whose charge a uniform background cancels.

With this electronic permittivity, from r²SCAN for independent particles, the images' energy is 0.414 eV.

```
  frequency dependent      REAL DIELECTRIC FUNCTION (independent particle, no local field effects) density-density
     E(ev)        X           Y           Z
  ------------------------------------------------
    0.000000    2.378472    2.377711    2.534507
```

Only the diagonal is shown and used.

A hole in O7's 1s shell, on a 2×2×1 mesh, with a net moment of 16 μB before it. The net moment is held, since making a hole flips no spin. The settings with the hole are below, and then the last cycles without it and with it.

(This output is printed above, under “Core-level photoemission of AlAsXeO5, polymorph S16”.)

The transitions use 1860 bands on a 3×3×1 mesh, and are amplified 10000 times. These are VASP's rows round the strongest, with the energy in eV on its own scale and ε₂ along xx, yy and zz, cut of the off-diagonal columns, which aren't used:

```
    514.875564957339      0.102571528666      0.033923854042      0.037209632184
    514.897615341297      0.254491598538      0.084169349044      0.091601111043
    514.919665725255      0.533959915256      0.176600447591      0.190230683555
    514.941716109212      1.025408849884      0.339135898760      0.361723180257
    514.963766493170      1.786190553898      0.590719046585      0.624519239516
    514.985816877128      2.667202393213      0.882005675174      0.923141408427
    515.007867261085      3.281166812542      1.084925192302      1.121766313760
    515.029917645043      3.257406224187      1.076963785516      1.099154036855
    515.051968029001      2.568100905558      0.848997350980      0.856072677777
    515.074018412959      1.584736705234      0.523874623971      0.522843646500
    515.096068796916      0.755000090783      0.249577323912      0.247073014325
    515.118119180874      0.272959687763      0.090230701842      0.088800542127
    515.140169564832      0.073207329416      0.024199918918      0.023724293097
```

In the strongest row the mean of xx, yy and zz is 1.83, so before any further broadening σ = 515.0 eV × (1.83/10000) × 2658 Å³/(ħc = 1973.3 eV Å) = 12.7 Mb, as 1 Å² is 100 Mb. The table's scale differs from the bands' by a constant, and on theirs that row is at 0.30 eV.

With the PAW file's arbitrary constant, the hole changes the energy by (-1533.047) − (-1408.239) = -124.809 eV, and the lowest empty level is at -0.806 eV. So on the scale with that constant, which isn't the photon's energy, the transitions begin at -125.615 eV. This site stands for O1, O3, O4, O5, O6, O7, O8, O9, O11, O13, O14, O15, O16, O17, O18, O19, O21, O23, O24, O25, O26, O27, O28, O29, O31, O33, O34, O35, O36, O37, O38, O39.

A hole in O32's 1s shell, on a 2×2×1 mesh, with a net moment of 16 μB before it. The atom's own moment goes from 0.58 to 0.15 μB. The net moment is held, since making a hole flips no spin. The hole pulls an empty level down to the valence top or below it, and the gap, which is negative if an empty level of one spin lies under a filled one of the other, goes from 2.22 to 1.41 eV. Electrons flow into that level, and the charge may spread. The settings with the hole are below, and then the last cycles without it and with it.

(This output is printed above, under “Core-level photoemission of AlAsXeO5, polymorph S16”.)

The transitions use 1860 bands on a 3×3×1 mesh, and are amplified 10000 times. These are VASP's rows round the strongest, with the energy in eV on its own scale and ε₂ along xx, yy and zz, cut of the off-diagonal columns, which aren't used:

```
    513.776251042520      0.001225972219      0.002226221772      0.000000043525
    513.798380064111      0.011916499820      0.021638968346      0.000000423087
    513.820509085702      0.078291331190      0.142167909798      0.000002779852
    513.842638107293      0.347676825046      0.631340602138      0.000012345574
    513.864767128884      1.043602521936      1.895060979929      0.000037059380
    513.886896150475      2.117346905227      3.844857040893      0.000075193898
    513.909025172066      2.903665917932      5.272722919972      0.000103125202
    513.931154193657      2.691529919130      4.887509962268      0.000095597163
    513.953283215248      1.686358541719      3.062235012295      0.000059899524
    513.975412236840      0.714165659580      1.296844002014      0.000025368811
    513.997541258431      0.204430904913      0.371223545907      0.000007262321
    514.019670280022      0.039554224677      0.071826060237      0.000001405237
    514.041799301613      0.005172948235      0.009393501812      0.000000183790
```

In the strongest row the mean of xx, yy and zz is 2.73, so before any further broadening σ = 513.9 eV × (2.73/10000) × 2658 Å³/(ħc = 1973.3 eV Å) = 18.9 Mb, as 1 Å² is 100 Mb. The table's scale differs from the bands' by a constant, and on theirs that row is at -0.79 eV.

With the PAW file's arbitrary constant, the hole changes the energy by (-1531.072) − (-1408.306) = -122.766 eV, and the lowest empty level is at -0.789 eV. So on the scale with that constant, which isn't the photon's energy, the transitions begin at -123.555 eV. This site stands for O2, O10, O12, O20, O22, O30, O32, O40.

A hole in Al1's 1s shell, on a 2×2×1 mesh, with a net moment of 16 μB before it. The net moment is held, since making a hole flips no spin. The settings with the hole are below, and then the last cycles without it and with it.

```
ENCUT = 450
LREAL = Auto
NBANDS = 400
ISMEAR = 0
SIGMA = 0.03
ISPIN = 2
NELECT = 744.0
METAGGA = R2SCAN
ICORELEVEL = 2
CLNT = 2
CLN = 1
CLL = 0
CLZ = 1
NUPDOWN = 16

       N       E                     dE             d eps       ncg     rms          rms(c)
DAV:  15    -0.140814189975E+04   -0.23574E-02   -0.62468E-03  9360   0.178E-01    0.149E-01
DAV:  16    -0.140814195722E+04   -0.57468E-04   -0.10123E-03  7380   0.626E-02
   1 F= -.14081420E+04 E0= -.14081420E+04  d E =-.833025E-15  mag=    16.0000
the core state eigenenergies are
  81-  1s  -1529.5039

       N       E                     dE             d eps       ncg     rms          rms(c)
DAV:  19    -0.179263279291E+04    0.31941E-03   -0.11379E-03  6705   0.736E-02    0.280E-01
DAV:  20    -0.179263272036E+04    0.72548E-04   -0.65571E-04  5310   0.529E-02
   1 F= -.17926327E+04 E0= -.17926327E+04  d E =-.149242E-59  mag=    16.0000
```

The transitions use 1920 bands on a 3×3×1 mesh, and are amplified 90000 times. These are VASP's rows round the strongest, with the energy in eV on its own scale and ε₂ along xx, yy and zz, cut of the off-diagonal columns, which aren't used:

```
   1516.162464131851      0.000026142079      0.000020413814      0.000351855408
   1516.198323644484      0.000556885514      0.000374978941      0.000308005303
   1516.234183157117      0.017571180444      0.012570356403      0.004849212527
   1516.270042669750      0.212371126017      0.163055121370      0.032541123004
   1516.305902182383      1.048536599801      0.874519922376      0.081067066214
   1516.341761695016      2.401821162255      2.184648448127      0.107253111976
   1516.377621207648      3.013646605280      2.947174368488      0.258919902978
   1516.413480720281      2.393717890855      2.499496144346      0.616372768661
   1516.449340232914      1.247195363213      1.412855087026      0.754947633124
   1516.485199745547      0.364932150592      0.448206509743      0.830039369168
   1516.521059258180      0.063195781743      0.077137246058      0.927951817718
   1516.556918770813      0.013075020081      0.013271571499      0.632843608232
   1516.592778283446      0.002826828962      0.002655828888      0.328780601710
```

In the strongest row the mean of xx, yy and zz is 2.07, so before any further broadening σ = 1516.4 eV × (2.07/90000) × 2658 Å³/(ħc = 1973.3 eV Å) = 4.7 Mb, as 1 Å² is 100 Mb. The table's scale differs from the bands' by a constant, and on theirs that row is at 4.83 eV.

With the PAW file's arbitrary constant, the hole changes the energy by (-1792.633) − (-1408.142) = -384.491 eV, and the lowest empty level is at -0.708 eV. So on the scale with that constant, which isn't the photon's energy, the transitions begin at -385.199 eV. This site stands for Al1, Al2, Al3, Al4, Al5, Al6, Al7, Al8.

A hole in As3's 1s shell, on a 2×2×1 mesh, with a net moment of 16 μB before it. The net moment is held, since making a hole flips no spin. The settings with the hole are below, and then the last cycles without it and with it.

```
ENCUT = 450
LREAL = Auto
NBANDS = 396
ISMEAR = 0
SIGMA = 0.03
ISPIN = 2
METAGGA = R2SCAN
ICORELEVEL = 2
CLNT = 3
CLN = 1
CLL = 0
CLZ = 1
NELECT = 736.0
NUPDOWN = 16

       N       E                     dE             d eps       ncg     rms          rms(c)
DAV:  16    -0.140826091107E+04    0.14234E-03   -0.19041E-03  7110   0.877E-02    0.556E-02
DAV:  17    -0.140826095479E+04   -0.43723E-04   -0.34633E-04  4275   0.309E-02
   1 F= -.14082610E+04 E0= -.14082610E+04  d E =-.121189E-13  mag=    16.0000
the core state eigenenergies are
  97-  1s -11786.6962  2s  -1507.1178  2p  -1325.4202  3s   -197.5942  3p   -140.1917
       3d    -45.1533

       N       E                     dE             d eps       ncg     rms          rms(c)
DAV:  17    -0.108721800650E+04   -0.23100E-03   -0.10133E-03  6375   0.670E-02    0.361E-02
DAV:  18    -0.108721811073E+04   -0.10422E-03   -0.58453E-04  5430   0.423E-02
   1 F= -.10872181E+04 E0= -.10872181E+04  d E =-.550361E-18  mag=    16.0000
```

The transitions use 1860 bands on a 3×3×1 mesh, and are amplified 5e+06 times. These are VASP's rows round the strongest, with the energy in eV on its own scale and ε₂ along xx, yy and zz, cut of the off-diagonal columns, which aren't used:

```
  11720.017011607664      0.819539892781      0.774827810105     14.082260551849
  11720.041531341922      1.337598636175      1.217701027240     14.597579856985
  11720.066051076181      2.716529203585      2.264074643551     10.901137828022
  11720.090570810438      5.416012860041      4.357353421727      6.327584982739
  11720.115090544698      8.481224628984      6.951913802903      3.437194141766
  11720.139610278955     10.230922813060      8.925663056951      2.054585698845
  11720.164130013212     10.190439805901      9.874992126703      1.197048684106
  11720.188649747472      9.049790291853      9.892131737014      0.567069437068
  11720.213169481729      7.169684011313      8.632358422741      0.215607580422
  11720.237689215988      4.669254478680      5.998932565695      0.075189544734
  11720.262208950246      2.287289443649      3.064282479530      0.026875187969
  11720.286728684503      0.795651499582      1.090210640715      0.014476028985
  11720.311248418762      0.189843627463      0.261243985313      0.033038131651
```

In the strongest row the mean of xx, yy and zz is 7.09, so before any further broadening σ = 11720.2 eV × (7.09/5e+06) × 2658 Å³/(ħc = 1973.3 eV Å) = 2.24 Mb, as 1 Å² is 100 Mb. The table's scale differs from the bands' by a constant, and on theirs that row is at 2.07 eV.

With the PAW file's arbitrary constant, the hole changes the energy by (-1087.218) − (-1408.261) = 321.043 eV, and the lowest empty level is at -0.913 eV. So on the scale with that constant, which isn't the photon's energy, the transitions begin at 320.130 eV. This site stands for As1, As2, As3, As4, As5, As6, As7, As8.

A hole in Xe2's 1s shell, on a 2×2×1 mesh, with a net moment of 16 μB before it. The net moment is held, since making a hole flips no spin. The settings with the hole are below, and then the last cycles without it and with it.

```
ENCUT = 450
LREAL = Auto
NBANDS = 396
ISMEAR = 0
SIGMA = 0.03
ISPIN = 2
METAGGA = R2SCAN
ICORELEVEL = 2
CLNT = 4
CLN = 1
CLL = 0
CLZ = 1
NELECT = 736.0
NUPDOWN = 16

       N       E                     dE             d eps       ncg     rms          rms(c)
DAV:  16    -0.140823054965E+04    0.13913E-03   -0.16844E-03  6810   0.873E-02    0.439E-02
DAV:  17    -0.140823060637E+04   -0.56718E-04   -0.32202E-04  4230   0.281E-02
   1 F= -.14082306E+04 E0= -.14082306E+04  d E =-.849109E-14  mag=    16.0000
the core state eigenenergies are
 113-  1s -34488.8194  2s  -5390.7867  2p  -4843.1318  3s  -1110.0480  3p   -931.9963
       3d   -668.2444  4s   -200.9930  4p   -144.0289  4d    -60.3863

       N       E                     dE             d eps       ncg     rms          rms(c)
DAV:  15    -0.823538125891E+03    0.22322E-04   -0.22402E-03  6615   0.832E-02    0.898E-02
DAV:  16    -0.823538130177E+03   -0.42860E-05   -0.43539E-04  5460   0.383E-02
   1 F= -.82353813E+03 E0= -.82353813E+03  d E =-.149625E-28  mag=    16.0000
```

The transitions use 1860 bands on a 3×3×1 mesh, and are amplified 5e+07 times. These are VASP's rows round the strongest, with the energy in eV on its own scale and ε₂ along xx, yy and zz, cut of the off-diagonal columns, which aren't used:

```
  34369.881946961425      0.138833106898      0.155164848688      0.007176972118
  34369.906728633461      0.087951656073      0.097544677908      0.017290178649
  34369.931510305498      0.057078020015      0.063087272108      0.056963893399
  34369.956291977542      0.091963003164      0.092533508100      0.132300641828
  34369.981073649578      0.207628076131      0.195171534573      0.203808875878
  34370.005855321615      0.342980972714      0.321385054725      0.227908059418
  34370.030636993659      0.381018074639      0.368364588900      0.218586141747
  34370.055418665695      0.292449329427      0.297944463404      0.199414265209
  34370.080200337732      0.183890360134      0.200597417529      0.169733379010
  34370.104982009776      0.148046364308      0.157958340158      0.136296388168
  34370.129763681813      0.160811911754      0.147738680982      0.109042213048
  34370.154545353849      0.153754844161      0.125437622618      0.096336615888
  34370.179327025886      0.112747448455      0.091177946456      0.092200157322
```

In the strongest row the mean of xx, yy and zz is 0.323, so before any further broadening σ = 34370.0 eV × (0.323/5e+07) × 2658 Å³/(ħc = 1973.3 eV Å) = 0.0299 Mb, as 1 Å² is 100 Mb. The table's scale differs from the bands' by a constant, and on theirs that row is at 5.80 eV.

With the PAW file's arbitrary constant, the hole changes the energy by (-823.538) − (-1408.231) = 584.692 eV, and the lowest empty level is at 0.027 eV. So on the scale with that constant, which isn't the photon's energy, the transitions begin at 584.719 eV. This site stands for Xe1, Xe2, Xe3, Xe4, Xe5, Xe6.

A hole in Xe8's 1s shell, on a 2×2×1 mesh, with a net moment of 16 μB before it. The net moment is held, since making a hole flips no spin. The settings with the hole are below, and then the last cycles without it and with it.

```
ENCUT = 450
LREAL = Auto
NBANDS = 396
ISMEAR = 0
SIGMA = 0.03
ISPIN = 2
METAGGA = R2SCAN
ICORELEVEL = 2
CLNT = 4
CLN = 1
CLL = 0
CLZ = 1
NELECT = 736.0
NUPDOWN = 16

       N       E                     dE             d eps       ncg     rms          rms(c)
DAV:  16    -0.140823054966E+04    0.13913E-03   -0.16844E-03  6810   0.873E-02    0.439E-02
DAV:  17    -0.140823060638E+04   -0.56720E-04   -0.32202E-04  4230   0.281E-02
   1 F= -.14082306E+04 E0= -.14082306E+04  d E =-.849109E-14  mag=    16.0000
the core state eigenenergies are
 113-  1s -34488.8203  2s  -5390.7883  2p  -4843.1333  3s  -1110.0509  3p   -931.9991
       3d   -668.2471  4s   -200.9980  4p   -144.0341  4d    -60.3920

       N       E                     dE             d eps       ncg     rms          rms(c)
DAV:  13    -0.823641661519E+03   -0.87253E-03   -0.10712E-02  6960   0.168E-01    0.138E-01
DAV:  14    -0.823641669832E+03   -0.83121E-05   -0.48383E-04  5475   0.386E-02
   1 F= -.82364167E+03 E0= -.82364167E+03  d E =-.106700E-28  mag=    16.0000
```

The transitions use 1860 bands on a 3×3×1 mesh, and are amplified 5e+07 times. These are VASP's rows round the strongest, with the energy in eV on its own scale and ε₂ along xx, yy and zz, cut of the off-diagonal columns, which aren't used:

```
  34374.487973159325      0.109386027415      0.109343937146      0.111008052183
  34374.512754272640      0.123581011443      0.128236697199      0.086709935724
  34374.537535385956      0.153301783001      0.157158870569      0.072079956758
  34374.562316499272      0.202976127446      0.194975625543      0.063114276862
  34374.587097612595      0.281049581136      0.254356152179      0.057304911660
  34374.611878725911      0.373020681720      0.329276090927      0.056389764569
  34374.636659839227      0.428604532658      0.376526411032      0.062187027609
  34374.661440952543      0.412940375981      0.354508908301      0.071968778439
  34374.686222065859      0.358725082254      0.289163814592      0.081599963965
  34374.711003179174      0.317339125741      0.241159211876      0.089924972243
  34374.735784292498      0.284377945234      0.218856205264      0.094236704742
  34374.760565405813      0.227337878084      0.192847211416      0.089200532728
  34374.785346519129      0.154766986374      0.157908068789      0.076709477642
```

In the strongest row the mean of xx, yy and zz is 0.289, so before any further broadening σ = 34374.6 eV × (0.289/5e+07) × 2658 Å³/(ħc = 1973.3 eV Å) = 0.0268 Mb, as 1 Å² is 100 Mb. The table's scale differs from the bands' by a constant, and on theirs that row is at 10.41 eV.

With the PAW file's arbitrary constant, the hole changes the energy by (-823.642) − (-1408.231) = 584.589 eV, and the lowest empty level is at 0.075 eV. So on the scale with that constant, which isn't the photon's energy, the transitions begin at 584.664 eV. This site stands for Xe7, Xe8.

### AlAsO4, a competing phase

Within 0.02 Å its space group is P3221, and its cell of 18 atoms has these vectors in Å, which fix x, y and z: a₁ = (4.9672, 0.0000, 0.0000); a₂ = (-2.4836, 4.3017, 0.0000); a₃ = (0.0000, 0.0000, 11.1947). Each atom's number in VASP's tables for this cell (a supercell has its own), its site and its fractional coordinates are:

(This output is printed above, under “Field gradients and hyperfine fields at the nuclei of AlAsXeO5, polymorph S16”.)

(This table is printed above, under “Field gradients and hyperfine fields at the nuclei of AlAsXeO5, polymorph S16”.)

Its holes are made in a supercell of 54 atoms, in which a hole's images lie at least 8.6 Å away. The electron leaves the cell, whose charge a uniform background cancels.

With this electronic permittivity, from r²SCAN for independent particles, the images' energy is 0.814 eV.

```
  frequency dependent      REAL DIELECTRIC FUNCTION (independent particle, no local field effects) density-density
     E(ev)        X           Y           Z
  ------------------------------------------------
    0.000000    2.706703    2.706703    2.742902
```

Only the diagonal is shown and used.

A hole in O2's 1s shell, on a 3×3×2 mesh. The settings with the hole are below, and then the last cycles without it and with it.

(This output is printed above, under “Core-level photoemission of AlAsXeO5, polymorph S16”.)

The transitions use 560 bands on a 4×4×3 mesh, and are amplified 10000 times. These are VASP's rows round the strongest, with the energy in eV on its own scale and ε₂ along xx, yy and zz, cut of the off-diagonal columns, which aren't used:

```
    518.844037482933      0.083565712020      0.724682039084      1.643505730758
    518.865617021836      0.157250371524      1.395275132178      3.131919620122
    518.887196560740      0.267666441406      2.417017380045      5.383759018613
    518.908776099643      0.391965065588      3.600570086593      7.963523433257
    518.930355638547      0.505489219318      4.740537964410     10.397087913412
    518.951935177450      0.592181712932      5.674650837329     12.339278639875
    518.973514716354      0.604698470767      5.891207049022     12.731502652984
    518.995094255258      0.491797393501      4.841462236593     10.428321157524
    519.016673794161      0.296449821277      2.937605963212      6.317739398254
    519.038253333065      0.127497523718      1.269346199521      2.728009004651
    519.059832871968      0.038464314958      0.384414654000      0.825891039854
    519.081412410872      0.008081153303      0.081040196251      0.174079649599
    519.102991949776      0.001178628418      0.011857433554      0.025467812937
```

In the strongest row the mean of xx, yy and zz is 6.41, so before any further broadening σ = 519.0 eV × (6.41/10000) × 718 Å³/(ħc = 1973.3 eV Å) = 12.1 Mb, as 1 Å² is 100 Mb. The table's scale differs from the bands' by a constant, and on theirs that row is at 4.27 eV.

With the PAW file's arbitrary constant, the hole changes the energy by (-654.168) − (-525.964) = -128.204 eV, and the lowest empty level is at 4.115 eV. So on the scale with that constant, which isn't the photon's energy, the transitions begin at -124.089 eV. This site stands for O1, O2.

A hole in Al1's 1s shell, on a 3×3×2 mesh. The settings with the hole are below, and then the last cycles without it and with it.

```
ENCUT = 450
LREAL = Auto
NBANDS = 157
ISMEAR = 0
SIGMA = 0.03
NELECT = 296.0
METAGGA = R2SCAN
ICORELEVEL = 2
CLNT = 2
CLN = 1
CLL = 0
CLZ = 1

       N       E                     dE             d eps       ncg     rms          rms(c)
DAV:   8    -0.525867217615E+03    0.51443E-03   -0.12657E-04  2234   0.556E-02    0.795E-02
DAV:   9    -0.525867167313E+03    0.50303E-04   -0.19330E-04  2576   0.819E-02
   1 F= -.52586717E+03 E0= -.52586717E+03  d E =-.978270E-19
the core state eigenenergies are
  37-  1s  -1526.6049

       N       E                     dE             d eps       ncg     rms          rms(c)
DAV:  27    -0.913860723286E+03    0.55352E-04   -0.15149E-04  2832   0.290E-02    0.539E-01
DAV:  28    -0.913860737484E+03   -0.14198E-04   -0.18763E-05  1580   0.161E-02
   1 F= -.91386074E+03 E0= -.91386074E+03  d E =-.657370E-52
```

The transitions use 560 bands on a 4×4×3 mesh, and are amplified 90000 times. These are VASP's rows round the strongest, with the energy in eV on its own scale and ε₂ along xx, yy and zz, cut of the off-diagonal columns, which aren't used:

```
   1519.902698062098      0.000056490055      0.000017688438      0.000000294773
   1519.938264161721      0.003342389912      0.001089682807      0.000021040764
   1519.973830261343      0.080910012091      0.027382572119      0.000619802795
   1520.009396360966      0.837317078236      0.292272853280      0.007671233575
   1520.044962460589      3.864599696153      1.376534827536      0.041784722149
   1520.080528560211      8.380410984227      2.982858135343      0.122940474747
   1520.116094659834      9.272078161970      3.205196009788      0.402630764036
   1520.151660759456      5.740785671408      2.140354864125      1.693071424134
   1520.187226859079      2.300016953263      1.858062710046      3.937611135725
   1520.222792958702      1.088736530051      2.314641255039      4.201270071026
   1520.258359058324      0.954670941235      2.422146205500      3.153208588614
   1520.293925157947      1.168314796563      2.874227640082      3.349401605869
   1520.329491257570      1.656094617875      3.999455760350      4.240824934688
```

In the strongest row the mean of xx, yy and zz is 4.29, so before any further broadening σ = 1520.1 eV × (4.29/90000) × 718 Å³/(ħc = 1973.3 eV Å) = 2.64 Mb, as 1 Å² is 100 Mb. The table's scale differs from the bands' by a constant, and on theirs that row is at 8.57 eV.

With the PAW file's arbitrary constant, the hole changes the energy by (-913.861) − (-525.867) = -387.994 eV, and the lowest empty level is at 4.739 eV. So on the scale with that constant, which isn't the photon's energy, the transitions begin at -383.255 eV. This site stands for Al1.

A hole in As1's 1s shell, on a 3×3×2 mesh. The settings with the hole are below, and then the last cycles without it and with it.

```
ENCUT = 450
LREAL = Auto
NBANDS = 153
ISMEAR = 0
SIGMA = 0.03
METAGGA = R2SCAN
ICORELEVEL = 2
CLNT = 3
CLN = 1
CLL = 0
CLZ = 1
NELECT = 288.0

       N       E                     dE             d eps       ncg     rms          rms(c)
DAV:   6    -0.525984749675E+03    0.98468E-04   -0.60495E-04  3160   0.647E-02    0.280E-02
DAV:   7    -0.525984746914E+03    0.27613E-05   -0.10230E-04  1688   0.277E-02
   1 F= -.52598475E+03 E0= -.52598475E+03  d E =-.636758E-17
the core state eigenenergies are
  46-  1s -11783.8540  2s  -1504.2848  2p  -1322.5875  3s   -194.7325  3p   -137.3297
       3d    -42.2925

       N       E                     dE             d eps       ncg     rms          rms(c)
DAV:  12    -0.208301631425E+03    0.86611E-04   -0.43257E-04  3280   0.835E-02    0.413E-02
DAV:  13    -0.208301600384E+03    0.31041E-04   -0.11485E-04  2040   0.442E-02
   1 F= -.20830160E+03 E0= -.20830160E+03  d E =-.151870E-23
```

The transitions use 560 bands on a 4×4×3 mesh, and are amplified 5e+06 times. These are VASP's rows round the strongest, with the energy in eV on its own scale and ε₂ along xx, yy and zz, cut of the off-diagonal columns, which aren't used:

```
  11723.575507174668      0.032033795152      0.011407553225      0.002435172657
  11723.599899965460      0.313631600945      0.106675580950      0.023430181837
  11723.624292756251      2.026509370276      0.681676276265      0.148812494204
  11723.648685547043      8.542525715439      2.857750639494      0.619821775617
  11723.673078337835     23.274833279082      7.767628004951      1.676622365323
  11723.697471128626     40.639340113745     13.562949611336      2.916387258227
  11723.721863919418     45.194254825573     15.137392404718      3.236620126525
  11723.746256710210     31.945300575505     10.857637163851      2.282554311162
  11723.770649501001     14.490465416464      5.204417783315      1.029866504522
  11723.795042291793      4.611292701440      2.013644884903      0.329603206188
  11723.819435082583      1.854042611842      1.248489155815      0.165346641822
  11723.843827873376      1.839564904101      1.763827716401      0.237419384971
  11723.868220664168      2.236699628694      3.143432307743      0.367140083976
```

In the strongest row the mean of xx, yy and zz is 21.2, so before any further broadening σ = 11723.7 eV × (21.2/5e+06) × 718 Å³/(ħc = 1973.3 eV Å) = 1.81 Mb, as 1 Å² is 100 Mb. The table's scale differs from the bands' by a constant, and on theirs that row is at 5.63 eV.

With the PAW file's arbitrary constant, the hole changes the energy by (-208.302) − (-525.985) = 317.683 eV, and the lowest empty level is at 3.017 eV. So on the scale with that constant, which isn't the photon's energy, the transitions begin at 320.700 eV. This site stands for As1.

### Xe, a competing phase

Within 0.02 Å its space group is Fm-3m, and its cell of 1 atom has these vectors in Å, which fix x, y and z: a₁ = (0.0000, 3.0654, 3.0654); a₂ = (3.0654, 0.0000, 3.0654); a₃ = (3.0654, 3.0654, 0.0000). Each atom's number in VASP's tables for this cell (a supercell has its own), its site and its fractional coordinates are:

```
  1 Xe1   0.50000 0.50000 0.50000
```

| Site | Atoms in the cell | Neighbours (within 1.2 times either atom's nearest, as they are or scaled by covalent radii, with no atom but hydrogen between; a cation among anions lists only those) |
| --- | --- | --- |
| Xe1 | 1 | 12 Xe at 4.34 Å |

Its holes are made in a supercell of 27 atoms, in which a hole's images lie at least 13.0 Å away. The electron leaves the cell, whose charge a uniform background cancels.

With this electronic permittivity, from r²SCAN for independent particles, the images' energy is 0.730 eV.

(This output is printed above, under “Core-level photoemission of AlAsXeO5, polymorph S16”.)

A hole in Xe1's 1s shell, on a 2×2×2 mesh. The settings with the hole are below, and then the last cycles without it and with it.

```
ENCUT = 450
LREAL = Auto
NBANDS = 116
ISMEAR = 0
SIGMA = 0.03
METAGGA = R2SCAN
ICORELEVEL = 2
CLNT = 1
CLN = 1
CLL = 0
CLZ = 1
NELECT = 216.0

       N       E                     dE             d eps       ncg     rms          rms(c)
DAV:   5    -0.643950543087E+03   -0.11575E-03   -0.56099E-05   690   0.278E-02    0.182E-02
DAV:   6    -0.643950546920E+03   -0.38327E-05   -0.83339E-06   645   0.813E-03
   1 F= -.64395055E+03 E0= -.64395055E+03  d E =-.259378E-21
the core state eigenenergies are
   1-  1s -34491.2527  2s  -5393.2196  2p  -4845.5647  3s  -1112.4807  3p   -934.4289
       3d   -670.6771  4s   -203.4254  4p   -146.4613  4d    -62.8185

       N       E                     dE             d eps       ncg     rms          rms(c)
DAV:  12    -0.573065129272E+02    0.55272E-04   -0.15721E-04  1035   0.375E-02    0.112E-01
DAV:  13    -0.573065141414E+02   -0.12142E-05   -0.40503E-05   720   0.164E-02
   1 F= -.57306514E+02 E0= -.57306514E+02  d E =-.355962E-12
```

The transitions use 1020 bands on a 3×3×3 mesh, and are amplified 5e+07 times. These are VASP's rows round the strongest, with the energy in eV on its own scale and ε₂ along xx, yy and zz, cut of the off-diagonal columns, which aren't used:

```
  34368.367602194528      0.218824007018      0.218824007018      0.218824007018
  34368.392325971290      0.347832121617      0.347832121617      0.347832121617
  34368.417049748059      0.395549511583      0.395549511583      0.395549511583
  34368.441773524821      0.427917821478      0.427917821478      0.427917821478
  34368.466497301590      0.567348560096      0.567348560096      0.567348560096
  34368.491221078359      0.767393928156      0.767393928156      0.767393928156
  34368.515944855120      0.873034857282      0.873034857282      0.873034857282
  34368.540668631889      0.812818062531      0.812818062531      0.812818062531
  34368.565392408651      0.635063334691      0.635063334691      0.635063334691
  34368.590116185420      0.418715521066      0.418715521066      0.418715521066
  34368.614839962189      0.229354661675      0.229354661675      0.229354661675
  34368.639563738951      0.116726202542      0.116726202542      0.116726202542
  34368.664287515719      0.084387867967      0.084387867967      0.084387867967
```

In the strongest row the mean of xx, yy and zz is 0.873, so before any further broadening σ = 34368.5 eV × (0.873/5e+07) × 1555 Å³/(ħc = 1973.3 eV Å) = 0.0473 Mb, as 1 Å² is 100 Mb. The table's scale differs from the bands' by a constant, and on theirs that row is at 4.29 eV.

With the PAW file's arbitrary constant, the hole changes the energy by (-57.307) − (-643.951) = 586.644 eV, and the lowest empty level is at 2.523 eV. So on the scale with that constant, which isn't the photon's energy, the transitions begin at 589.168 eV. This site stands for Xe1.

### O2, a competing phase

Within 0.02 Å its space group is P-1, and its cell of 4 atoms has these vectors in Å, which fix x, y and z: a₁ = (3.2505, -0.1197, 0.0290); a₂ = (1.4671, 3.6966, 0.1321); a₃ = (0.0266, 1.5210, 5.4600). Each atom's number in VASP's tables for this cell (a supercell has its own), its site and its fractional coordinates are:

```
  1 O1    0.12196 0.84313 0.00965
  2 O1    0.87804 0.15687 0.99035
  3 O1    0.37761 0.15608 0.49206
  4 O1    0.62239 0.84392 0.50794
```

| Site | Atoms in the cell | Neighbours (within 1.2 times either atom's nearest, as they are or scaled by covalent radii, with no atom but hydrogen between; a cation among anions lists only those) |
| --- | --- | --- |
| O1 | 4 | 1 O at 1.21 Å |

Its holes are made in a supercell of 32 atoms, in which a hole's images lie at least 8.4 Å away. The electron leaves the cell, whose charge a uniform background cancels.

With this electronic permittivity, from r²SCAN for independent particles, the images' energy is 1.308 eV.

(This output is printed above, under “Core-level photoemission of AlAsXeO5, polymorph S16”.)

A hole in O1's 1s shell, on a 3×3×2 mesh, with a net moment of 32 μB before it. The atom's own moment goes from 0.58 to 0.33 μB. The net moment is held, since making a hole flips no spin. The hole pulls an empty level down to the valence top or below it, and the gap, which is negative if an empty level of one spin lies under a filled one of the other, goes from 2.22 to -3.90 eV. Electrons flow into that level, and the charge may spread. The settings with the hole are below, and then the last cycles without it and with it.

(This output is printed above, under “Core-level photoemission of AlAsXeO5, polymorph S16”.)

The transitions use 416 bands on a 4×4×3 mesh, and are amplified 10000 times. These are VASP's rows round the strongest, with the energy in eV on its own scale and ε₂ along xx, yy and zz, cut of the off-diagonal columns, which aren't used:

```
    508.149583613273      0.022118134269      0.001609394511      0.033271481945
    508.173680189392      0.182831786900      0.015133562644      0.289888209124
    508.197776765510      1.391733709614      0.116768457444      2.049851585555
    508.221873341629      6.743294931394      0.570603010058      9.183575224547
    508.245969917747     20.577580493526      1.754621853649     25.888971827890
    508.270066493866     39.533844727339      3.394591853087     45.917620286815
    508.294163069984     47.813663638882      4.131639072700     51.242460836451
    508.318259646103     36.400157494188      3.163494804168     35.982766500099
    508.342356222221     17.441536396532      1.523710332194     15.900196622436
    508.366452798340      5.259692492378      0.461647158867      4.421652253299
    508.390549374458      0.998150426759      0.087977895991      0.773878678577
    508.414645950577      0.119195414689      0.010545738052      0.085251226135
    508.438742526695      0.008956139836      0.000795070860      0.005911560399
```

In the strongest row the mean of xx, yy and zz is 34.4, so before any further broadening σ = 508.3 eV × (34.4/10000) × 528 Å³/(ħc = 1973.3 eV Å) = 46.8 Mb, as 1 Å² is 100 Mb. The table's scale differs from the bands' by a constant, and on theirs that row is at -6.41 eV.

With the PAW file's arbitrary constant, the hole changes the energy by (-310.075) − (-190.206) = -119.869 eV, and the lowest empty level is at -6.418 eV. So on the scale with that constant, which isn't the photon's energy, the transitions begin at -126.287 eV. This site stands for O1.

### The spectra

Each is the mean over directions and sites, broadened by a Gaussian of 0.7 eV and a Lorentzian of 0.4 eV. Energies are counted from where the reference's curve first reaches half its greatest height. Two crystals' maxima need not be the same features. So the reference's whole curve is moved, in steps of 0.01 eV up to 4 either way, and scaled, until it fits the other best by least squares, leaving out the last 4 eV. The misfit is the root mean square of what is left, as a share of the curve's own, and the shift is given only where that is under 15%. Transitions are kept up to 20 eV above the lowest empty level, or until bands run out, so an edge with weak low states ends soon after its main peak. A charged cell's images would raise a tightly bound final state by their energy and lower a free one by as much, so they aren't corrected for. The error bar is the largest of the difference between two crystals' image energies, the fit's own uncertainty, taken as half the range of shifts whose misfit is within a tenth of the best, and the spectra's step of 0.05 eV. In S16 these sites' edges stand in for their element's other sites: O7 and O32 (of 40 sites); Al1 (of 8 sites); As3 (of 8 sites); Xe2 and Xe8 (of 8 sites). A hole on O closes or all but closes the gap in AlAsXeO5, O2, so its charge may spread there.

#### O

The curves' zero, the half height of AlAsO4's, lies at -124.39 eV on the scale with the file's constant. The cross-sections are in Mb per atom.

| Energy (eV) | AlAsXeO5 (S16) | AlAsO4 | O2 |
| --- | --- | --- | --- |
| -4.90 | 0.00429 | 0.00354 | 0.031 |
| -4.65 | 0.00486 | 0.00393 | 0.037 |
| -4.40 | 0.00546 | 0.00436 | 0.0451 |
| -4.15 | 0.00618 | 0.00486 | 0.0561 |
| -3.90 | 0.0072 | 0.00557 | 0.0719 |
| -3.65 | 0.00837 | 0.00639 | 0.0958 |
| -3.40 | 0.0098 | 0.00744 | 0.135 |
| -3.15 | 0.0116 | 0.00866 | 0.206 |
| -2.90 | 0.014 | 0.0101 | 0.363 |
| -2.65 | 0.017 | 0.012 | 0.754 |
| -2.40 | 0.0213 | 0.0144 | 1.63 |
| -2.15 | 0.0286 | 0.0174 | 2.89 |
| -1.90 | 0.0409 | 0.0215 | 3.59 |
| -1.65 | 0.0607 | 0.028 | 2.97 |
| -1.40 | 0.0916 | 0.0375 | 1.7 |
| -1.15 | 0.139 | 0.0509 | 0.792 |
| -0.90 | 0.238 | 0.0737 | 0.383 |
| -0.65 | 0.468 | 0.121 | 0.22 |
| -0.40 | 0.836 | 0.233 | 0.146 |
| -0.15 | 1.1 | 0.496 | 0.107 |
| +0.10 | 1.01 | 0.941 | 0.0835 |
| +0.35 | 0.716 | 1.31 | 0.0684 |
| +0.60 | 0.531 | 1.23 | 0.0614 |
| +0.85 | 0.449 | 0.799 | 0.058 |
| +1.10 | 0.35 | 0.418 | 0.0551 |
| +1.35 | 0.254 | 0.244 | 0.0536 |
| +1.60 | 0.229 | 0.212 | 0.0537 |
| +1.85 | 0.26 | 0.248 | 0.0554 |
| +2.10 | 0.293 | 0.3 | 0.0589 |
| +2.35 | 0.311 | 0.34 | 0.0644 |
| +2.60 | 0.335 | 0.366 | 0.0727 |
| +2.85 | 0.38 | 0.394 | 0.085 |
| +3.10 | 0.491 | 0.432 | 0.103 |
| +3.35 | 0.746 | 0.495 | 0.132 |
| +3.60 | 1.11 | 0.639 | 0.181 |
| +3.85 | 1.3 | 0.922 | 0.276 |
| +4.10 | 1.18 | 1.25 | 0.49 |
| +4.35 | 0.964 | 1.38 | 1.01 |
| +4.60 | 0.856 | 1.24 | 2 |
| +4.85 | 0.82 | 1.06 | 3.06 |
| +5.10 | 0.8 | 0.995 | 3.23 |
| +5.35 | 0.774 | 0.993 | 2.37 |
| +5.60 | 0.734 | 0.99 | 1.47 |
| +5.85 | 0.685 | 0.983 | 1.25 |
| +6.10 | 0.628 | 0.959 | 1.81 |
| +6.35 | 0.581 | 0.924 | 2.73 |
| +6.60 | 0.571 | 0.9 | 3.04 |
| +6.85 | 0.614 | 0.898 | 2.31 |
| +7.10 | 0.717 | 0.907 | 1.27 |
| +7.35 | 0.863 | 0.925 | 0.606 |
| +7.60 | 0.982 | 0.934 | 0.317 |
| +7.85 | 1.03 | 0.885 | 0.198 |
| +8.10 | 1.02 | 0.77 | 0.142 |
| +8.35 | 0.978 | 0.65 | 0.111 |
| +8.60 | 0.905 | 0.567 | 0.0942 |
| +8.85 | 0.819 | 0.511 | 0.0878 |
| +9.10 | 0.749 | 0.461 | 0.0925 |
| +9.35 | 0.702 | 0.418 | 0.107 |
| +9.60 | 0.67 | 0.394 | 0.13 |
| +9.85 | 0.644 | 0.392 | 0.165 |
| +10.10 | 0.625 | 0.398 | 0.222 |
| +10.35 | 0.622 | 0.39 | 0.287 |
| +10.60 | 0.638 | 0.372 | 0.341 |
| +10.85 | 0.65 | 0.37 | 0.389 |
| +11.10 | 0.631 | 0.393 | 0.437 |
| +11.35 | 0.574 | 0.429 | 0.481 |
| +11.60 | 0.508 | 0.466 | 0.51 |
| +11.85 | 0.469 | 0.492 | 0.522 |
| +12.10 | 0.469 | 0.5 | 0.516 |
| +12.35 | 0.486 | 0.486 | 0.496 |
| +12.60 | 0.492 | 0.458 | 0.478 |
| +12.85 | 0.488 | 0.43 | 0.478 |
| +13.10 | 0.479 | 0.416 | 0.482 |
| +13.35 | 0.458 | 0.419 | 0.476 |
| +13.60 | 0.422 | 0.432 | 0.458 |
| +13.85 | 0.384 | 0.443 | 0.443 |
| +14.10 | 0.35 | 0.444 | 0.435 |
| +14.35 | 0.324 | 0.43 | 0.441 |
| +14.60 | 0.306 | 0.405 | 0.46 |
| +14.85 | 0.299 | 0.375 | 0.474 |
| +15.10 | 0.301 | 0.348 | 0.473 |
| +15.35 | 0.308 | 0.334 | 0.466 |
| +15.60 | 0.322 | 0.33 | 0.464 |
| +15.85 | 0.342 | 0.326 | 0.466 |
| +16.10 | 0.363 | 0.319 | 0.461 |
| +16.35 | 0.379 | 0.318 | 0.445 |
| +16.60 | 0.387 | 0.325 | 0.42 |
| +16.85 | 0.389 | 0.341 | 0.389 |
| +17.10 | 0.387 | 0.362 |  |
| +17.35 | 0.386 | 0.381 |  |
| +17.60 | 0.388 | 0.393 |  |
| +17.85 |  | 0.396 |  |
| +18.10 |  | 0.387 |  |
| +18.35 |  | 0.37 |  |
| +18.60 |  | 0.353 |  |
| +18.85 |  | 0.341 |  |
| +19.10 |  | 0.33 |  |

#### Al

The curves' zero, the half height of AlAsO4's, lies at -379.82 eV on the scale with the file's constant. The cross-sections are in Mb per atom.

| Energy (eV) | AlAsXeO5 (S16) | AlAsO4 |
| --- | --- | --- |
| -8.40 | 0 | 0 |
| -8.15 | 0 | 0 |
| -7.90 | 0 | 0 |
| -7.65 | 0 | 0 |
| -7.40 | 0.000633 | 0 |
| -7.15 | 0.000734 | 0 |
| -6.90 | 0.000845 | 0 |
| -6.65 | 0.000964 | 0.000646 |
| -6.40 | 0.0011 | 0.000729 |
| -6.15 | 0.00128 | 0.000835 |
| -5.90 | 0.00174 | 0.000949 |
| -5.65 | 0.00293 | 0.00122 |
| -5.40 | 0.00367 | 0.00205 |
| -5.15 | 0.00425 | 0.00272 |
| -4.90 | 0.00485 | 0.00325 |
| -4.65 | 0.00574 | 0.00382 |
| -4.40 | 0.00724 | 0.00451 |
| -4.15 | 0.00983 | 0.00541 |
| -3.90 | 0.0141 | 0.00665 |
| -3.65 | 0.0199 | 0.00845 |
| -3.40 | 0.0269 | 0.0112 |
| -3.15 | 0.0395 | 0.0158 |
| -2.90 | 0.07 | 0.0241 |
| -2.65 | 0.126 | 0.0418 |
| -2.40 | 0.184 | 0.077 |
| -2.15 | 0.198 | 0.127 |
| -1.90 | 0.166 | 0.167 |
| -1.65 | 0.123 | 0.169 |
| -1.40 | 0.0966 | 0.142 |
| -1.15 | 0.0883 | 0.111 |
| -0.90 | 0.0954 | 0.0935 |
| -0.65 | 0.135 | 0.0949 |
| -0.40 | 0.248 | 0.127 |
| -0.15 | 0.448 | 0.221 |
| +0.10 | 0.614 | 0.394 |
| +0.35 | 0.585 | 0.57 |
| +0.60 | 0.407 | 0.599 |
| +0.85 | 0.254 | 0.468 |
| +1.10 | 0.191 | 0.317 |
| +1.35 | 0.185 | 0.235 |
| +1.60 | 0.194 | 0.207 |
| +1.85 | 0.193 | 0.201 |
| +2.10 | 0.176 | 0.201 |
| +2.35 | 0.157 | 0.202 |
| +2.60 | 0.152 | 0.199 |
| +2.85 | 0.162 | 0.189 |
| +3.10 | 0.177 | 0.171 |
| +3.35 | 0.182 | 0.15 |
| +3.60 | 0.166 | 0.132 |
| +3.85 | 0.137 | 0.118 |
| +4.10 | 0.108 | 0.105 |
| +4.35 | 0.0891 | 0.0912 |
| +4.60 | 0.0816 | 0.0785 |
| +4.85 | 0.0829 | 0.0694 |
| +5.10 | 0.0883 | 0.0652 |
| +5.35 | 0.0927 | 0.0646 |
| +5.60 | 0.0924 | 0.0673 |
| +5.85 | 0.0901 | 0.0767 |
| +6.10 | 0.0899 | 0.0968 |
| +6.35 | 0.0921 | 0.129 |
| +6.60 | 0.0974 | 0.167 |
| +6.85 | 0.106 | 0.198 |
| +7.10 | 0.121 | 0.205 |
| +7.35 | 0.149 | 0.197 |
| +7.60 | 0.195 | 0.192 |
| +7.85 | 0.255 | 0.199 |
| +8.10 | 0.301 | 0.208 |
| +8.35 | 0.301 | 0.205 |
| +8.60 | 0.255 | 0.188 |
| +8.85 | 0.198 | 0.171 |
| +9.10 | 0.161 | 0.163 |
| +9.35 | 0.15 | 0.164 |
| +9.60 | 0.154 | 0.169 |
| +9.85 | 0.156 | 0.173 |
| +10.10 | 0.153 | 0.174 |
| +10.35 | 0.15 | 0.171 |
| +10.60 | 0.151 | 0.166 |
| +10.85 | 0.155 | 0.16 |
| +11.10 | 0.159 | 0.154 |
| +11.35 | 0.162 | 0.148 |
| +11.60 | 0.169 | 0.144 |
| +11.85 | 0.181 | 0.143 |
| +12.10 | 0.187 | 0.145 |
| +12.35 | 0.178 | 0.151 |
| +12.60 | 0.162 | 0.16 |
| +12.85 | 0.148 | 0.165 |
| +13.10 | 0.139 | 0.161 |
| +13.35 | 0.133 | 0.151 |
| +13.60 |  | 0.142 |
| +13.85 |  | 0.136 |
| +14.10 |  | 0.134 |
| +14.35 |  | 0.133 |
| +14.60 |  | 0.131 |
| +14.85 |  | 0.128 |
| +15.10 |  | 0.126 |
| +15.35 |  | 0.126 |

#### As

The curves' zero, the half height of AlAsO4's, lies at 323.02 eV on the scale with the file's constant. The cross-sections are in Mb per atom.

| Energy (eV) | AlAsXeO5 (S16) | AlAsO4 |
| --- | --- | --- |
| -5.90 | 0.00053 | 0 |
| -5.65 | 0.000915 | 0 |
| -5.40 | 0.00112 | 0.000542 |
| -5.15 | 0.00127 | 0.000935 |
| -4.90 | 0.00141 | 0.00114 |
| -4.65 | 0.00158 | 0.00129 |
| -4.40 | 0.00177 | 0.00144 |
| -4.15 | 0.002 | 0.00161 |
| -3.90 | 0.00227 | 0.00181 |
| -3.65 | 0.0026 | 0.00204 |
| -3.40 | 0.00303 | 0.00231 |
| -3.15 | 0.00361 | 0.00265 |
| -2.90 | 0.00436 | 0.00306 |
| -2.65 | 0.00526 | 0.00358 |
| -2.40 | 0.0063 | 0.00424 |
| -2.15 | 0.00768 | 0.00512 |
| -1.90 | 0.00976 | 0.00629 |
| -1.65 | 0.0131 | 0.00795 |
| -1.40 | 0.0186 | 0.0104 |
| -1.15 | 0.0294 | 0.0143 |
| -0.90 | 0.0539 | 0.0211 |
| -0.65 | 0.115 | 0.0352 |
| -0.40 | 0.237 | 0.0686 |
| -0.15 | 0.386 | 0.143 |
| +0.10 | 0.437 | 0.266 |
| +0.35 | 0.337 | 0.385 |
| +0.60 | 0.192 | 0.405 |
| +0.85 | 0.0972 | 0.308 |
| +1.10 | 0.0547 | 0.18 |
| +1.35 | 0.0359 | 0.0941 |
| +1.60 | 0.0251 | 0.0532 |
| +1.85 | 0.0174 | 0.0342 |
| +2.10 | 0.0122 | 0.0233 |
| +2.35 | 0.009 | 0.0159 |
| +2.60 | 0.00732 | 0.0112 |
| +2.85 | 0.00668 | 0.00846 |
| +3.10 | 0.00711 | 0.00706 |
| +3.35 | 0.00871 | 0.00659 |
| +3.60 | 0.0109 | 0.007 |
| +3.85 | 0.0127 | 0.00825 |
| +4.10 | 0.014 | 0.00999 |
| +4.35 | 0.0149 | 0.0115 |
| +4.60 | 0.0151 | 0.0122 |
| +4.85 | 0.0145 | 0.0122 |
| +5.10 | 0.0135 | 0.0122 |
| +5.35 | 0.0126 | 0.0126 |
| +5.60 | 0.0123 | 0.0131 |
| +5.85 | 0.0125 | 0.0135 |
| +6.10 | 0.0126 | 0.0141 |
| +6.35 | 0.0128 | 0.015 |
| +6.60 | 0.0125 | 0.0161 |
| +6.85 | 0.0121 | 0.017 |
| +7.10 | 0.0129 | 0.0171 |
| +7.35 | 0.0156 | 0.017 |
| +7.60 | 0.0199 | 0.0171 |
| +7.85 | 0.0245 | 0.018 |
| +8.10 | 0.0283 | 0.0213 |
| +8.35 | 0.0306 | 0.028 |
| +8.60 | 0.032 | 0.0362 |
| +8.85 | 0.0336 | 0.0423 |
| +9.10 | 0.0361 | 0.0448 |
| +9.35 | 0.0382 | 0.0451 |
| +9.60 | 0.0397 | 0.0442 |
| +9.85 | 0.0437 | 0.0421 |
| +10.10 | 0.055 | 0.0396 |
| +10.35 | 0.0746 | 0.0383 |
| +10.60 | 0.0908 | 0.0381 |
| +10.85 | 0.0879 | 0.0381 |
| +11.10 | 0.0676 | 0.0386 |
| +11.35 | 0.0461 | 0.0395 |
| +11.60 | 0.033 | 0.0407 |
| +11.85 | 0.0277 | 0.0427 |
| +12.10 | 0.0267 | 0.0453 |
| +12.35 | 0.0277 | 0.0463 |
| +12.60 | 0.029 | 0.0442 |
| +12.85 | 0.03 | 0.0396 |
| +13.10 | 0.0302 | 0.0349 |
| +13.35 | 0.0302 | 0.0317 |
| +13.60 | 0.0308 | 0.0301 |
| +13.85 | 0.0322 | 0.0294 |
| +14.10 | 0.0341 | 0.0293 |
| +14.35 | 0.0358 | 0.0297 |
| +14.60 | 0.0365 | 0.0298 |
| +14.85 | 0.0354 | 0.0298 |
| +15.10 | 0.0329 | 0.0306 |
| +15.35 | 0.0309 | 0.0325 |
| +15.60 | 0.0305 | 0.0343 |
| +15.85 | 0.0308 | 0.035 |
| +16.10 |  | 0.0351 |
| +16.35 |  | 0.0352 |

#### Xe

The curves' zero, the half height of Xe's, lies at 590.41 eV on the scale with the file's constant. The cross-sections are in Mb per atom.

| Energy (eV) | AlAsXeO5 (S16) | Xe |
| --- | --- | --- |
| -8.75 | 0 | 0 |
| -8.50 | 0 | 0 |
| -8.25 | 0 | 0 |
| -8.00 | 0 | 0 |
| -7.75 | 0 | 0 |
| -7.50 | 0 | 0 |
| -7.25 | 0 | 0 |
| -7.00 | 0 | 0 |
| -6.75 | 0 | 0 |
| -6.50 | 0 | 0 |
| -6.25 | 0 | 0 |
| -6.00 | 0.0000138 | 0 |
| -5.75 | 0.0000233 | 0 |
| -5.50 | 0.0000287 | 0 |
| -5.25 | 0.0000325 | 0.0000206 |
| -5.00 | 0.0000376 | 0.000028 |
| -4.75 | 0.0000449 | 0.000035 |
| -4.50 | 0.0000541 | 0.0000429 |
| -4.25 | 0.0000662 | 0.0000522 |
| -4.00 | 0.0000833 | 0.0000636 |
| -3.75 | 0.000111 | 0.0000757 |
| -3.50 | 0.00016 | 0.0000877 |
| -3.25 | 0.000234 | 0.000102 |
| -3.00 | 0.000329 | 0.000119 |
| -2.75 | 0.000445 | 0.000141 |
| -2.50 | 0.000574 | 0.000167 |
| -2.25 | 0.00068 | 0.0002 |
| -2.00 | 0.000737 | 0.000242 |
| -1.75 | 0.000769 | 0.000301 |
| -1.50 | 0.000874 | 0.000389 |
| -1.25 | 0.00115 | 0.000525 |
| -1.00 | 0.00171 | 0.000754 |
| -0.75 | 0.00269 | 0.0012 |
| -0.50 | 0.00419 | 0.00211 |
| -0.25 | 0.00592 | 0.0038 |
| +0.00 | 0.00703 | 0.00636 |
| +0.25 | 0.00687 | 0.00923 |
| +0.50 | 0.00615 | 0.011 |
| +0.75 | 0.00584 | 0.0109 |
| +1.00 | 0.0059 | 0.00978 |
| +1.25 | 0.00586 | 0.00905 |
| +1.50 | 0.00567 | 0.00888 |
| +1.75 | 0.00557 | 0.0087 |
| +2.00 | 0.00581 | 0.00798 |
| +2.25 | 0.00637 | 0.00695 |
| +2.50 | 0.00686 | 0.00626 |
| +2.75 | 0.00702 | 0.00611 |
| +3.00 | 0.00706 | 0.00611 |
| +3.25 | 0.00727 | 0.00583 |
| +3.50 | 0.00759 | 0.0052 |
| +3.75 | 0.00795 | 0.00451 |
| +4.00 | 0.00837 | 0.00396 |
| +4.25 | 0.00879 | 0.0035 |
| +4.50 | 0.00895 | 0.00313 |
| +4.75 | 0.00864 | 0.00296 |
| +5.00 | 0.00793 | 0.00301 |
| +5.25 | 0.00714 | 0.0031 |
| +5.50 | 0.00655 | 0.00318 |
| +5.75 | 0.00615 | 0.00333 |
| +6.00 | 0.00571 | 0.00355 |
| +6.25 | 0.00525 | 0.00367 |
| +6.50 | 0.00504 | 0.00369 |
| +6.75 | 0.00517 | 0.00366 |
| +7.00 | 0.00547 | 0.00361 |
| +7.25 | 0.00556 | 0.00368 |
| +7.50 | 0.00527 | 0.00395 |
| +7.75 | 0.00466 | 0.0043 |
| +8.00 | 0.00402 | 0.00463 |
| +8.25 | 0.00362 | 0.00503 |
| +8.50 | 0.00354 | 0.0056 |
| +8.75 | 0.00358 | 0.00623 |
| +9.00 | 0.0036 | 0.00662 |
| +9.25 | 0.00356 | 0.00676 |
| +9.50 | 0.00354 | 0.00684 |
| +9.75 | 0.00358 | 0.00694 |
| +10.00 | 0.00361 | 0.00696 |
| +10.25 | 0.00355 | 0.00685 |
| +10.50 | 0.00349 | 0.00651 |
| +10.75 | 0.0036 | 0.00604 |
| +11.00 | 0.00401 | 0.00574 |
| +11.25 | 0.00463 | 0.00577 |
| +11.50 | 0.00522 | 0.00607 |
| +11.75 | 0.00554 | 0.00654 |
| +12.00 | 0.00553 | 0.00713 |
| +12.25 | 0.00535 | 0.0078 |
| +12.50 | 0.00521 | 0.00832 |
| +12.75 | 0.00526 | 0.00833 |
| +13.00 | 0.00545 | 0.0078 |
| +13.25 |  | 0.00719 |
| +13.50 |  | 0.00706 |
| +13.75 |  | 0.00745 |
| +14.00 |  | 0.00777 |
| +14.25 |  | 0.00759 |
| +14.50 |  | 0.00709 |
| +14.75 |  | 0.0066 |
| +15.00 |  | 0.00634 |
| +15.25 |  | 0.00651 |
| +15.50 |  | 0.00729 |
| +15.75 |  | 0.00856 |
| +16.00 |  | 0.00996 |
| +16.25 |  | 0.0113 |
| +16.50 |  | 0.0123 |
| +16.75 |  | 0.0125 |
| +17.00 |  | 0.0114 |
| +17.25 |  | 0.00947 |
| +17.50 |  | 0.00753 |

| Element | Phase | Fitted shift (eV) | The fit's uncertainty (eV) | Difference of image energies (eV) |
| --- | --- | --- | --- | --- |
| As | AlAsXeO5 (S16) | -0.45 | 0.04 | 0.40 |

| Element | Phase | Reference | Up to five most prominent maxima, in eV (height in Mb) | Misfit to the reference (%) | Shift that aligns them (eV) |
| --- | --- | --- | --- | --- | --- |
| O | AlAsXeO5 (S16) | AlAsO4 | -0.1 (1.11), +3.8 (1.3), +7.9 (1.03) | 28.6 | shapes differ |
| O | AlAsO4 | AlAsO4 | +0.5 (1.34), +4.3 (1.38), +12.0 (0.5), +17.8 (0.396) | the reference |  |
| O | O2 | AlAsO4 | -1.9 (3.59), +5.0 (3.31), +6.5 (3.07), +11.9 (0.523) | 73.1 | shapes differ |
| Al | AlAsXeO5 (S16) | AlAsO4 | -2.2 (0.2), +0.2 (0.629), +3.3 (0.182), +8.2 (0.308), +12.1 (0.187) | 19.6 | shapes differ |
| Al | AlAsO4 | AlAsO4 | -1.8 (0.173), +0.5 (0.611), +8.1 (0.209), +12.8 (0.165) | the reference |  |
| As | AlAsXeO5 (S16) | AlAsO4 | +0.1 (0.439), +10.7 (0.0924) | 12.8 | -0.45 ± 0.40 |
| As | AlAsO4 | AlAsO4 | +0.5 (0.413), +12.3 (0.0463) | the reference |  |
| Xe | AlAsXeO5 (S16) | Xe | +0.1 (0.00711), +4.4 (0.00895), +7.2 (0.00557), +11.8 (0.00557) | 45.7 | shapes differ |
| Xe | Xe | Xe | +0.6 (0.0112), +9.9 (0.00697), +12.6 (0.0084), +14.0 (0.00778), +16.6 (0.0126) | the reference |  |

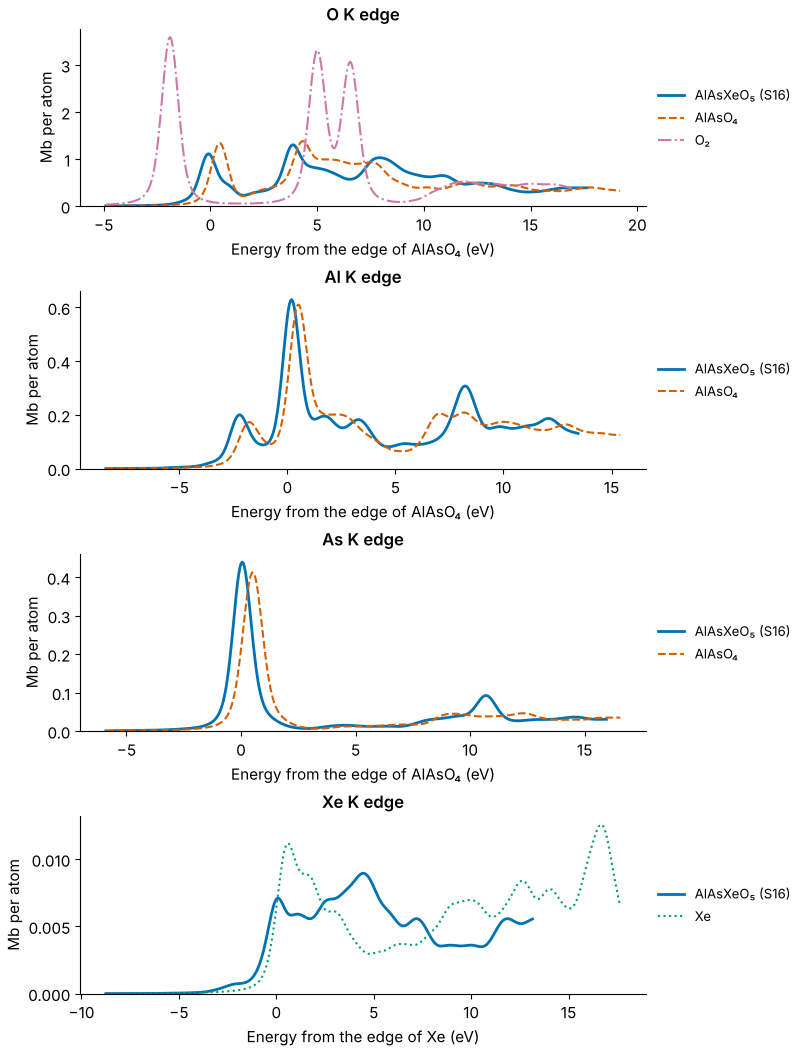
The K edges of a powder of AlAsXeO5 (S16) and of its competing phases, with a whole core hole, in r²SCAN. Lines are broadened by a Gaussian of 0.7 eV and a Lorentzian of 0.4 eV. The hole's lifetime isn't included, and would blur a heavy element's edge much more.

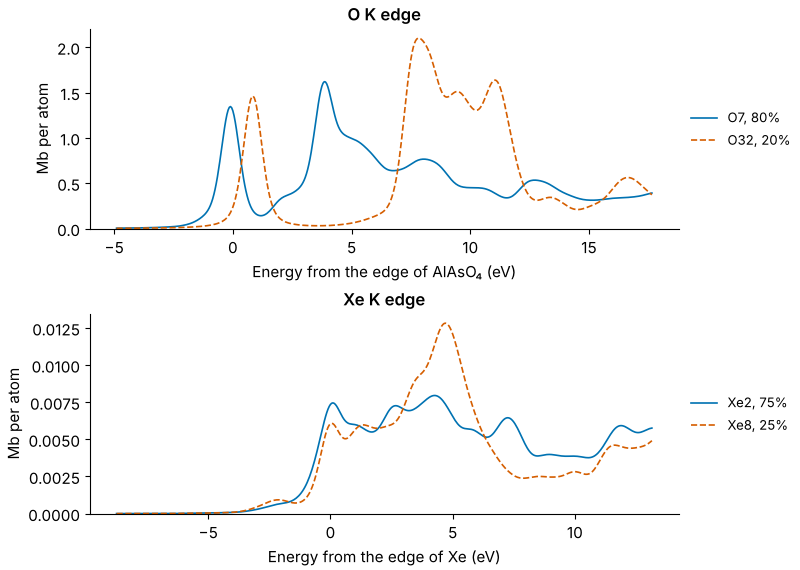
The K edges of single sites of AlAsXeO5 (S16), each with the share of the element's atoms that it stands for.


Each is the whole time from the start to the converged result. Like runs can differ several times over from one machine to another.

```
```

Further known sources of error: forms, sites, paths or phases that the search missed.

## Surface energies, cleavage and equilibrium shape of AlAsXeO₅, polymorph S16

### Set-up

The slabs are cut from polymorph S16, as DFT relaxed it. Some spins start up and the others down, as in the crystal's lowest order. No other order or filling of the orbitals was tried in the slabs. No U is applied. Miller indices refer to the conventional P1 cell with a = 5.535, b = 9.586 and c = 25.042 Å, α = 90.3°, β = 90.0° and γ = 90.0°.

A face's energy γ is what it costs to make a unit of its area, found from a slab with two faces: γ = (E_slab − N e_crystal)/2A, where the slab has N atoms and A is the area of one side. It sets which faces a crystal shows, where it cleaves, and how much small particles or thin films pay for their surface.

The many faces and cuts are ranked first in PET-OMat, an open machine-learned potential trained on PBE and PBE+U, with the D3 dispersion correction added. The faces tried are the lattice's densest planes and those whose planes of atoms lie furthest apart. Each is cut between every two planes of atoms, through a plane whose atoms can be shared between the two sides, and along the path that breaks the weakest bonds, which needn't be flat. Every slab has the crystal's own composition. The lowest cuts are relaxed with their middle held, first in their own symmetry and then after a random shake of 0.1 Å.

### The ranking in PET-OMat

| Face | Spacing of lattice planes (Å) | Widest empty space between planes of atoms (Å) | Faces of its kind, with their opposites |
| --- | --- | --- | --- |
| (001) | 25.04 | 2.76 | 2 |
| (010) | 9.59 | 1.39 | 2 |
| (0 1 −1) | 8.97 | 0.43 | 2 |
| (011) | 8.94 | 0.45 | 2 |
| (0 1 −2) | 7.63 | 0.47 | 2 |
| (012) | 7.59 | 0.40 | 2 |
| (0 1 −3) | 6.31 | 0.26 | 2 |
| (013) | 6.28 | 0.21 | 2 |
| (100) | 5.54 | 1.30 | 2 |
| (1 0 −1) | 5.41 | 0.34 | 2 |
| (110) | 4.79 | 1.51 | 2 |
| (1 −1 0) | 4.79 | 1.44 | 2 |

For the cuts that were relaxed the program returned the following, with energies in J/m². Each relaxation has at most 90 steps, and a shake is kept only if it gains over 0.02 J/m² and 4%. A result is rejected if an atom moves over 3 Å, atoms come too close, the slab swells by 2.4 Å or its surface energy falls below −0.03 J/m², which may also drop a real reconstruction. Broken bonds are counted for one surface cell, whose area is given. A bond's cutoff is put in the widest gap among that pair's distances in the crystal, between 1.15 and 1.4 times the shortest, which gives 2.12 Å for As–O, 2.21 Å for Al–O and 1.54 Å for O–O.

| Face | Atoms | Area (Å²) | Like sides | Broken bonds | Largest move (Å) | As cut | Relaxed | Shaken |
| --- | --- | --- | --- | --- | --- | --- | --- | --- |
| (001) | 64 | 53.1 | no | none | 0.78 | 0.056 | −0.016 (cut to 40 steps, as more were rejected) | rejected |
| (001) | 128 | 106.1 | no | none | 0.51 | 0.050 | 0.011 (cut to 15 steps, as more were rejected) | rejected |
| (001) | 128 | 106.1 | no | none | 0.39 | 0.053 | 0.019 (cut to 15 steps, as more were rejected) | rejected |
| (001) | 64 | 53.1 | no | none | 0.18 | 0.033 | 0.028 (cut to 15 steps, as more were rejected) | rejected |
| (001) | 64 | 53.1 | no | none | 0.25 | 0.049 | 0.044 (cut to 15 steps, as more were rejected) | rejected |
| (011) | 128 | 148.7 | no | 4 Al–O | 1.43 | 0.930 | 0.251 | 0.248 |
| (011) | 128 | 148.7 | no | 4 Al–O | 1.51 | 0.930 | 0.258 | 0.247 |
| (012) | 128 | 175.0 | no | 4 Al–O | 1.20 | 0.805 | 0.303 | 0.293 |
| (012) | 128 | 175.0 | no | 4 Al–O | 1.31 | 0.806 | 0.309 | 0.299 |
| (011) | 128 | 148.7 | no | 4 Al–O | 1.21 | 0.934 | 0.319 | 0.305 |
| (013) | 128 | 211.6 | no | 4 Al–O | 1.26 | 0.675 | 0.326 | 0.323 |
| (011) | 128 | 148.7 | no | 4 Al–O | 1.19 | 0.928 | 0.418 | 0.414 |
| (0 1 −3) | 128 | 210.6 | no | 4 Al–O | 1.17 | 0.702 | 0.452 | 0.450 |
| (0 1 −2) | 128 | 174.2 | no | 4 Al–O | 1.21 | 0.833 | 0.480 | 0.475 |
| (0 1 −2) | 128 | 174.2 | no | 4 Al–O | 1.23 | 0.832 | 0.534 | 0.490 |
| (0 1 −1) | 128 | 148.2 | no | 4 Al–O | 1.27 | 0.949 | 0.508 | 0.508 |
| (110) | 128 | 277.2 | no | 8 Al–O | 1.30 | 0.988 | 0.552 | 0.551 |
| (010) | 64 | 138.6 | no | 4 Al–O | 1.29 | 0.988 | 0.554 | 0.553 |
| (010) | 64 | 138.6 | no | 4 Al–O | 1.30 | 0.990 | 0.559 | 0.557 |
| (013) | 128 | 211.6 | no | 5 As–O, 3 Al–O | 2.09 | 1.130 | 0.569 | 0.561 |
| (100) | 128 | 240.1 | no | 8 Al–O | 1.32 | 1.040 | 0.569 | 0.559 |
| (100) | 128 | 240.1 | no | 7 Al–O, 1 As–O | 1.80 | 1.084 | 0.587 | 0.581 |
| (1 −1 0) | 128 | 277.2 | no | 6 Al–O, 2 As–O | 1.30 | 1.029 | 0.609 | 0.607 |
| (0 1 −1) | 128 | 148.2 | no | 4 As–O | 1.61 | 1.043 | 0.613 | 0.604 |
| (010) | 64 | 138.6 | no | 2 Al–O, 2 As–O | 1.35 | 1.076 | 0.614 | 0.613 |
| (010) | 64 | 138.6 | no | 2 Al–O, 2 As–O | 1.12 | 1.075 | 0.616 | 0.613 |
| (0 1 −3) | 128 | 210.6 | no | 2 As–O, 6 Al–O | 2.90 | 1.196 | 0.656 | 0.620 |
| (1 0 −1) | 128 | 245.8 | no | 8 Al–O | 1.28 | 1.019 | 0.692 | 0.689 |
| (010) | 64 | 138.6 | no | 4 Al–O | 1.22 | 1.007 | 0.733 | 0.726 |
| (1 −1 0) | 128 | 277.2 | no | 8 Al–O | 1.22 | 0.998 | 0.778 | 0.747 |
| (1 −1 0) | 128 | 277.2 | no | 8 Al–O | 1.48 | 1.003 | 0.787 | 0.753 |
| (1 0 −1) | 128 | 245.8 | no | 8 Al–O | 2.82 | 1.024 | 0.762 | 0.761 |
| (010) | 64 | 138.6 | no | 4 Al–O | 1.23 | 1.004 | 0.763 | 0.762 |
| (110) | 128 | 277.2 | no | 8 Al–O | 1.17 | 1.001 | 0.782 | 0.782 |
| (110) | 128 | 277.2 | no | 8 Al–O | 1.20 | 1.005 | 0.809 | 0.794 |

A face's best cut is its lowest, though a tie within 5% goes to one with like sides, and then to the one with fewest atoms.

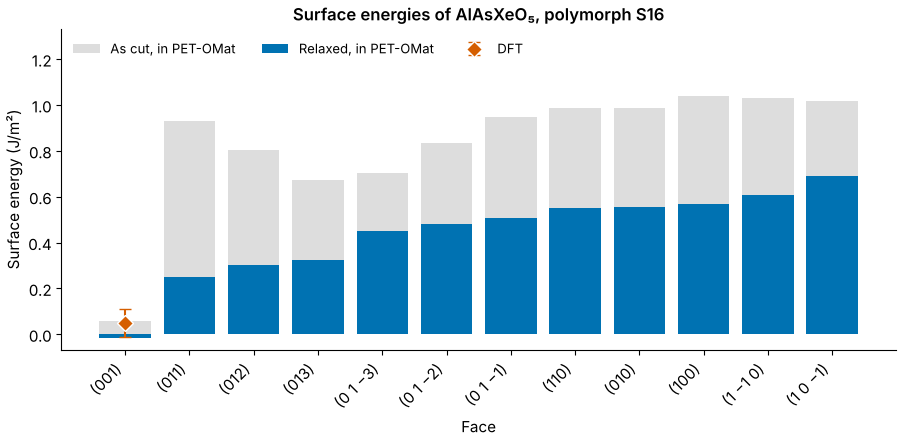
The energy of each face's best cut, before and after relaxing in PET-OMat, and in DFT for the faces that were run there, with their numerical errors where those are larger than the markers.

### Slabs in DFT

The face (001) is calculated in r²SCAN+rVV10, in VASP with a 600 eV cutoff. Each run starts from PET-OMat's slab. After each DFT point, the next geometry is the least of PET-OMat's energy with its slope corrected to DFT's forces, within 0.2 Å.

#### The (001) face

The slab has 64 atoms in 1 repeat of the crystal, and as cut is 24.9 Å thick between its outermost atoms, with 14.3 Å of vacuum. Its surface cell is 5.535 by 9.586 Å at 90.0°, with an area of 53.06 Å², and its k-mesh is 3×2×1. The cut breaks no bond of the crystal's first shells. For speed the projectors are applied in real space, here and in the crystal's run. Its two sides differ, so a dipole correction is applied, and the energy is the mean of the two. The 46 atoms nearest the middle are held.

The crystal itself is calculated first, in a cell with the same surface vectors and a 3×2×1 mesh, so that errors of the mesh cancel. VASP printed:

```
  FREE ENERGIE OF THE ION-ELECTRON SYSTEM (eV)
  ---------------------------------------------------
  free  energy   TOTEN  =      -689.44110663 eV

  energy  without entropy=     -689.44110663  energy(sigma->0) =     -689.44110663

 POSITION                                       TOTAL-FORCE (eV/Angst)
 -----------------------------------------------------------------------------------
      1.73553      6.29060     15.90439        -0.000791     -0.000487      0.013957
      1.76595      9.37069      5.63377         0.001929     -0.003064     -0.020016
      4.53374      7.76128      6.19388        -0.002373      0.002174     -0.011603
      3.18386      6.99435      3.93891         0.025283      0.005256      0.026823
      0.35701      6.99264      3.94690        -0.027252      0.011023      0.005289
      4.54071      9.33582      3.95123        -0.008887     -0.031632     -0.017340
      3.08633      7.06901     18.15753        -0.024392     -0.017916     -0.015449
      0.37834      7.07133     18.15375         0.026303     -0.020288     -0.003975
      1.72815      4.72811     18.15658         0.008045      0.020735     -0.010849
      4.49848      4.69521     16.46172         0.000853     -0.002524      0.010125
      1.77909      6.17669      6.28227         0.003136      0.007670      0.002219
      1.73110      9.48906     15.25173         0.000379     -0.003821     -0.018335
      4.49755      7.88409     15.81414        -0.000549     -0.004609     -0.009271
      3.14630      7.10570     13.56175         0.023867      0.004205      0.011685
      0.31761      7.10279     13.56486        -0.023313      0.007536      0.007088
      4.50348      9.44862     13.56731        -0.003988     -0.029963     -0.000272
      3.12565      6.95451      8.53990        -0.019543     -0.007595     -0.021376
      0.42019      6.95442      8.53088         0.023105     -0.012426     -0.002584
      1.77078      4.60898      8.52362         0.009418      0.029717      0.005620
      4.54727      4.57428      6.84704        -0.003241      0.000154      0.019293
      4.49861      1.50275     15.90244        -0.002470     -0.000241      0.010626
      4.54426      4.57436      5.63723        -0.001159     -0.000587     -0.017001
      1.78729      2.96749      6.18576         0.001840     -0.002011     -0.013656
      0.41758      2.20043      3.93986         0.033352      0.011000      0.000022
      3.12635      2.20346      3.92013        -0.012521      0.002199      0.043682
      1.76443      4.54412      3.94617         0.014950     -0.028248     -0.008882
      0.31851      2.27958     18.15157        -0.027375     -0.015287      0.000231
      3.14704      2.27878     18.15412         0.019565     -0.011898     -0.011209
      4.50306     -0.06528     18.14669        -0.006349      0.032876      0.014651
      1.72995      9.48690     16.46154         0.000866     -0.001101      0.018213
      4.52724      1.39035      6.27574        -0.003538      0.003501      0.003089
      4.50251      4.69533     15.25188        -0.001530     -0.003243     -0.011290
      1.73553      3.09765     15.81487         0.002122     -0.005466     -0.007575
      0.38215      2.30953     13.56581         0.025123      0.016965      0.007165
      3.08600      2.31110     13.56215        -0.016649      0.008847      0.019160
      1.73307      4.65574     13.56428         0.005445     -0.024745      0.010044
      0.35924      2.16318      8.51959        -0.025796     -0.011370      0.000445
      3.18843      2.16115      8.53952         0.010493     -0.004008     -0.037647
      4.54446      9.40497      8.51979        -0.013206      0.032984      0.010638
      1.76757      9.36295      6.84356         0.001855      0.002459      0.021371
      4.49876      7.88635     17.54847         0.005539     -0.007719     -0.007003
      1.77204      6.17684      4.54842        -0.002407      0.003472      0.002819
      4.53930      7.76847      7.92728        -0.001259      0.005957      0.016324
      1.73324      6.28862     14.16954         0.003618     -0.003128      0.000798
      1.73323      3.09609     17.54927         0.002189     -0.003780     -0.004026
      4.53605      1.38668      4.54116        -0.000681      0.006105     -0.000920
      1.77706      2.97590      7.92047         0.000416      0.000780      0.008321
      4.50076      1.49625     14.16864         0.004386     -0.004038     -0.003178
      1.73228      6.29011     17.57599        -0.006710     -0.003134     -0.001189
      4.53713      7.77135      4.52333         0.011193      0.019477      0.008460
      1.77454      6.17435      7.95307        -0.025221     -0.008610      0.025362
      4.49981      7.88495     14.14292         0.005841      0.025467     -0.020207
      4.50011      1.49902     17.57331        -0.004846     -0.009362     -0.013609
      1.77480      2.97811      4.51419        -0.009436      0.012975      0.007573
      4.53828      1.38313      7.94691        -0.001511     -0.009332      0.007108
      1.73428      3.09332     14.14369         0.006023      0.012089     -0.042975
      1.71078      2.85696     23.66349         0.002469      0.001965     -0.008738
      1.78316      9.30385      1.42103        -0.002628      0.009532     -0.005267
      4.48133      4.59019     20.74407         0.002480      0.005946      0.002969
      4.54503      7.86904     23.49651        -0.003152     -0.001269      0.001138
      4.51226      4.69665      1.37806         0.001330     -0.001377     -0.004885
      1.75003     -0.09740     20.64283         0.000096     -0.004171      0.013060
      1.75475      9.43377     11.04846        -0.001645     -0.002296     -0.002876
      4.52195      4.63408     11.04786         0.000909     -0.002320     -0.002167
 -----------------------------------------------------------------------------------
    total drift:                               -0.015921      0.036056      0.054301
```

Its 64 atoms have −689.4411 eV, or −10.77252 eV each, and its largest force is 0.045 eV/Å. Those leftover forces are taken off the slab's, and the work that they do is added back to its energy, so that only the face moves the atoms.

The slab's point 1:

```
       N       E                     dE             d eps       ncg     rms          rms(c)
DAV:   1    -0.688845703741E+03   -0.68885E+03   -0.12002E+01  6176   0.159E+01    0.559E+00
DAV:   2    -0.688866883175E+03   -0.21179E-01   -0.76896E-01  6840   0.302E+00    0.485E+00
DAV:   3    -0.688836976050E+03    0.29907E-01   -0.35472E-01  8192   0.241E+00    0.220E+00
DAV:   4    -0.688841697806E+03   -0.47218E-02   -0.53241E-02  6696   0.731E-01    0.117E+00
DAV:   5    -0.688832579052E+03    0.91188E-02   -0.55642E-02  8024   0.130E+00    0.261E-01
DAV:   6    -0.688832858048E+03   -0.27900E-03   -0.85916E-03  6232   0.314E-01    0.216E-01
DAV:   7    -0.688832532305E+03    0.32574E-03   -0.19972E-03  7736   0.225E-01    0.101E-01
DAV:   8    -0.688832546340E+03   -0.14035E-04   -0.56077E-04  6328   0.861E-02    0.723E-02
DAV:   9    -0.688832502883E+03    0.43456E-04   -0.15510E-04  6040   0.776E-02    0.250E-02
DAV:  10    -0.688832519636E+03   -0.16753E-04   -0.84042E-05  4864   0.296E-02
   1 F= -.68883252E+03 E0= -.68883252E+03  d E =-.543809E-27  mag=    -0.0000

  FREE ENERGIE OF THE ION-ELECTRON SYSTEM (eV)
  ---------------------------------------------------
  free  energy   TOTEN  =      -688.83251964 eV

  energy  without entropy=     -688.83251964  energy(sigma->0) =     -688.83251964

 dipolmoment           0.000000      0.000000     -0.040208 electrons x Angstroem

 POSITION                                       TOTAL-FORCE (eV/Angst)
 -----------------------------------------------------------------------------------
      3.21941      2.36823     12.45463        -0.009405     -0.021836      0.103015
      3.26739      6.85164     12.46572         0.055848      0.070048      0.096005
      0.52341      2.02827     12.47612        -0.137461      0.061074      0.005763
      1.58562      4.54213     12.49118         0.082247     -0.018463     -0.020126
      0.44745      7.15273     12.48418        -0.078286      0.019256      0.037717
      4.36533      9.33598     12.50069         0.082497     -0.062953     -0.047173
      1.76595      9.37069     14.16183         0.003532     -0.004648     -0.007453
      4.54426      4.57436     14.16529        -0.003372      0.003430     -0.006787
      1.78729      2.96749     14.71383        -0.001835     -0.005492     -0.012602
      4.53374      7.76128     14.72194        -0.015695     -0.039956     -0.027743
      4.52724      1.39035     14.80380        -0.002661      0.024338     -0.009522
      1.77909      6.17669     14.81034         0.009306      0.010824     -0.033884
      1.76757      9.36295     15.37162         0.001408      0.004308      0.034281
      4.54727      4.57428     15.37510        -0.002813      0.000604      0.028848
      0.35924      2.16318     17.04765        -0.027932     -0.009642     -0.003332
      4.54446      9.40497     17.04785        -0.013590      0.031782      0.003711
      1.77078      4.60898     17.05168         0.008600      0.033485     -0.002106
      0.42019      6.95442     17.05894         0.021555     -0.010807     -0.014788
      3.18843      2.16115     17.06758         0.007149      0.000792     -0.052421
      3.12565      6.95451     17.06796        -0.021780     -0.008924     -0.033266
      3.14630      7.10570     22.08981         0.026874      0.005671      0.026836
      3.08600      2.31110     22.09022        -0.018020      0.012147      0.030610
      1.73307      4.65574     22.09234         0.004169     -0.028997      0.021976
      0.31761      7.10279     22.09292        -0.024802      0.007882      0.022877
      0.38215      2.30953     22.09387         0.027120      0.021090      0.021124
      4.50348      9.44862     22.09537        -0.005955     -0.033600      0.014199
      1.73110      9.48906     23.77979         0.000391     -0.001234     -0.082056
      4.50251      4.69533     23.77994        -0.000990     -0.001641     -0.069728
      4.49755      7.88409     24.34220         0.009916     -0.007765      0.083451
      1.73553      3.09765     24.34293         0.011358      0.007690      0.085494
      4.49861      1.50275     24.43050        -0.021435     -0.000908      0.081187
      1.73553      6.29060     24.43245        -0.010047     -0.020178      0.079575
      1.72995      9.48690     24.98960        -0.000243      0.005240     -0.019135
      4.49848      4.69521     24.98978         0.001436     -0.005506     -0.027335
      4.84151      9.52477     26.64817        -0.326436      0.189054     -0.084262
      0.15699      2.55820     26.64206        -0.027410     -0.366647     -0.128269
      0.21283      6.76912     26.65380         0.144855      0.226851     -0.056919
      2.98216      1.98242     26.65495         0.301897      0.210088     -0.102792
      2.07382      4.73409     26.65902        -0.279213      0.105195     -0.085881
      2.90188      7.37926     26.64659         0.073174     -0.414003     -0.071624
      4.53605      1.38669     13.06922         0.084355      0.138496     -0.030079
      1.77204      6.17684     13.07648         0.020640      0.052818     -0.018130
      1.77706      2.97590     16.44853         0.005472     -0.010649      0.021815
      4.53930      7.76847     16.45534        -0.004124      0.001400      0.024835
      4.50076      1.49625     22.69670        -0.003305     -0.008060     -0.034004
      1.73324      6.28862     22.69760        -0.001719     -0.003985     -0.029162
      4.49876      7.88635     26.07653         0.019894     -0.004429      0.146780
      1.73323      3.09609     26.07733         0.143482      0.028606      0.071311
      1.77480      2.97811     13.04225         0.127757     -0.065291      0.048177
      4.53713      7.77135     13.05139        -0.005278     -0.032484      0.058535
      4.53828      1.38313     16.47497        -0.004781     -0.009504      0.033933
      1.77454      6.17435     16.48113        -0.007513      0.028219      0.022461
      4.49981      7.88495     22.67098         0.001039      0.007376     -0.060792
      1.73428      3.09332     22.67176         0.003887     -0.000731     -0.078200
      4.50011      1.49902     26.10137         0.024826     -0.183790     -0.003889
      1.73228      6.29011     26.10405         0.039206      0.046575      0.032192
      1.47709      3.32864      6.50170         0.016283     -0.010900      0.022198
      4.94539      5.07682      9.89538        -0.101948     -0.088780     -0.158453
      2.34786      0.02995      9.84177        -0.122278     -0.031648     -0.138953
      4.52195      4.63408     19.57592         0.000550     -0.002672      0.001427
      1.75475      9.43377     19.57652        -0.001574     -0.003423     -0.000016
      1.78717      9.45931     29.27153        -0.000225      0.027473      0.069445
      4.63115      4.06046     29.27889        -0.066717      0.150656      0.233983
      4.70849      7.64493     32.20746        -0.011882     -0.012924     -0.012884
 -----------------------------------------------------------------------------------
    total drift:                                0.000431      0.042808     -0.105752
```

The slab's point 2:

```
       N       E                     dE             d eps       ncg     rms          rms(c)
DAV:   1    -0.661121733236E+03   -0.66112E+03   -0.55394E+03  6504   0.230E+02    0.147E+01
DAV:   2    -0.689201033959E+03   -0.28079E+02   -0.27831E+02  6248   0.455E+01    0.658E+00
DAV:   3    -0.689673647780E+03   -0.47261E+00   -0.78310E+00  6976   0.877E+00    0.583E+00
DAV:   4    -0.689180267638E+03    0.49338E+00   -0.72025E-01  7704   0.361E+00    0.351E+00
DAV:   5    -0.689061986668E+03    0.11828E+00   -0.12955E+00  7304   0.426E+00    0.188E+00
DAV:   6    -0.689049572445E+03    0.12414E-01   -0.36954E-01  7136   0.325E+00    0.620E-01
DAV:   7    -0.689056056665E+03   -0.64842E-02   -0.59122E-02  6392   0.758E-01    0.582E-01
DAV:   8    -0.689054953130E+03    0.11035E-02   -0.54109E-03  7240   0.460E-01    0.370E-01
DAV:   9    -0.689055368710E+03   -0.41558E-03   -0.54370E-03  6576   0.275E-01    0.123E-01
DAV:  10    -0.689055211416E+03    0.15729E-03   -0.11519E-03  7320   0.189E-01    0.629E-02
DAV:  11    -0.689055219404E+03   -0.79879E-05   -0.37617E-04  6352   0.808E-02    0.314E-02
DAV:  12    -0.689055229001E+03   -0.95973E-05   -0.66530E-05  4768   0.362E-02
   1 F= -.68905523E+03 E0= -.68905523E+03  d E =-.699232E-28  mag=    -0.0000

  FREE ENERGIE OF THE ION-ELECTRON SYSTEM (eV)
  ---------------------------------------------------
  free  energy   TOTEN  =      -689.05522900 eV

  energy  without entropy=     -689.05522900  energy(sigma->0) =     -689.05522900

 dipolmoment           0.000000      0.000000     -0.000419 electrons x Angstroem
```

The slab's point 3:

```
       N       E                     dE             d eps       ncg     rms          rms(c)
DAV:   1    -0.662619954945E+03   -0.66262E+03   -0.55016E+03  6576   0.230E+02    0.146E+01
DAV:   2    -0.689097437653E+03   -0.26477E+02   -0.26307E+02  6552   0.434E+01    0.623E+00
DAV:   3    -0.689592125367E+03   -0.49469E+00   -0.75676E+00  7120   0.865E+00    0.551E+00
DAV:   4    -0.689152660538E+03    0.43946E+00   -0.66482E-01  7712   0.341E+00    0.333E+00
DAV:   5    -0.689092322709E+03    0.60338E-01   -0.14262E+00  7120   0.429E+00    0.202E+00
DAV:   6    -0.689052513156E+03    0.39810E-01   -0.40913E-01  7224   0.359E+00    0.659E-01
DAV:   7    -0.689060926421E+03   -0.84133E-02   -0.77483E-02  6664   0.766E-01    0.597E-01
DAV:   8    -0.689059457814E+03    0.14686E-02   -0.56861E-03  7536   0.433E-01    0.361E-01
DAV:   9    -0.689060406491E+03   -0.94868E-03   -0.43566E-03  6600   0.250E-01    0.105E-01
DAV:  10    -0.689060335915E+03    0.70575E-04   -0.89344E-04  7008   0.156E-01    0.578E-02
DAV:  11    -0.689060392810E+03   -0.56894E-04   -0.33812E-04  5928   0.573E-02    0.276E-02
DAV:  12    -0.689060409290E+03   -0.16480E-04   -0.41332E-05  3872   0.420E-02
   1 F= -.68906041E+03 E0= -.68906041E+03  d E =-.616111E-11  mag=    -0.0000

  FREE ENERGIE OF THE ION-ELECTRON SYSTEM (eV)
  ---------------------------------------------------
  free  energy   TOTEN  =      -689.06040929 eV

  energy  without entropy=     -689.06040929  energy(sigma->0) =     -689.06040929

 dipolmoment           0.000000      0.000000      0.016857 electrons x Angstroem
```

The slab's point 4, which is its lowest:

```
       N       E                     dE             d eps       ncg     rms          rms(c)
DAV:   1    -0.659246111130E+03   -0.65925E+03   -0.57632E+03  6632   0.232E+02    0.168E+01
DAV:   2    -0.689183804161E+03   -0.29938E+02   -0.29807E+02  6392   0.457E+01    0.650E+00
DAV:   3    -0.689675514712E+03   -0.49171E+00   -0.78364E+00  6880   0.886E+00    0.580E+00
DAV:   4    -0.689241349218E+03    0.43417E+00   -0.61542E-01  7712   0.329E+00    0.370E+00
DAV:   5    -0.689099565486E+03    0.14178E+00   -0.10784E+00  6808   0.369E+00    0.169E+00
DAV:   6    -0.689109948006E+03   -0.10383E-01   -0.30750E-01  7072   0.302E+00    0.649E-01
DAV:   7    -0.689114115457E+03   -0.41675E-02   -0.52769E-02  6776   0.899E-01    0.544E-01
DAV:   8    -0.689114186823E+03   -0.71365E-04   -0.11939E-02  7976   0.514E-01    0.388E-01
DAV:   9    -0.689114067679E+03    0.11914E-03   -0.83407E-03  6976   0.439E-01    0.104E-01
DAV:  10    -0.689114007191E+03    0.60488E-04   -0.14517E-03  6688   0.194E-01    0.787E-02
DAV:  11    -0.689114021293E+03   -0.14102E-04   -0.43165E-04  6312   0.888E-02    0.417E-02
DAV:  12    -0.689114036002E+03   -0.14709E-04   -0.15583E-04  6024   0.602E-02
   1 F= -.68911404E+03 E0= -.68911404E+03  d E =-.592867E-36  mag=    -0.0000

  FREE ENERGIE OF THE ION-ELECTRON SYSTEM (eV)
  ---------------------------------------------------
  free  energy   TOTEN  =      -689.11403600 eV

  energy  without entropy=     -689.11403600  energy(sigma->0) =     -689.11403600

 dipolmoment           0.000000      0.000000     -0.014256 electrons x Angstroem

 POSITION                                       TOTAL-FORCE (eV/Angst)
 -----------------------------------------------------------------------------------
      3.10458      2.16823     12.44691         0.044575      0.092129      0.091962
      3.14889      7.05164     12.47005         0.079121     -0.074503     -0.001232
      0.39820      2.22827     12.46679         0.126898      0.082150      0.026338
      1.78562      4.54421     12.47282         0.069348     -0.026124     -0.025223
      0.32944      6.95273     12.47194         0.054308     -0.007077     -0.024301
      4.56533      9.33706     12.48081         0.075588     -0.068721     -0.024974
      1.76595      9.37069     14.16183        -0.001816     -0.000689     -0.016242
      4.54426      4.57436     14.16529        -0.005579      0.000237     -0.012868
      1.78729      2.96749     14.71383         0.003572      0.004413     -0.011126
      4.53374      7.76128     14.72194         0.013507     -0.011656      0.000618
      4.52724      1.39035     14.80380        -0.004385      0.010269      0.017447
      1.77909      6.17669     14.81034         0.000950      0.001061     -0.005535
      1.76757      9.36295     15.37162         0.001673      0.004293      0.016071
      4.54727      4.57428     15.37510        -0.002927      0.000458      0.011752
      0.35924      2.16318     17.04765        -0.024594     -0.007611     -0.001817
      4.54446      9.40497     17.04785        -0.013349      0.031376      0.011639
      1.77078      4.60898     17.05168         0.009308      0.028547      0.001816
      0.42019      6.95442     17.05894         0.020815     -0.010405     -0.008433
      3.18843      2.16115     17.06758         0.003981      0.002640     -0.047212
      3.12565      6.95451     17.06796        -0.020312     -0.008218     -0.031212
      3.14630      7.10570     22.08981         0.020525      0.002188      0.019224
      3.08600      2.31110     22.09022        -0.016288      0.011070      0.021353
      1.73307      4.65574     22.09234         0.003847     -0.024232      0.013381
      0.31761      7.10279     22.09292        -0.020445      0.005546      0.012670
      0.38215      2.30953     22.09387         0.023481      0.018794      0.012135
      4.50348      9.44862     22.09537        -0.006484     -0.028721      0.001405
      1.73110      9.48906     23.77979        -0.000444     -0.001183     -0.024549
      4.50251      4.69533     23.77994        -0.002109     -0.001384     -0.014540
      4.49755      7.88409     24.34220        -0.007975     -0.015465     -0.008137
      1.73553      3.09765     24.34293        -0.010482     -0.001786      0.009489
      4.49861      1.50275     24.43050        -0.013997      0.016218      0.007666
      1.73553      6.29060     24.43245        -0.008569     -0.001721      0.020823
      1.72995      9.48690     24.98960         0.006529     -0.000088      0.013161
      4.49848      4.69521     24.98978         0.007884     -0.003862      0.003678
      4.64151      9.52058     26.66536        -0.141445      0.069152      0.022965
      0.26985      2.35888     26.67866         0.060367      0.146391     -0.002731
      0.31878      6.96912     26.67724         0.084380     -0.094764      0.014837
      3.09247      2.18242     26.67713         0.086130     -0.030428      0.011198
      1.87382      4.72917     26.67696        -0.112336      0.004343      0.011386
      3.01984      7.17926     26.68398         0.064237      0.008542     -0.033831
      4.53605      1.38669     13.06922        -0.034439     -0.003840      0.010496
      1.77204      6.17684     13.07648        -0.080335      0.041692     -0.026688
      1.77706      2.97590     16.44853         0.005173     -0.008295      0.023121
      4.53930      7.76847     16.45534        -0.001840      0.003459      0.011790
      4.50076      1.49625     22.69670        -0.002446     -0.006827     -0.001709
      1.73324      6.28862     22.69760        -0.001788     -0.001440     -0.004603
      4.49876      7.88635     26.07653        -0.064651     -0.004848      0.028405
      1.73323      3.09609     26.07733        -0.019054     -0.017031      0.019152
      1.77480      2.97811     13.04225        -0.139211     -0.034116     -0.039000
      4.53713      7.77135     13.05139        -0.157776      0.111690     -0.006675
      4.53828      1.38313     16.47497        -0.005989     -0.015397      0.018682
      1.77454      6.17435     16.48113        -0.010451      0.029031      0.006373
      4.49981      7.88495     22.67098        -0.001558      0.006588     -0.010580
      1.73428      3.09332     22.67176         0.000302     -0.003966     -0.037330
      4.50011      1.49902     26.10137         0.072705     -0.133554     -0.026143
      1.73228      6.29011     26.10405         0.029111      0.060069      0.020215
      1.78051      3.53816      6.62227        -0.009641     -0.021421     -0.000194
      4.48665      4.82436      9.69425         0.011978     -0.020705      0.063185
      1.97840      0.12857      9.88643        -0.041941     -0.074621     -0.081739
      4.52195      4.63408     19.57592         0.000559     -0.002666      0.001367
      1.75475      9.43377     19.57652        -0.001653     -0.003612     -0.000104
      1.74995      0.07244     29.29648         0.003696     -0.019285      0.011417
      4.47372      4.47246     29.51588         0.004839     -0.023192     -0.070765
      4.57460      7.76079     32.15963        -0.003081      0.021110      0.012277
 -----------------------------------------------------------------------------------
    total drift:                                0.010533      0.045184     -0.123223

 magnetization (x)

# of ion       s       p       d       f       tot
--------------------------------------------------
    1        0.000   0.000   0.000   0.000   0.000
    2        0.000   0.001   0.000   0.000   0.001
    3       -0.000  -0.001  -0.000   0.000  -0.001
    4       -0.000  -0.006   0.000   0.000  -0.006
    5       -0.000  -0.001  -0.000   0.000  -0.001
    6        0.000   0.006  -0.000   0.000   0.006
    7        0.018   0.834   0.009   0.000   0.861
    8       -0.018  -0.832  -0.009   0.000  -0.860
    9        0.000   0.001   0.000   0.000   0.001
   10       -0.000  -0.001  -0.000   0.000  -0.001
   11       -0.000  -0.001  -0.000   0.000  -0.001
   12        0.000   0.001   0.000   0.000   0.001
   13        0.018   0.832   0.009   0.000   0.860
   14       -0.018  -0.833  -0.009   0.000  -0.861
   15       -0.000  -0.000  -0.000   0.000  -0.000
   16        0.000   0.006  -0.000   0.000   0.006
   17       -0.000  -0.006   0.000   0.000  -0.006
   18        0.000   0.000   0.000   0.000   0.000
   19       -0.000  -0.000  -0.000   0.000  -0.000
   20        0.000  -0.000   0.000   0.000  -0.000
   21        0.000   0.000   0.000   0.000   0.000
   22       -0.000  -0.000  -0.000   0.000  -0.000
   23        0.000   0.006  -0.000   0.000   0.006
   24        0.000   0.000   0.000   0.000   0.000
   25       -0.000  -0.000  -0.000   0.000  -0.000
   26       -0.000  -0.006   0.000   0.000  -0.006
   27       -0.018  -0.831  -0.010   0.000  -0.859
   28        0.018   0.832   0.009   0.000   0.860
   29        0.000   0.001   0.000   0.000   0.001
   30       -0.000  -0.001  -0.000   0.000  -0.001
   31        0.000   0.001   0.000   0.000   0.001
   32       -0.000  -0.001  -0.000   0.000  -0.001
   33       -0.018  -0.834  -0.009   0.000  -0.862
   34        0.018   0.833   0.009   0.000   0.861
   35       -0.000  -0.006  -0.000   0.000  -0.006
   36        0.000   0.002   0.000   0.000   0.002
   37        0.000   0.002   0.000   0.000   0.002
   38       -0.000  -0.002  -0.000   0.000  -0.002
   39        0.000   0.006   0.000   0.000   0.006
   40       -0.000  -0.002  -0.000   0.000  -0.002
   41       -0.000  -0.000   0.000   0.000  -0.000
   42        0.000   0.000   0.000   0.000   0.000
   43        0.000   0.000   0.000   0.000   0.000
   44       -0.000  -0.000   0.000   0.000  -0.000
   45        0.000   0.000   0.000   0.000   0.000
   46       -0.000  -0.000   0.000   0.000  -0.000
   47        0.000   0.000   0.000   0.000   0.000
   48       -0.000  -0.000   0.000   0.000  -0.000
   49        0.000   0.000   0.000   0.000   0.000
   50       -0.000  -0.000  -0.000   0.000  -0.000
   51       -0.000  -0.000  -0.000   0.000  -0.000
   52        0.000   0.000   0.000   0.000   0.000
   53        0.000   0.000   0.000   0.000   0.000
   54       -0.000  -0.000  -0.000   0.000  -0.000
   55        0.000   0.000   0.000   0.000   0.000
   56       -0.000  -0.000  -0.000   0.000  -0.000
   57       -0.000  -0.000   0.000   0.000  -0.000
   58        0.000   0.000   0.000   0.000   0.000
   59       -0.000  -0.000  -0.000  -0.000  -0.000
   60        0.000   0.000   0.000   0.000   0.000
   61       -0.000  -0.000  -0.000   0.000  -0.000
   62        0.000   0.000   0.000   0.000   0.000
   63       -0.000  -0.000  -0.000  -0.000  -0.000
   64        0.000   0.000   0.000   0.000   0.000
--------------------------------------------------
tot         -0.000  -0.000   0.000  -0.000  -0.000
```

The slab's point 5:

```
       N       E                     dE             d eps       ncg     rms          rms(c)
DAV:   1    -0.658398854824E+03   -0.65840E+03   -0.57768E+03  6544   0.233E+02    0.169E+01
DAV:   2    -0.689071260597E+03   -0.30672E+02   -0.30510E+02  6432   0.461E+01    0.635E+00
DAV:   3    -0.689637623711E+03   -0.56636E+00   -0.84718E+00  6944   0.944E+00    0.576E+00
DAV:   4    -0.689233746328E+03    0.40388E+00   -0.56892E-01  7640   0.312E+00    0.384E+00
DAV:   5    -0.689070034846E+03    0.16371E+00   -0.11984E+00  7008   0.390E+00    0.170E+00
DAV:   6    -0.689076172214E+03   -0.61374E-02   -0.29613E-01  6696   0.293E+00    0.635E-01
DAV:   7    -0.689084566166E+03   -0.83940E-02   -0.60070E-02  6512   0.717E-01    0.586E-01
DAV:   8    -0.689083300071E+03    0.12661E-02   -0.92555E-03  7688   0.587E-01    0.394E-01
DAV:   9    -0.689083762656E+03   -0.46258E-03   -0.58127E-03  6528   0.346E-01    0.115E-01
DAV:  10    -0.689083689996E+03    0.72660E-04   -0.13740E-03  6872   0.155E-01    0.721E-02
DAV:  11    -0.689083697219E+03   -0.72234E-05   -0.29565E-04  6000   0.518E-02    0.428E-02
DAV:  12    -0.689083733495E+03   -0.36276E-04   -0.34339E-05  3648   0.369E-02    0.330E-02
DAV:  13    -0.689083743545E+03   -0.10050E-04   -0.47112E-05  4184   0.331E-02
   1 F= -.68908374E+03 E0= -.68908374E+03  d E =-.419234E-34  mag=    -0.0000

  FREE ENERGIE OF THE ION-ELECTRON SYSTEM (eV)
  ---------------------------------------------------
  free  energy   TOTEN  =      -689.08374355 eV

  energy  without entropy=     -689.08374355  energy(sigma->0) =     -689.08374355

 dipolmoment           0.000000      0.000000      0.014090 electrons x Angstroem
```

The slab's point 6:

```
       N       E                     dE             d eps       ncg     rms          rms(c)
DAV:   1    -0.656828382629E+03   -0.65683E+03   -0.58936E+03  6408   0.233E+02    0.180E+01
DAV:   2    -0.689012531086E+03   -0.32184E+02   -0.32081E+02  6288   0.467E+01    0.655E+00
DAV:   3    -0.689655454271E+03   -0.64292E+00   -0.93247E+00  6800   0.969E+00    0.592E+00
DAV:   4    -0.689234911065E+03    0.42054E+00   -0.66445E-01  7592   0.331E+00    0.390E+00
DAV:   5    -0.689064009536E+03    0.17090E+00   -0.10434E+00  6840   0.361E+00    0.168E+00
DAV:   6    -0.689079189557E+03   -0.15180E-01   -0.26010E-01  6720   0.263E+00    0.617E-01
DAV:   7    -0.689086472384E+03   -0.72828E-02   -0.49599E-02  6592   0.735E-01    0.546E-01
DAV:   8    -0.689086171981E+03    0.30040E-03   -0.87772E-03  7856   0.545E-01    0.384E-01
DAV:   9    -0.689086096616E+03    0.75365E-04   -0.66024E-03  6600   0.366E-01    0.112E-01
DAV:  10    -0.689086018921E+03    0.77695E-04   -0.13420E-03  6888   0.159E-01    0.667E-02
DAV:  11    -0.689086046785E+03   -0.27864E-04   -0.33857E-04  5992   0.569E-02    0.357E-02
DAV:  12    -0.689086068199E+03   -0.21414E-04   -0.42113E-05  3824   0.394E-02    0.274E-02
DAV:  13    -0.689086089487E+03   -0.21288E-04   -0.31815E-05  3712   0.340E-02    0.186E-02
DAV:  14    -0.689086086227E+03    0.32595E-05   -0.27948E-05  3936   0.312E-02
   1 F= -.68908609E+03 E0= -.68908609E+03  d E =-.577033E-29  mag=    -0.0000

  FREE ENERGIE OF THE ION-ELECTRON SYSTEM (eV)
  ---------------------------------------------------
  free  energy   TOTEN  =      -689.08608623 eV

  energy  without entropy=     -689.08608623  energy(sigma->0) =     -689.08608623

 dipolmoment           0.000000      0.000000     -0.010849 electrons x Angstroem
```

The slab's point 7:

```
       N       E                     dE             d eps       ncg     rms          rms(c)
DAV:   1    -0.656795692002E+03   -0.65680E+03   -0.59046E+03  6536   0.234E+02    0.181E+01
DAV:   2    -0.689051638157E+03   -0.32256E+02   -0.32202E+02  6352   0.466E+01    0.640E+00
DAV:   3    -0.689638296895E+03   -0.58666E+00   -0.86865E+00  6928   0.971E+00    0.585E+00
DAV:   4    -0.689247013014E+03    0.39128E+00   -0.54964E-01  7584   0.303E+00    0.399E+00
DAV:   5    -0.689063800765E+03    0.18321E+00   -0.11302E+00  6880   0.376E+00    0.167E+00
DAV:   6    -0.689076905811E+03   -0.13105E-01   -0.27102E-01  6624   0.275E+00    0.633E-01
DAV:   7    -0.689085345202E+03   -0.84394E-02   -0.55807E-02  6584   0.715E-01    0.570E-01
DAV:   8    -0.689084409056E+03    0.93615E-03   -0.97243E-03  7744   0.612E-01    0.394E-01
DAV:   9    -0.689084639026E+03   -0.22997E-03   -0.63004E-03  6664   0.368E-01    0.113E-01
DAV:  10    -0.689084582622E+03    0.56404E-04   -0.14414E-03  6696   0.155E-01    0.734E-02
DAV:  11    -0.689084584871E+03   -0.22489E-05   -0.28921E-04  6024   0.527E-02    0.444E-02
DAV:  12    -0.689084614303E+03   -0.29433E-04   -0.38138E-05  3792   0.368E-02    0.329E-02
DAV:  13    -0.689084620881E+03   -0.65777E-05   -0.42005E-05  3936   0.337E-02
   1 F= -.68908462E+03 E0= -.68908462E+03  d E =-.696260E-33  mag=    -0.0000

  FREE ENERGIE OF THE ION-ELECTRON SYSTEM (eV)
  ---------------------------------------------------
  free  energy   TOTEN  =      -689.08462088 eV

  energy  without entropy=     -689.08462088  energy(sigma->0) =     -689.08462088

 dipolmoment           0.000000      0.000000      0.014157 electrons x Angstroem
```

The slab's point 8:

```
       N       E                     dE             d eps       ncg     rms          rms(c)
DAV:   1    -0.656346358868E+03   -0.65635E+03   -0.59283E+03  6392   0.233E+02    0.183E+01
DAV:   2    -0.689086913812E+03   -0.32741E+02   -0.32647E+02  6272   0.468E+01    0.659E+00
DAV:   3    -0.689661900226E+03   -0.57499E+00   -0.87031E+00  6728   0.953E+00    0.595E+00
DAV:   4    -0.689237432972E+03    0.42447E+00   -0.60850E-01  7488   0.326E+00    0.393E+00
DAV:   5    -0.689065073338E+03    0.17236E+00   -0.10483E+00  6864   0.364E+00    0.168E+00
DAV:   6    -0.689081785947E+03   -0.16713E-01   -0.27895E-01  6856   0.278E+00    0.629E-01
DAV:   7    -0.689087430923E+03   -0.56450E-02   -0.51153E-02  6632   0.833E-01    0.545E-01
DAV:   8    -0.689087257239E+03    0.17368E-03   -0.11678E-02  7992   0.563E-01    0.389E-01
DAV:   9    -0.689087077373E+03    0.17987E-03   -0.80447E-03  6832   0.416E-01    0.105E-01
DAV:  10    -0.689087039003E+03    0.38370E-04   -0.12847E-03  6712   0.165E-01    0.778E-02
DAV:  11    -0.689087048600E+03   -0.95967E-05   -0.39091E-04  6152   0.758E-02    0.422E-02
DAV:  12    -0.689087062893E+03   -0.14293E-04   -0.12852E-04  5712   0.550E-02
   1 F= -.68908706E+03 E0= -.68908706E+03  d E =-.254659E-27  mag=    -0.0000

  FREE ENERGIE OF THE ION-ELECTRON SYSTEM (eV)
  ---------------------------------------------------
  free  energy   TOTEN  =      -689.08706289 eV

  energy  without entropy=     -689.08706289  energy(sigma->0) =     -689.08706289

 dipolmoment           0.000000      0.000000     -0.010304 electrons x Angstroem
```

For each point the relaxation's driver returned the following. Its force is the largest on a free atom, after the crystal's are taken off.

| Point | Energy (eV) | Work added back (eV) | Largest force (eV/Å) | Surface energy (J/m²) | Expected further fall (J/m²) | Electronic cycles |
| --- | --- | --- | --- | --- | --- | --- |
| 1 | −688.8325 | 0.0051 | 0.415 | 0.0926 | 0.0739 | 10 |
| 2 | −689.0552 | 0.0044 | 0.167 | 0.0589 | 0.0370 | 12 |
| 3 | −689.0604 | 0.0031 | 0.169 | 0.0579 | 0.0556 | 12 |
| 4 | −689.1140 | 0.0063 | 0.184 | 0.0503 | 0.0602 | 12 |
| 5 | −689.0837 | 0.0055 | 0.187 | 0.0548 | 0.0781 | 13 |
| 6 | −689.0861 | 0.0041 | 0.200 | 0.0542 | 0.0643 | 14 |
| 7 | −689.0846 | 0.0057 | 0.184 | 0.0547 | 0.0771 | 13 |
| 8 | −689.0871 | 0.0041 | 0.202 | 0.0541 | 0.0693 | 12 |

At the lowest point, γ = (E_slab + W − N e_crystal)/2A = (−689.1140 + (0.0063) − 64 × (−10.77252))/(2 × 53.06) = 0.00314 eV/Å², or 0.050 J/m². The later steps didn't lower it. PET-OMat gave −0.016. The largest force on a held atom is 0.19 eV/Å. The relaxation was stopped before it finished, and a further step is expected to gain 0.060 J/m², so this is an upper bound.

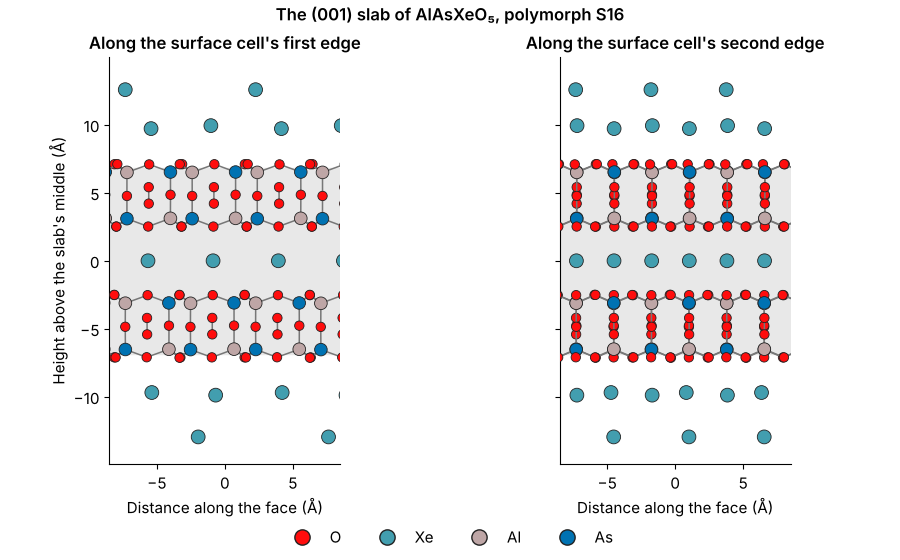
The (001) slab at its lowest point in DFT, seen edge on from two directions, with vacuum above and below. The grey band spans the atoms that were held where the crystal has them.

In the search for molecules' sites, one side of this face fell by 0.079 eV in 106.1 Å² of PET-OMat's slab, or 0.012 J/m². That is added to its error bar.

To test the mesh, the first point is run again on 5×3×1, with the crystal on 5×3×1. The crystal's energy and then the slab's:

```
  FREE ENERGIE OF THE ION-ELECTRON SYSTEM (eV)
  ---------------------------------------------------
  free  energy   TOTEN  =      -689.44445045 eV

  energy  without entropy=     -689.44445045  energy(sigma->0) =     -689.44445045

  FREE ENERGIE OF THE ION-ELECTRON SYSTEM (eV)
  ---------------------------------------------------
  free  energy   TOTEN  =      -688.83508754 eV

  energy  without entropy=     -688.83508754  energy(sigma->0) =     -688.83508754
```

With 0.0050 eV of work added back, they give 0.0928 J/m² against 0.0926, a change of +0.0002.

Once relaxed it has Xe outermost. The atom that moved most is Xe 57, by 0.77 Å. The atoms are numbered in the order of VASP's output. In the table x and y lie in the face and z is the height above the slab's middle, all in Å. The move is from the atom's place in the crystal, and a positive outward move is away from the middle. Neighbours are counted out to the bonds' cutoffs.

| Atom | x | y | z | Move | Outward | Neighbours in the crystal, as cut and relaxed |
| --- | --- | --- | --- | --- | --- | --- |
| O 1 | 3.105 | 2.168 | −7.140 | 0.041 | +0.001 | 2, 2, 2 |
| O 2 | 3.149 | 7.052 | −7.117 | 0.067 | −0.003 | 2, 2, 2 |
| O 3 | 0.398 | 2.228 | −7.120 | 0.034 | +0.001 | 2, 2, 2 |
| O 4 | 1.786 | 4.544 | −7.114 | 0.021 | +0.001 | 2, 2, 2 |
| O 5 | 0.329 | 6.953 | −7.115 | 0.049 | +0.003 | 2, 2, 2 |
| O 6 | 4.565 | 9.337 | −7.106 | 0.025 | −0.002 | 2, 2, 2 |
| O 7 | 1.766 | 9.371 | −5.425 | held |  | 1, 1, 1 |
| O 8 | 4.544 | 4.574 | −5.422 | held |  | 1, 1, 1 |
| O 9 | 1.787 | 2.967 | −4.873 | held |  | 2, 2, 2 |
| O 10 | 4.534 | 7.761 | −4.865 | held |  | 2, 2, 2 |
| O 11 | 4.527 | 1.390 | −4.783 | held |  | 2, 2, 2 |
| O 12 | 1.779 | 6.177 | −4.777 | held |  | 2, 2, 2 |
| O 13 | 1.768 | 9.363 | −4.216 | held |  | 1, 1, 1 |
| O 14 | 4.547 | 4.574 | −4.212 | held |  | 1, 1, 1 |
| O 15 | 0.359 | 2.163 | −2.540 | held |  | 2, 2, 2 |
| O 16 | 4.544 | 9.405 | −2.539 | held |  | 2, 2, 2 |
| O 17 | 1.771 | 4.609 | −2.536 | held |  | 2, 2, 2 |
| O 18 | 0.420 | 6.954 | −2.528 | held |  | 2, 2, 2 |
| O 19 | 3.188 | 2.161 | −2.520 | held |  | 2, 2, 2 |
| O 20 | 3.126 | 6.955 | −2.519 | held |  | 2, 2, 2 |
| O 21 | 3.146 | 7.106 | 2.503 | held |  | 2, 2, 2 |
| O 22 | 3.086 | 2.311 | 2.503 | held |  | 2, 2, 2 |
| O 23 | 1.733 | 4.656 | 2.505 | held |  | 2, 2, 2 |
| O 24 | 0.318 | 7.103 | 2.506 | held |  | 2, 2, 2 |
| O 25 | 0.382 | 2.310 | 2.507 | held |  | 2, 2, 2 |
| O 26 | 4.503 | 9.449 | 2.508 | held |  | 2, 2, 2 |
| O 27 | 1.731 | 9.489 | 4.193 | held |  | 1, 1, 1 |
| O 28 | 4.503 | 4.695 | 4.193 | held |  | 1, 1, 1 |
| O 29 | 4.498 | 7.884 | 4.755 | held |  | 2, 2, 2 |
| O 30 | 1.736 | 3.098 | 4.756 | held |  | 2, 2, 2 |
| O 31 | 4.499 | 1.503 | 4.843 | held |  | 2, 2, 2 |
| O 32 | 1.736 | 6.291 | 4.845 | held |  | 2, 2, 2 |
| O 33 | 1.730 | 9.487 | 5.402 | held |  | 1, 1, 1 |
| O 34 | 4.498 | 4.695 | 5.402 | held |  | 1, 1, 1 |
| O 35 | 4.642 | 9.521 | 7.078 | 0.140 | −0.009 | 2, 2, 2 |
| O 36 | 0.270 | 2.359 | 7.091 | 0.093 | −0.001 | 2, 2, 2 |
| O 37 | 0.319 | 6.969 | 7.090 | 0.118 | −0.005 | 2, 2, 2 |
| O 38 | 3.092 | 2.182 | 7.090 | 0.111 | −0.005 | 2, 2, 2 |
| O 39 | 1.874 | 4.729 | 7.090 | 0.146 | −0.008 | 2, 2, 2 |
| O 40 | 3.020 | 7.179 | 7.097 | 0.129 | −0.002 | 2, 2, 2 |
| Al 41 | 4.536 | 1.387 | −6.518 | held |  | 4, 4, 4 |
| Al 42 | 1.772 | 6.177 | −6.511 | held |  | 4, 4, 4 |
| Al 43 | 1.777 | 2.976 | −3.139 | held |  | 4, 4, 4 |
| Al 44 | 4.539 | 7.768 | −3.132 | held |  | 4, 4, 4 |
| Al 45 | 4.501 | 1.496 | 3.109 | held |  | 4, 4, 4 |
| Al 46 | 1.733 | 6.289 | 3.110 | held |  | 4, 4, 4 |
| Al 47 | 4.499 | 7.886 | 6.489 | held |  | 4, 4, 4 |
| Al 48 | 1.733 | 3.096 | 6.490 | held |  | 4, 4, 4 |
| As 49 | 1.775 | 2.978 | −6.545 | held |  | 4, 4, 4 |
| As 50 | 4.537 | 7.771 | −6.536 | held |  | 4, 4, 4 |
| As 51 | 4.538 | 1.383 | −3.112 | held |  | 4, 4, 4 |
| As 52 | 1.775 | 6.174 | −3.106 | held |  | 4, 4, 4 |
| As 53 | 4.500 | 7.885 | 3.084 | held |  | 4, 4, 4 |
| As 54 | 1.734 | 3.093 | 3.084 | held |  | 4, 4, 4 |
| As 55 | 4.500 | 1.499 | 6.514 | held |  | 4, 4, 4 |
| As 56 | 1.732 | 6.290 | 6.517 | held |  | 4, 4, 4 |
| Xe 57 | 1.781 | 3.538 | −12.965 | 0.771 | +0.528 | 0, 0, 0 |
| Xe 58 | 4.487 | 4.824 | −9.893 | 0.249 | +0.212 | 0, 0, 0 |
| Xe 59 | 1.977 | 9.715 | −9.701 | 0.459 | +0.063 | 0, 0, 0 |
| Xe 60 | 4.522 | 4.634 | −0.011 | held |  | 0, 0, 0 |
| Xe 61 | 1.755 | 9.434 | −0.011 | held |  | 0, 0, 0 |
| Xe 62 | 1.748 | 9.659 | 9.709 | 0.211 | +0.126 | 0, 0, 0 |
| Xe 63 | 4.474 | 4.472 | 9.929 | 0.271 | +0.244 | 0, 0, 0 |
| Xe 64 | 4.575 | 7.761 | 12.572 | 0.176 | +0.135 | 0, 0, 0 |

The surface stress f is the face's pull on the crystal along it. VASP printed these stresses for the slab's lowest point and then for the crystal, where a negative one is tension. x and y are those of the coordinates above, in which the surface cell's edges are (5.535, 0.000) and (−0.002, 9.586) Å.

```
  Direction    XX          YY          ZZ          XY          YZ          ZX
  in kB      -1.47614    -1.13711    -0.74459     0.19444     0.23803     0.06055

  Direction    XX          YY          ZZ          XY          YZ          ZX
  in kB      -0.87876    -0.90393    -1.08217     0.10497     0.10718     0.00995
```

With the slab's cell of 2078.7 Å³, and the 1328.8 Å³ that its atoms fill in the crystal, f = −0.01 (σ_slab V_slab − σ_crystal V_crystal)/2A in N/m. So f_xx = −0.01 × (−1.476 × 2078.7 − (−0.879) × 1328.8)/(2 × 53.06) = 0.18 N/m, and likewise f_yy = 0.11 and f_xy = −0.02. Its principal values are 0.10 and 0.19 N/m. A positive value means that the face would shrink, and each is the mean of the slab's two sides.

At point 3, one step from the lowest, the slab's stress was:

```
  Direction    XX          YY          ZZ          XY          YZ          ZX
  in kB      -2.51269    -2.04166    -0.34990     0.13637     0.26143     0.08958
```

That step changes a principal value by at most 0.20 N/m.

At the starting geometry the slab's stress on the usual mesh, and then the slab's and the crystal's on the finer mesh, were:

```
  Direction    XX          YY          ZZ          XY          YZ          ZX
  in kB      -6.16259    -5.87685     0.34743    -0.04637     0.55527     0.22571

  Direction    XX          YY          ZZ          XY          YZ          ZX
  in kB      -6.18687    -5.89576     0.35504    -0.04598     0.55512     0.22465

  Direction    XX          YY          ZZ          XY          YZ          ZX
  in kB      -0.89079    -0.89965    -1.09365     0.10518     0.10769     0.01005
```

There f_xx, f_yy and f_xy are 1.10, 1.04 and 0.02 N/m on the usual mesh, and 1.10, 1.04 and 0.02 on the finer. The largest change of a principal value is 0.00 N/m.

The error bar of this face's principal stresses, in N/m, is 0.197 for the last step and 0.004 for the mesh, which combine as √(0.197² + 0.004²) = 0.197. It leaves out the thickness and the held atoms.

### What the slabs give

| Face | DFT (J/m²) | PET-OMat (J/m²) | Ratio | 2γ in DFT (meV/Å²) |
| --- | --- | --- | --- | --- |
| (001) | 0.050 | −0.016 |  | 6.3 |

The errors of (001) in J/m² are 0.060 for further relaxation, 0.012 for a rearrangement that molecules set off and 0.000 for the mesh, which combine as √(0.060² + 0.012² + 0.000²) = 0.061. The error bars cover further relaxation, a rearrangement that molecules set off and the mesh. They don't cover the thickness or the functional's own error.

The least work that parts the crystal along (001) is that of making two faces, 2γ = 0.101 J/m², or less once the slab is fully relaxed. Since that cut breaks no bond of the first shells, it is also the energy of peeling thick flakes apart there.

### Result

The one face calculated in r²SCAN+rVV10, (001), has 0.05 ± 0.06 J/m², with Xe outermost. Its cut breaks no bond of the crystal's first shells. Making two such faces takes at most 2γ = 0.10 J/m², or 6 meV/Å². PET-OMat gives −0.02 for it. The error bars cover further relaxation, a rearrangement that molecules set off and the mesh. They don't cover the thickness or the functional's own error. In PET-OMat the 12 faces run from −0.02 to 0.69 J/m².

### Limits

The faces are clean, in vacuum and at 0 K, and have the crystal's own composition. A rearrangement that one shake missed, a reconstruction in a larger cell, another termination or adsorbed molecules could lower them. The relaxation of (001) ended with forces of up to 0.18 eV/Å. Its next step was expected to gain 0.060 J/m², and later ones could gain more. The two sides of (001) differ, so its energy is their mean. In PET-OMat the crystal itself gains by a distortion that fits the cell of (001), enough to make over a tenth of that energy. PET-OMat's γ is far from DFT's, so its ranking, its choice of cuts and the shape are unreliable, and no error bar covers that. No equilibrium shape is given, since a face has under 0.02 J/m² in PET-OMat, which then can't rank them.

## Band edges against the vacuum of AlAsXeO₅, polymorph S16

### Set-up

The slabs are cut from polymorph S16, as DFT relaxed it. Some spins start up and the others down, as in the crystal's lowest order. No other order or filling of the orbitals was tried in the slabs. No U is applied. The slabs are those of the surface energies, with the same indices.

A crystal's levels have no zero of their own, so a slab ties them to the vacuum. A thin slab's own levels are moved by its faces and by confinement, so the crystal's edges are carried into it instead, by the potential at the cores of the atoms in its middle. The ionisation energy runs from the valence top to the vacuum, and the electron affinity from the conduction bottom. Both depend on the face, through its dipole.

### The crystal

In r²SCAN+rVV10 on a 4×3×1 mesh, VASP printed the potential at each atom's core, and the levels at the k-points of the two edges:

```
 average (electrostatic) potential at core
       1-124.5630       2-128.0447       3-124.5595       4-124.4678       5-124.4641
       6-124.4652       7-124.4655       8-124.4633       9-124.4645      10-128.0459
      11-124.5607      12-128.0442      13-124.5575      14-124.4639      15-124.4627
      16-124.4601      17-124.4640      18-124.4601      19-124.4592      20-128.0456
      21-124.5576      22-128.0459      23-124.5619      24-124.4651      25-124.4731
      26-124.4641      27-124.4647      28-124.4688      29-124.4644      30-128.0447
      31-124.5599      32-128.0453      33-124.5609      34-124.4588      35-124.4615
      36-124.4603      37-124.4565      38-124.4624      39-124.4590      40-128.0445
      41 -82.3667      42 -82.3636      43 -82.3634      44 -82.3679      45 -82.3680
      46 -82.3713      47 -82.3661      48 -82.3613      49 -43.7999      50 -43.7998
      51 -43.7959      52 -43.7962      53 -43.8000      54 -43.8017      55 -43.7944
      56 -43.7953      57 -60.2861      58 -60.2625      59 -60.2705      60 -60.2862
      61 -60.2669      62 -60.2587      63 -60.2299      64 -60.2287

 spin component 2
 k-point     2 :       0.2500    0.0000    0.0000
  band No.  band energies     occupation 
    222      -1.8937      1.00000
    223      -1.8691      1.00000
    224      -1.8562      1.00000
    225       0.5479      0.00000
    226       0.5484      0.00000
    227       0.5487      0.00000

 spin component 2
 k-point     6 :       0.5000    0.3333    0.0000
  band No.  band energies     occupation 
    222      -1.8955      1.00000
    223      -1.8880      1.00000
    224      -1.8681      1.00000
    225       0.5241      0.00000
    226       0.5271      0.00000
    227       0.5538      0.00000
```

The highest filled level is −1.856 eV and the lowest empty one 0.524, on the crystal's own zero. The band structure of this state, which has more k-points and is given with its DFT results, found its top 0.000 eV above the mesh's, so at −1.856 eV, and a gap of 2.331.

### The (001) face

The slab has 64 atoms in 1 repeat of the crystal, and as cut is 24.9 Å thick. No thicker one was run in DFT.

This is VASP's electrostatic energy of an electron, averaged over planes, on the slab's own zero. Each pair is a height above the slab's middle in Å and the energy in eV.

```
−19.09 4.046; −18.59 4.046; −18.09 4.046; −17.59 4.046; −17.09 4.045; −16.59 4.045; −16.09 4.044; −15.59 4.040; −15.09 4.025; −14.59 3.947; −14.09 3.563; −13.59 2.387; −13.09 1.490; −12.59 1.824; −12.09 3.041; −11.59 3.719; −11.09 3.417; −10.59 1.606; −10.09 −0.656; −9.59 −0.871; −9.09 1.164; −8.59 3.159; −8.09 3.156; −7.59 −0.963; −7.09 −13.081; −6.59 −8.443; −6.09 −5.904; −5.59 −3.574; −5.09 −4.795; −4.59 −4.838; −4.09 −3.614; −3.59 −5.734; −3.09 −8.223; −2.59 −13.237; −2.09 −1.570; −1.59 3.020; −1.09 2.811; −0.59 0.472; −0.09 −1.121; 0.41 −0.222; 0.91 2.227; 1.41 3.221; 1.91 1.082; 2.41 −11.324; 2.91 −9.952; 3.41 −6.747; 3.91 −3.838; 4.41 −4.100; 4.91 −5.347; 5.41 −3.519; 5.91 −4.803; 6.41 −7.714; 6.91 −13.138; 7.41 −4.999; 7.91 2.650; 8.41 3.393; 8.91 2.106; 9.41 −0.285; 9.91 −1.077; 10.41 0.551; 10.91 2.818; 11.41 3.356; 11.91 2.401; 12.41 1.469; 12.91 1.714; 13.41 2.919; 13.91 3.758; 14.41 3.949; 14.91 3.987; 15.41 3.994; 15.91 3.996; 16.41 3.996; 16.91 3.996; 17.41 3.996; 17.91 3.996; 18.41 3.996; 18.91 3.996
```

The vacuum level, read 1.5 Å from the cell's edge, is 4.046 eV below the slab and 3.996 above it. It changes by 0.000 eV over the next 0.7 Å inward.

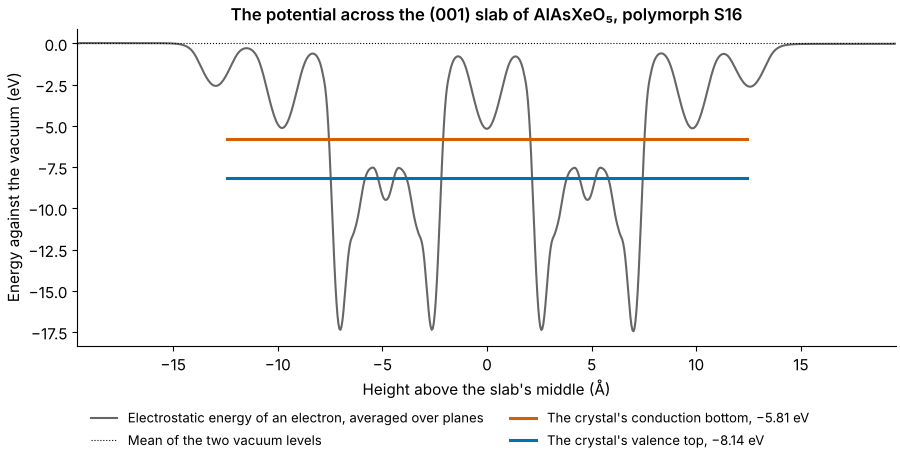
The potential across the (001) slab in r²SCAN+rVV10, with the crystal's band edges placed on it.

VASP printed the potential at each atom's core, and the levels at the k-points of the slab's highest filled one and its lowest empty one:

```
 average (electrostatic) potential at core
       1-126.7415       2-126.7138       3-126.7093       4-126.7439       5-126.7444
       6-126.7035       7-130.2994       8-130.3201       9-126.8399      10-126.8246
      11-126.8206      12-126.8307      13-130.2992      14-130.3199      15-126.7184
      16-126.7198      17-126.7243      18-126.7230      19-126.7242      20-126.7272
      21-126.7272      22-126.7262      23-126.7269      24-126.7260      25-126.7236
      26-126.7231      27-130.2899      28-130.3117      29-126.8236      30-126.8351
      31-126.8254      32-126.8383      33-130.2906      34-130.3121      35-126.7282
      36-126.7458      37-126.7561      38-126.7758      39-126.7692      40-126.7353
      41 -84.6225      42 -84.6434      43 -84.6320      44 -84.6261      45 -84.6272
      46 -84.6360      47 -84.6641      48 -84.6888      49 -46.0744      50 -46.0571
      51 -46.0570      52 -46.0623      53 -46.0617      54 -46.0644      55 -46.0842
      56 -46.0910      57 -62.5006      58 -62.5324      59 -62.4969      60 -62.4952
      61 -62.4948      62 -62.5404      63 -62.5637      64 -62.5380

 spin component 1
 k-point     4 :       0.3333    0.5000    0.0000
  band No.  band energies     occupation 
    222      -4.2972      1.00000
    223      -4.2737      1.00000
    224      -4.2524      1.00000
    225      -1.7374      0.00000
    226      -1.7234      0.00000
    227      -1.7066      0.00000
```

The potential at each atom's core, in eV, is compared with that at the same site of the crystal. The atoms marked as inner give the shift between the two zeros, and the others show how far the face's influence reaches.

| Atom | Height (Å) | In the slab | In the crystal | Shift | Inner |
| --- | --- | --- | --- | --- | --- |
| Xe 57 | −12.97 | −62.501 | −60.286 | −2.215 |  |
| Xe 58 | −9.89 | −62.532 | −60.267 | −2.266 |  |
| Xe 59 | −9.70 | −62.497 | −60.263 | −2.234 |  |
| O 1 | −7.14 | −126.742 | −124.473 | −2.268 |  |
| O 3 | −7.12 | −126.709 | −124.465 | −2.244 |  |
| O 2 | −7.12 | −126.714 | −124.468 | −2.246 |  |
| O 5 | −7.12 | −126.744 | −124.464 | −2.280 |  |
| O 4 | −7.11 | −126.744 | −124.464 | −2.280 |  |
| O 6 | −7.11 | −126.704 | −124.465 | −2.238 |  |
| As 49 | −6.55 | −46.074 | −43.802 | −2.273 | yes |
| As 50 | −6.54 | −46.057 | −43.800 | −2.257 | yes |
| Al 41 | −6.52 | −84.623 | −82.371 | −2.251 | yes |
| Al 42 | −6.51 | −84.643 | −82.364 | −2.280 | yes |
| O 7 | −5.43 | −130.299 | −128.045 | −2.255 | yes |
| O 8 | −5.42 | −130.320 | −128.046 | −2.274 | yes |
| O 9 | −4.87 | −126.840 | −124.562 | −2.278 | yes |
| O 10 | −4.87 | −126.825 | −124.559 | −2.265 | yes |
| O 11 | −4.78 | −126.821 | −124.560 | −2.261 | yes |
| O 12 | −4.78 | −126.831 | −124.561 | −2.270 | yes |
| O 13 | −4.22 | −130.299 | −128.044 | −2.255 | yes |
| O 14 | −4.21 | −130.320 | −128.046 | −2.274 | yes |
| Al 43 | −3.14 | −84.632 | −82.366 | −2.266 | yes |
| Al 44 | −3.13 | −84.626 | −82.363 | −2.263 | yes |
| As 51 | −3.11 | −46.057 | −43.794 | −2.263 | yes |
| As 52 | −3.11 | −46.062 | −43.796 | −2.266 | yes |
| O 15 | −2.54 | −126.718 | −124.457 | −2.262 | yes |
| O 16 | −2.54 | −126.720 | −124.459 | −2.261 | yes |
| O 17 | −2.54 | −126.724 | −124.459 | −2.265 | yes |
| O 18 | −2.53 | −126.723 | −124.460 | −2.263 | yes |
| O 19 | −2.52 | −126.724 | −124.462 | −2.262 | yes |
| O 20 | −2.52 | −126.727 | −124.464 | −2.263 | yes |
| Xe 60 | −0.01 | −62.495 | −60.229 | −2.266 | yes |
| Xe 61 | −0.01 | −62.495 | −60.230 | −2.265 | yes |
| O 21 | 2.50 | −126.727 | −124.464 | −2.263 | yes |
| O 22 | 2.50 | −126.726 | −124.462 | −2.265 | yes |
| O 23 | 2.51 | −126.727 | −124.460 | −2.267 | yes |
| O 24 | 2.51 | −126.726 | −124.463 | −2.263 | yes |
| O 25 | 2.51 | −126.724 | −124.459 | −2.265 | yes |
| O 26 | 2.51 | −126.723 | −124.460 | −2.263 | yes |
| As 53 | 3.08 | −46.062 | −43.796 | −2.266 | yes |
| As 54 | 3.08 | −46.064 | −43.795 | −2.269 | yes |
| Al 45 | 3.11 | −84.627 | −82.361 | −2.266 | yes |
| Al 46 | 3.11 | −84.636 | −82.368 | −2.268 | yes |
| O 27 | 4.19 | −130.290 | −128.044 | −2.246 | yes |
| O 28 | 4.19 | −130.312 | −128.045 | −2.266 | yes |
| O 29 | 4.75 | −126.824 | −124.558 | −2.266 | yes |
| O 30 | 4.76 | −126.835 | −124.561 | −2.274 | yes |
| O 31 | 4.84 | −126.825 | −124.558 | −2.268 | yes |
| O 32 | 4.85 | −126.838 | −124.563 | −2.275 | yes |
| O 33 | 5.40 | −130.291 | −128.045 | −2.246 | yes |
| O 34 | 5.40 | −130.312 | −128.046 | −2.266 | yes |
| Al 47 | 6.49 | −84.664 | −82.367 | −2.297 | yes |
| Al 48 | 6.49 | −84.689 | −82.368 | −2.321 | yes |
| As 55 | 6.51 | −46.084 | −43.800 | −2.284 | yes |
| As 56 | 6.52 | −46.091 | −43.800 | −2.291 | yes |
| O 35 | 7.08 | −126.728 | −124.464 | −2.264 |  |
| O 39 | 7.09 | −126.769 | −124.465 | −2.305 |  |
| O 38 | 7.09 | −126.776 | −124.469 | −2.307 |  |
| O 37 | 7.09 | −126.756 | −124.463 | −2.293 |  |
| O 36 | 7.09 | −126.746 | −124.465 | −2.281 |  |
| O 40 | 7.10 | −126.735 | −124.466 | −2.270 |  |
| Xe 62 | 9.71 | −62.540 | −60.259 | −2.282 |  |
| Xe 63 | 9.93 | −62.564 | −60.270 | −2.293 |  |
| Xe 64 | 12.57 | −62.538 | −60.286 | −2.252 |  |

The 46 inner atoms' mean shift is −2.268 eV, with a scatter of 0.012 about a slope that, if it went on, would drop 0.01 eV from the middle to a side.

So the crystal's valence top lies at −1.856 + (−2.268) = −4.124 eV on the slab's zero. The ionisation energy is 4.021 − (−4.124) = 8.145 eV, as the mean of 8.17 below and 8.12 above. The electron affinity is that less the gap, 8.145 − 2.331 = 5.814 eV.

To test the mesh, the slab's starting geometry is run on 3×2×1 and on 5×3×1. The cores' potentials and the planar averages, on each in turn:

```
 average (electrostatic) potential at core
       1-126.6895       2-126.7101       3-126.7053       4-126.7217       5-126.7041
       6-126.6998       7-130.1873       8-130.2136       9-126.7460      10-126.7481
      11-126.7443      12-126.7555      13-130.1852      14-130.2121      15-126.6316
      16-126.6355      17-126.6388      18-126.6389      19-126.6376      20-126.6423
      21-126.6439      22-126.6420      23-126.6418      24-126.6422      25-126.6401
      26-126.6398      27-130.1159      28-130.1425      29-126.7707      30-126.7764
      31-126.7725      32-126.7764      33-130.1233      34-130.1492      35-126.7952
      36-126.8328      37-126.8128      38-126.8311      39-126.8292      40-126.8079
      41 -84.6587      42 -84.6579      43 -84.5444      44 -84.5442      45 -84.5507
      46 -84.5571      47 -84.8838      48 -84.8829      49 -46.0385      50 -46.0455
      51 -45.9735      52 -45.9798      53 -45.9854      54 -45.9860      55 -46.1803
      56 -46.1697      57 -62.4818      58 -62.4869      59 -62.4855      60 -62.4028
      61 -62.4025      62 -62.6195      63 -62.6203      64 -62.6290

−18.09 4.063; −16.59 4.060; −15.09 4.030; −13.59 2.104; −12.09 3.346; −10.59 2.039; −9.09 0.744; −7.59 −0.816; −6.09 −5.848; −4.59 −4.753; −3.09 −8.137; −1.59 3.106; −0.09 −1.034; 1.41 3.307; 2.91 −9.862; 4.41 −4.009; 5.91 −4.756; 7.41 −4.593; 8.91 1.328; 10.41 1.128; 11.91 2.466; 13.41 2.713; 14.91 3.909; 16.41 3.924; 17.91 3.927

 average (electrostatic) potential at core
       1-126.6932       2-126.7139       3-126.7092       4-126.7250       5-126.7078
       6-126.7031       7-130.1933       8-130.2196       9-126.7491      10-126.7512
      11-126.7485      12-126.7596      13-130.1915      14-130.2183      15-126.6377
      16-126.6410      17-126.6443      18-126.6450      19-126.6437      20-126.6484
      21-126.6497      22-126.6478      23-126.6470      24-126.6480      25-126.6459
      26-126.6450      27-130.1216      28-130.1482      29-126.7743      30-126.7800
      31-126.7743      32-126.7783      33-130.1285      34-130.1544      35-126.7972
      36-126.8348      37-126.8151      38-126.8331      39-126.8314      40-126.8102
      41 -84.6614      42 -84.6606      43 -84.5486      44 -84.5484      45 -84.5544
      46 -84.5608      47 -84.8852      48 -84.8842      49 -46.0409      50 -46.0479
      51 -45.9779      52 -45.9842      53 -45.9895      54 -45.9901      55 -46.1810
      56 -46.1706      57 -62.4798      58 -62.4873      59 -62.4859      60 -62.4098
      61 -62.4095      62 -62.6170      63 -62.6178      64 -62.6241

−18.09 4.064; −16.59 4.061; −15.09 4.031; −13.59 2.107; −12.09 3.349; −10.59 2.042; −9.09 0.745; −7.59 −0.818; −6.09 −5.851; −4.59 −4.758; −3.09 −8.142; −1.59 3.100; −0.09 −1.040; 1.41 3.301; 2.91 −9.867; 4.41 −4.014; 5.91 −4.759; 7.41 −4.593; 8.91 1.332; 10.41 1.134; 11.91 2.472; 13.41 2.718; 14.91 3.913; 16.41 3.928; 17.91 3.931
```

The vacuum level less the inner cores' mean is 3.995 − (−103.164) = 107.159 eV on the first, and 3.998 − (−103.168) = 107.166 on the second.

At each point of the relaxation the driver returned the mean vacuum level and the held cores' mean potential, in eV.

| Point | Vacuum | Cores | Difference |
| --- | --- | --- | --- |
| 1 | 3.995 | −103.164 | 107.159 |
| 2 | 4.033 | −103.235 | 107.268 |
| 3 | 4.023 | −103.226 | 107.249 |
| 4 | 4.021 | −103.227 | 107.248 |
| 5 | 4.014 | −103.216 | 107.230 |
| 6 | 4.021 | −103.229 | 107.250 |
| 7 | 4.012 | −103.213 | 107.225 |
| 8 | 4.021 | −103.228 | 107.249 |

For both energies the error in eV is 0.012 for the inner cores' scatter, 0.012 for the field inside, 0.001 for the last step of the relaxation and 0.007 for the mesh, which combine as √(0.012² + 0.012² + 0.001² + 0.007²) = 0.018. The slab's highest filled level lies 0.13 eV below the crystal's valence top. Within the atoms' spheres it is 98% Xe p and 2% O p, with 46% on the 3% of the atoms that lie within 2.5 Å of the outermost. The slab's lowest empty level lies 0.06 eV above the crystal's conduction bottom. Within the atoms' spheres it is 98% O p, with none on the 3% of the atoms that lie within 2.5 Å of the outermost.

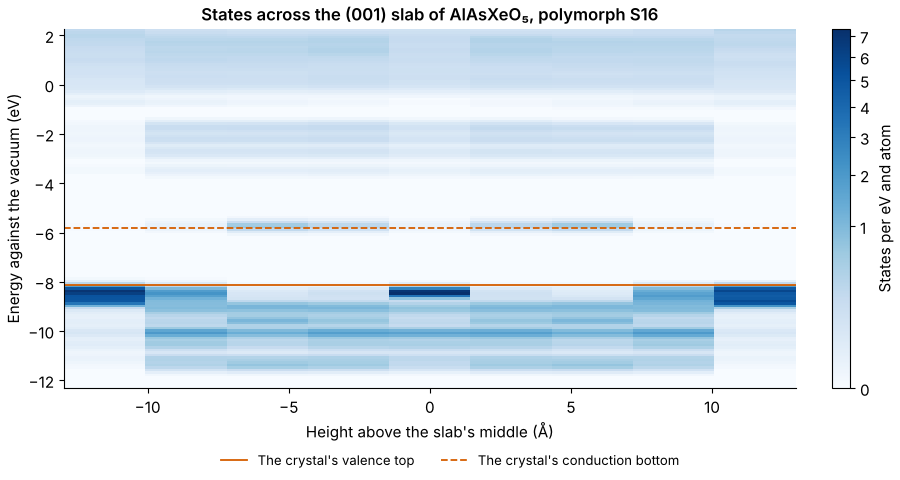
The density of states in slices across the (001) slab in r²SCAN+rVV10, counting only what lies within the atoms' spheres, with each atom shared between its two nearest slices. It comes from a 3×2×1 mesh with each level broadened by a Gaussian of 0.1 eV, so edges are blurred and a wide band can show false dips. The colour scale is stretched at its low end, so that faint states show.

These are the states per eV and atom near the edges, by slices of height in Å. Energies are in eV from the crystal's valence top.

| Energy | −13.0 to −10.1 | −10.1 to −7.2 | −7.2 to −4.3 | −4.3 to −1.4 | −1.4 to 1.4 | 1.4 to 4.3 | 4.3 to 7.2 | 7.2 to 10.1 | 10.1 to 13.0 |
| --- | --- | --- | --- | --- | --- | --- | --- | --- | --- |
| −2.33 | 0.030 | 0.601 | 0.344 | 0.494 | 0.473 | 0.490 | 0.335 | 0.571 | 0.025 |
| −2.13 | 0.021 | 0.681 | 0.449 | 0.655 | 0.596 | 0.668 | 0.483 | 0.728 | 0.018 |
| −1.93 | 0.085 | 1.992 | 1.305 | 1.807 | 1.672 | 1.777 | 1.304 | 1.960 | 0.078 |
| −1.73 | 0.031 | 0.648 | 0.444 | 0.566 | 0.487 | 0.547 | 0.426 | 0.605 | 0.027 |
| −1.53 | 0.024 | 0.344 | 0.888 | 0.633 | 0.292 | 0.640 | 0.883 | 0.344 | 0.024 |
| −1.33 | 0.015 | 0.269 | 0.746 | 0.525 | 0.217 | 0.532 | 0.740 | 0.270 | 0.014 |
| −1.13 | 0.028 | 0.512 | 0.565 | 0.567 | 0.414 | 0.578 | 0.622 | 0.609 | 0.033 |
| −0.93 | 0.228 | 0.970 | 1.068 | 1.076 | 0.783 | 1.046 | 1.024 | 1.001 | 0.486 |
| −0.73 | 3.383 | 0.928 | 0.734 | 0.625 | 0.386 | 0.635 | 0.740 | 1.090 | 4.939 |
| −0.53 | 5.020 | 1.198 | 0.105 | 0.122 | 0.789 | 0.125 | 0.111 | 1.563 | 4.806 |
| −0.33 | 6.268 | 2.187 | 0.077 | 0.156 | 7.366 | 0.143 | 0.047 | 1.638 | 4.868 |
| −0.13 | 4.933 | 1.024 | 0.025 | 0.049 | 2.811 | 0.045 | 0.021 | 0.940 | 4.771 |
| 0.07 | 0.312 | 0.050 | 0.001 | 0.001 | 0.030 | 0.000 | 0.001 | 0.051 | 0.275 |
| 0.27 | 0.001 | 0.000 | 0.000 | 0.000 | 0.000 | 0.000 | 0.000 | 0.000 | 0.000 |
| 0.47 | 0.000 | 0.000 | 0.000 | 0.000 | 0.000 | 0.000 | 0.000 | 0.000 | 0.000 |
| 0.67 | 0.000 | 0.000 | 0.000 | 0.000 | 0.000 | 0.000 | 0.000 | 0.000 | 0.000 |
| 0.87 | 0.000 | 0.000 | 0.000 | 0.000 | 0.000 | 0.000 | 0.000 | 0.000 | 0.000 |
| 1.07 | 0.000 | 0.000 | 0.000 | 0.000 | 0.000 | 0.000 | 0.000 | 0.000 | 0.000 |
| 1.27 | 0.000 | 0.000 | 0.000 | 0.000 | 0.000 | 0.000 | 0.000 | 0.000 | 0.000 |
| 1.47 | 0.000 | 0.000 | 0.000 | 0.000 | 0.000 | 0.000 | 0.000 | 0.000 | 0.000 |
| 1.67 | 0.000 | 0.000 | 0.000 | 0.000 | 0.000 | 0.000 | 0.000 | 0.000 | 0.000 |
| 1.87 | 0.000 | 0.000 | 0.000 | 0.000 | 0.000 | 0.000 | 0.000 | 0.000 | 0.000 |
| 2.07 | 0.000 | 0.000 | 0.003 | 0.001 | 0.000 | 0.001 | 0.002 | 0.000 | 0.000 |
| 2.27 | 0.000 | 0.006 | 0.272 | 0.139 | 0.005 | 0.127 | 0.241 | 0.006 | 0.000 |
| 2.47 | 0.000 | 0.013 | 0.566 | 0.290 | 0.012 | 0.309 | 0.586 | 0.014 | 0.000 |
| 2.67 | 0.000 | 0.001 | 0.024 | 0.012 | 0.001 | 0.016 | 0.030 | 0.001 | 0.000 |
| 2.87 | 0.000 | 0.000 | 0.000 | 0.000 | 0.000 | 0.000 | 0.000 | 0.000 | 0.000 |
| 3.07 | 0.000 | 0.000 | 0.000 | 0.000 | 0.000 | 0.000 | 0.000 | 0.000 | 0.000 |
| 3.27 | 0.000 | 0.000 | 0.000 | 0.000 | 0.000 | 0.000 | 0.000 | 0.000 | 0.000 |
| 3.47 | 0.000 | 0.000 | 0.000 | 0.000 | 0.000 | 0.000 | 0.000 | 0.000 | 0.000 |
| 3.67 | 0.000 | 0.000 | 0.000 | 0.000 | 0.000 | 0.000 | 0.000 | 0.000 | 0.000 |
| 3.87 | 0.000 | 0.000 | 0.000 | 0.000 | 0.000 | 0.000 | 0.000 | 0.000 | 0.000 |
| 4.07 | 0.000 | 0.000 | 0.000 | 0.000 | 0.000 | 0.000 | 0.000 | 0.000 | 0.000 |
| 4.27 | 0.000 | 0.000 | 0.000 | 0.000 | 0.000 | 0.000 | 0.000 | 0.000 | 0.000 |
| 4.47 | 0.000 | 0.004 | 0.005 | 0.006 | 0.004 | 0.008 | 0.007 | 0.007 | 0.000 |
| 4.67 | 0.001 | 0.024 | 0.024 | 0.027 | 0.013 | 0.025 | 0.024 | 0.024 | 0.001 |

### The hybrid's correction

A semilocal functional usually puts a crystal's filled levels too high and its gap too narrow. The effect of the hybrid HSE06 is found on a thin slab of 64 atoms cut on (001) and relaxed in PET-OMat, and on the crystal. Each is run in both functionals at one geometry, cutoff (500 eV) and mesh, so that those errors cancel. The slab gives the move of the valence top against the vacuum, and the crystal the change of the gap.

The thin slab in r²SCAN+rVV10, with its cycles, its levels at the two edges and its planar average:

```
       N       E                     dE             d eps       ncg     rms          rms(c)
DAV:   1    -0.684487441715E+03   -0.68449E+03   -0.12105E+01  1530   0.152E+01    0.559E+00
DAV:   2    -0.684505072475E+03   -0.17631E-01   -0.68954E-01  1620   0.270E+00    0.486E+00
DAV:   3    -0.684478913282E+03    0.26159E-01   -0.37310E-01  1800   0.238E+00    0.207E+00
DAV:   4    -0.684483222067E+03   -0.43088E-02   -0.53311E-02  1530   0.721E-01    0.110E+00
DAV:   5    -0.684474521545E+03    0.87005E-02   -0.64279E-02  1785   0.127E+00    0.264E-01
DAV:   6    -0.684474633775E+03   -0.11223E-03   -0.91193E-03  1440   0.333E-01    0.192E-01
DAV:   7    -0.684474439708E+03    0.19407E-03   -0.21889E-03  1785   0.194E-01    0.115E-01
DAV:   8    -0.684474492174E+03   -0.52466E-04   -0.38757E-04  1440   0.698E-02    0.680E-02
DAV:   9    -0.684474555540E+03   -0.63365E-04   -0.13827E-04  1380   0.778E-02    0.285E-02
DAV:  10    -0.684474583043E+03   -0.27503E-04   -0.96127E-05  1245   0.278E-02    0.152E-02
DAV:  11    -0.684474582374E+03    0.66922E-06   -0.23612E-05   855   0.247E-02
   1 F= -.68447458E+03 E0= -.68447458E+03  d E =-.213310E-32  mag=    -0.0000

 spin component 1
 k-point     1 :       0.0000    0.0000    0.0000
  band No.  band energies     occupation 
    222      -4.2275      1.00000
    223      -4.2091      1.00000
    224      -4.1691      1.00000
    225      -1.6182      0.00000
    226      -1.5867      0.00000
    227      -1.5199      0.00000

−19.09 4.059; −18.59 4.059; −18.09 4.058; −17.59 4.058; −17.09 4.057; −16.59 4.056; −16.09 4.054; −15.59 4.048; −15.09 4.024; −14.59 3.909; −14.09 3.354; −13.59 2.098; −13.09 1.458; −12.59 2.090; −12.09 3.338; −11.59 3.829; −11.09 3.590; −10.59 2.029; −10.09 −0.424; −9.59 −1.059; −9.09 0.740; −8.59 2.967; −8.09 3.115; −7.59 −0.809; −7.09 −13.095; −6.59 −8.544; −6.09 −5.843; −5.59 −3.492; −5.09 −4.711; −4.59 −4.752; −4.09 −3.525; −3.59 −5.643; −3.09 −8.131; −2.59 −13.131; −2.09 −1.475; −1.59 3.111; −1.09 2.898; −0.59 0.558; −0.09 −1.034; 0.41 −0.136; 0.91 2.314; 1.41 3.311; 1.91 1.175; 2.41 −11.215; 2.91 −9.852; 3.41 −6.649; 3.91 −3.741; 4.41 −4.008; 4.91 −5.261; 5.41 −3.438; 5.91 −4.753; 6.41 −7.835; 6.91 −13.662; 7.41 −4.581; 7.91 2.528; 8.41 3.068; 8.91 1.327; 9.41 −0.902; 9.91 −1.017; 10.41 1.125; 10.91 3.156; 11.41 3.421; 11.91 2.463; 12.41 1.438; 12.91 1.552; 13.41 2.708; 13.91 3.634; 14.41 3.859; 14.91 3.906; 15.41 3.916; 15.91 3.919; 16.41 3.921; 16.91 3.923; 17.41 3.924; 17.91 3.924; 18.41 3.925; 18.91 3.925
```

The crystal in r²SCAN+rVV10:

```
       N       E                     dE             d eps       ncg     rms          rms(c)
DAV:   1    -0.689347002484E+03   -0.68935E+03   -0.12095E+01  2970   0.150E+01    0.568E+00
DAV:   2    -0.689359228425E+03   -0.12226E-01   -0.66236E-01  3270   0.264E+00    0.492E+00
DAV:   3    -0.689328632592E+03    0.30596E-01   -0.39660E-01  3780   0.234E+00    0.214E+00
DAV:   4    -0.689331951279E+03   -0.33187E-02   -0.45159E-02  3015   0.695E-01    0.116E+00
DAV:   5    -0.689323833582E+03    0.81177E-02   -0.64040E-02  3825   0.125E+00    0.281E-01
DAV:   6    -0.689323995415E+03   -0.16183E-03   -0.83797E-03  2820   0.280E-01    0.232E-01
DAV:   7    -0.689323423654E+03    0.57176E-03   -0.36979E-03  3840   0.294E-01    0.139E-01
DAV:   8    -0.689323330341E+03    0.93313E-04   -0.73320E-04  2880   0.811E-02    0.833E-02
DAV:   9    -0.689323177854E+03    0.15249E-03   -0.25564E-04  3360   0.702E-02    0.303E-02
DAV:  10    -0.689323128532E+03    0.49323E-04   -0.18714E-04  3210   0.477E-02    0.229E-02
DAV:  11    -0.689323072766E+03    0.55766E-04   -0.18404E-05  1845   0.283E-02    0.156E-02
DAV:  12    -0.689323032754E+03    0.40012E-04   -0.42841E-05  2175   0.182E-02    0.857E-03
DAV:  13    -0.689322963196E+03    0.69558E-04   -0.10376E-05  1710   0.177E-02    0.641E-03
DAV:  14    -0.689322912352E+03    0.50844E-04   -0.15801E-05  1965   0.120E-02    0.475E-03
DAV:  15    -0.689322864468E+03    0.47884E-04   -0.11771E-05  1770   0.115E-02    0.754E-03
DAV:  16    -0.689322848847E+03    0.15621E-04   -0.10551E-05  1785   0.815E-03
   1 F= -.68932285E+03 E0= -.68932285E+03  d E =-.400734E-12  mag=     0.0000

 spin component 2
 k-point     2 :       0.5000    0.0000    0.0000
  band No.  band energies     occupation 
    222      -1.8697      1.00000
    223      -1.8566      1.00000
    224      -1.8426      1.00000
    225       0.5164      0.00000
    226       0.5194      0.00000
    227       0.5442      0.00000
```

The thin slab in HSE06, with its cycles, its levels at the two edges and its planar average:

```
       N       E                     dE             d eps       ncg     rms          rms(c)
DAV:   1    -0.457067466927E+03   -0.45707E+03   -0.15865E+01  1740   0.212E+01    0.197E+01
DAV:   2    -0.457486618409E+03   -0.41915E+00   -0.33911E+00  1740   0.532E+00    0.194E+01
DAV:   3    -0.457388209129E+03    0.98409E-01   -0.19509E-01  1920   0.159E+00    0.745E+00
DAV:   4    -0.457392336466E+03   -0.41273E-02   -0.66769E-02  1680   0.744E-01    0.938E-01
DAV:   5    -0.457383275651E+03    0.90608E-02   -0.55155E-02  1920   0.116E+00    0.341E-01
DAV:   6    -0.457384864690E+03   -0.15890E-02   -0.64382E-03  1440   0.220E-01    0.323E-01
DAV:   7    -0.457383810135E+03    0.10546E-02   -0.96789E-03  1950   0.466E-01    0.142E-01
DAV:   8    -0.457384018277E+03   -0.20814E-03   -0.10774E-03  1500   0.858E-02    0.130E-01
DAV:   9    -0.457383655069E+03    0.36321E-03   -0.14836E-03  1890   0.171E-01    0.901E-02
DAV:  10    -0.457383710356E+03   -0.55287E-04   -0.18679E-04  1590   0.351E-02    0.267E-02
DAV:  11    -0.457383707188E+03    0.31682E-05   -0.62927E-06   900   0.173E-02
   1 F= -.45738371E+03 E0= -.45738371E+03  d E =-.106159E-25  mag=     0.0000

 spin component 1
 k-point     1 :       0.0000    0.0000    0.0000
  band No.  band energies     occupation 
    222      -4.7715      1.00000
    223      -4.7713      1.00000
    224      -4.6992      1.00000
    225      -0.9415      0.00000
    226      -0.9043      0.00000
    227      -0.8394      0.00000

−19.09 4.096; −18.59 4.096; −18.09 4.096; −17.59 4.095; −17.09 4.094; −16.59 4.093; −16.09 4.091; −15.59 4.086; −15.09 4.062; −14.59 3.946; −14.09 3.394; −13.59 2.141; −13.09 1.500; −12.59 2.130; −12.09 3.369; −11.59 3.854; −11.09 3.617; −10.59 2.063; −10.09 −0.386; −9.59 −1.036; −9.09 0.753; −8.59 2.955; −8.09 3.095; −7.59 −0.865; −7.09 −13.101; −6.59 −8.595; −6.09 −5.919; −5.59 −3.575; −5.09 −4.781; −4.59 −4.821; −4.09 −3.607; −3.59 −5.726; −3.09 −8.220; −2.59 −13.169; −2.09 −1.514; −1.59 3.077; −1.09 2.874; −0.59 0.551; −0.09 −1.041; 0.41 −0.145; 0.91 2.292; 1.41 3.278; 1.91 1.141; 2.41 −11.208; 2.91 −9.898; 3.41 −6.727; 3.91 −3.829; 4.41 −4.086; 4.91 −5.323; 5.41 −3.520; 5.91 −4.827; 6.41 −7.905; 6.91 −13.654; 7.41 −4.584; 7.91 2.504; 8.41 3.048; 8.91 1.331; 9.41 −0.879; 9.91 −0.984; 10.41 1.162; 10.91 3.183; 11.41 3.450; 11.91 2.501; 12.41 1.480; 12.91 1.596; 13.41 2.751; 13.91 3.673; 14.41 3.898; 14.91 3.944; 15.41 3.955; 15.91 3.957; 16.41 3.959; 16.91 3.960; 17.41 3.961; 17.91 3.961; 18.41 3.962; 18.91 3.962
```

The crystal in HSE06:

```
       N       E                     dE             d eps       ncg     rms          rms(c)
DAV:   1    -0.460256457562E+03   -0.46026E+03   -0.15452E+01  3540   0.209E+01    0.208E+01
DAV:   2    -0.460646525751E+03   -0.39007E+00   -0.31411E+00  3420   0.520E+00    0.199E+01
DAV:   3    -0.460652207058E+03   -0.56813E-02   -0.10032E+00  3660   0.381E+00    0.877E+00
DAV:   4    -0.460542910501E+03    0.10930E+00   -0.13500E-01  3420   0.182E+00    0.143E+00
DAV:   5    -0.460537070474E+03    0.58400E-02   -0.40879E-02  3870   0.624E-01    0.109E+00
DAV:   6    -0.460540597213E+03   -0.35267E-02   -0.19511E-03  3660   0.161E-01    0.827E-01
DAV:   7    -0.460536632033E+03    0.39652E-02   -0.44957E-03  3540   0.232E-01    0.454E-01
DAV:   8    -0.460533300768E+03    0.33313E-02   -0.10572E-02  4260   0.392E-01    0.216E-01
DAV:   9    -0.460533750840E+03   -0.45007E-03   -0.45730E-03  3840   0.205E-01    0.694E-02
DAV:  10    -0.460533750288E+03    0.55207E-06   -0.12682E-04  3660   0.696E-02    0.452E-02
DAV:  11    -0.460533700118E+03    0.50170E-04   -0.28931E-04  4200   0.749E-02    0.464E-02
DAV:  12    -0.460533675961E+03    0.24157E-04   -0.54005E-05  3600   0.286E-02    0.268E-02
DAV:  13    -0.460533698676E+03   -0.22715E-04   -0.23350E-04  3840   0.584E-02    0.544E-02
DAV:  14    -0.460533641924E+03    0.56753E-04   -0.63977E-05  3960   0.424E-02    0.210E-02
DAV:  15    -0.460533637698E+03    0.42260E-05   -0.11746E-04  3900   0.395E-02    0.170E-02
DAV:  16    -0.460533632000E+03    0.56974E-05   -0.76122E-06  2220   0.158E-02
   1 F= -.46053363E+03 E0= -.46053363E+03  d E =-.842994E-35  mag=     0.0000

 spin component 2
 k-point     2 :       0.5000    0.0000    0.0000
  band No.  band energies     occupation 
    222      -2.3393      1.00000
    223      -2.3247      1.00000
    224      -2.3111      1.00000
    225       1.2367      0.00000
    226       1.2393      0.00000
    227       1.2615      0.00000
```

| eV | r²SCAN+rVV10 | HSE06 |
| --- | --- | --- |
| Slab (1×1×1): vacuum level | 3.991 | 4.029 |
| Slab: highest filled level | −4.169 | −4.699 |
| Slab: their difference | 8.160 | 8.728 |
| Crystal (2×1×1): highest filled level | −1.843 | −2.311 |
| Crystal: lowest empty level | 0.516 | 1.237 |
| Crystal: gap on that mesh | 2.359 | 3.548 |

HSE06 changes the ionisation energy by 8.728 − 8.160 = +0.568 eV, and the gap by +1.189 eV, to 3.52. The electron affinity therefore changes by −0.621 eV. These changes are applied to every face, which assumes that the thin slab's levels respond as the crystal's do. As a test, the thin slab's own gap goes from 2.551 to 3.757 eV, a change that differs from the crystal's by 0.017 eV. That is taken as the error of the shift, though it tests the gap and not the valence top alone.

### The alignment

| Face | Ionisation energy, r²SCAN+rVV10 (eV) | Electron affinity (eV) | Ionisation energy, shifted by HSE06 (eV) | Electron affinity (eV) |
| --- | --- | --- | --- | --- |
| (001) | 8.14 | 5.81 | 8.71 | 5.19 |

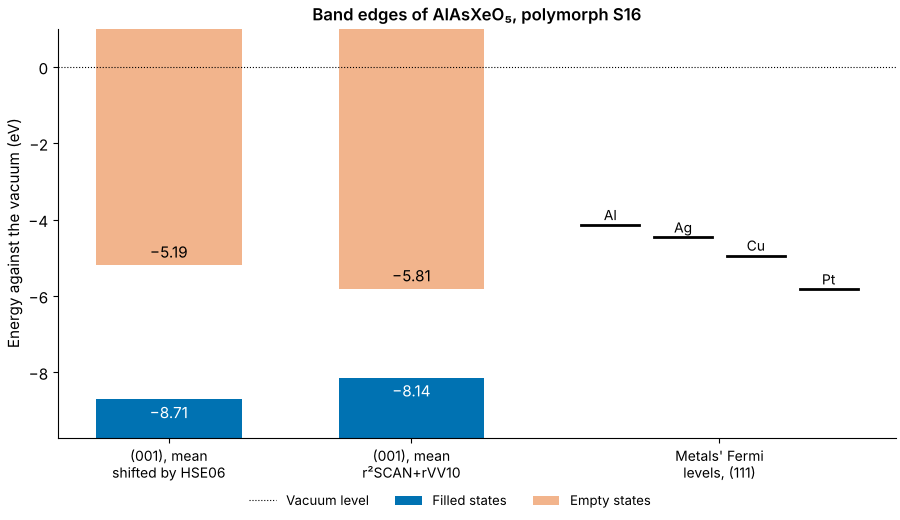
The band edges against the vacuum, face by face, beside the Fermi levels of metals as calculated in r²SCAN+rVV10. A mean is that of a slab's two unlike sides.

In r²SCAN+rVV10 the (001) slab has no state as much as 0.15 eV inside the crystal's gap, on its k-mesh.

By the Schottky–Mott rule a metal of work function Φ has a barrier of Φ less the affinity for electrons, and of the ionisation energy less Φ for holes. A negative barrier means that carriers spill in. Real interfaces have states of their own, which draw the barriers toward a common value. The metals' work functions come from (111) slabs, calculated in r²SCAN+rVV10 by the same method. For each, the Fermi level and the planar average were:

```
Al, 9 layers, 20×20×1 mesh

 E-fermi :   4.0038     XC(G=0):  -7.6679     alpha+bet : -9.9940

−14.64 8.146; −13.14 8.146; −11.64 8.032; −10.14 3.371; −8.64 −3.695; −7.14 −11.490; −5.64 3.044; −4.14 −6.661; −2.64 −9.401; −1.14 3.188; 0.36 −9.142; 1.86 −6.858; 3.36 3.047; 4.86 −11.383; 6.36 −4.547; 7.86 2.814; 9.36 −13.411; 10.86 7.278; 12.36 8.130; 13.86 8.147; 15.36 8.145
```

So Al has 8.146 − (4.004) = 4.14 eV.

```
Ag, 9 layers, 20×20×1 mesh

 E-fermi :   3.0705     XC(G=0):  -8.9833     alpha+bet : -6.3007

−15.12 7.538; −13.62 7.537; −12.12 7.489; −10.62 5.384; −9.12 −10.134; −7.62 −4.396; −6.12 2.654; −4.62 −13.264; −3.12 0.235; −1.62 −0.237; −0.12 −13.071; 1.38 2.918; 2.88 −5.026; 4.38 −9.917; 5.88 3.656; 7.38 −9.875; 8.88 −4.741; 10.38 3.585; 11.88 7.450; 13.38 7.536; 14.88 7.538
```

So Ag has 7.538 − (3.070) = 4.47 eV.

```
Cu, 10 layers, 22×22×1 mesh

 E-fermi :   1.7365     XC(G=0):  -9.4817     alpha+bet : -7.3724

−14.81 6.679; −13.31 6.674; −11.81 6.627; −10.31 4.255; −8.81 −5.879; −7.31 −8.695; −5.81 −1.137; −4.31 0.255; −2.81 −7.567; −1.31 −7.301; 0.19 0.661; 1.69 −1.623; 3.19 −9.003; 4.69 −5.147; 6.19 1.355; 7.69 −3.765; 9.19 −9.046; 10.69 5.743; 12.19 6.656; 13.69 6.675; 15.19 6.680
```

So Cu has 6.679 − (1.736) = 4.94 eV.

```
Pt, 9 layers, 20×20×1 mesh

 E-fermi :   4.3449     XC(G=0): -10.1580     alpha+bet : -9.2344

−14.69 10.172; −13.19 10.170; −11.69 10.127; −10.19 6.765; −8.69 −10.223; −7.19 −10.721; −5.69 3.965; −4.19 −12.144; −2.69 −10.215; −1.19 3.995; 0.31 −12.902; 1.81 −9.117; 3.31 3.831; 4.81 −13.684; 6.31 −8.427; 7.81 4.113; 9.31 −14.334; 10.81 9.616; 12.31 10.164; 13.81 10.171; 15.31 10.172
```

So Pt has 10.172 − (4.345) = 5.83 eV.

The barriers are those on (001), as the mean of its two sides, in the HSE06-shifted levels, whose ionisation energy is 8.71 eV and affinity 5.19 eV.

| Metal | Φ on (111) (eV) | Barrier for electrons (eV) | Barrier for holes (eV) |
| --- | --- | --- | --- |
| Al | 4.14 | −1.05 | 4.57 |
| Ag | 4.47 | −0.72 | 4.24 |
| Cu | 4.94 | −0.25 | 3.77 |
| Pt | 5.83 | 0.63 | 2.89 |



### Result

On (001), the lowest of the faces that give band edges in DFT, the ionisation energy is 8.71 ± 0.03 eV and the electron affinity 5.19 ± 0.03 eV in the HSE06-shifted levels, with a gap of 3.52 eV. These are the means of its two unlike sides. The error in eV is 0.012 for the inner cores' scatter, 0.012 for the field inside, 0.001 for the last step of the relaxation, 0.007 for the mesh and 0.017 for the hybrid's shift, which combine as √(0.012² + 0.012² + 0.001² + 0.007² + 0.017²) = 0.025, and leaves out the functional's own. In r²SCAN+rVV10 they are 8.14 and 5.81 eV, which shows how much the functional matters.

By the Schottky–Mott rule, which ignores the interface's own states, the barrier for electrons from Al is none, and that for holes from Pt is 2.89 eV. Water's redox levels weren't simulated, so nothing is claimed about splitting it.

### Limits

The faces are clean and in vacuum. Water, adsorbates or another termination add dipoles, which would move these levels. Spin–orbit coupling is left out, and would move an edge that lies on a heavy element.
